# Simulated properties of K2AgPb3AuO6, polymorph F3 (part 3 of 4)

The nominal charges in K2AgPb3AuO6 are K +1, Ag +1, Pb +2, Au +3 and O -2. A structure search gave the polymorphs and their orderings their names. “The learned potential” is the interatomic potential of that search. PET-MAD and PET-OMat are open learned potentials, and are named wherever they're used. Our DFT code, like VASP, is a plane-wave DFT code. These logs supplement a report on the compound, whose other calculations supply the inputs that aren't derived here.

## The gap against temperature of K2AgPb3AuO6 in polymorph F3

Structure: F3-20 (P1), 52 atoms, which stands for 52% of the polymorph's weight at 300 K; these results are for that ordering alone

Atoms move even at 0 K, and that moves the band edges. The shift is found here by freezing the motion. In a supercell every phonon is given its root mean square amplitude at a temperature, with a random sign, and DFT gives the levels of that one arrangement. Each pattern of signs is calculated forward and reversed, which cancels every term that is odd in the displacements, and several patterns show how much is left of the cross terms between modes. The same signs serve at every temperature. Freezing the atoms is sound between levels that lie far more than a phonon's energy apart, and is rough for closer ones.

The levels are from VASP with r²SCAN+rVV10 at a cutoff of 500 eV. The density is summed at the one wave vector (¼, ¼, ¼) of the supercell, which can split degenerate levels a little, and the wave vectors of the band edges are added with no weight. The weighted point alone sets the Fermi level, so the occupations that VASP prints at the others mean nothing, and the edges are found by counting bands. Only differences from the same supercell at rest are used. A single edge's shift is measured from the cell's mean electrostatic potential, and only the gap's is free of that reference.

### The supercells and their phonons

A displaced supercell samples only the phonons whose waves fit it, so it should be wide in every direction. Among the multiples of the cell of its size, the roundest was taken, and a smaller one to show how much the size matters.

| Supercell | Atoms | Rows, in the cell's vectors | Lengths (Å) | Volume (Å³) |
| --- | --- | --- | --- | --- |
| Main | 104 | 1 −1 0; 1 1 0; 0 0 1 | 8.78, 9.50, 23.10 | 1889 |
| Small | 52 | 1 0 0; 0 1 0; 0 0 1 | 5.95, 6.95, 23.10 | 945 |

The phonons come from PET-MAD, a potential learned from r²SCAN, which is the one meant here unless another is named, by displacements of 0.02 Å at DFT's lattice. Its atoms were first relaxed, and moved by at most 0.042 Å. The modes are then laid on DFT's own positions. All of that took 144 s of wall time on 16 virtual x86-64 CPUs (AMD EPYC), loading included. The main supercell has 309 modes besides the translations, all real. Their frequencies in THz are:

```
0.66 0.69 0.76 0.78 0.97 0.98 1.18 1.20 1.22 1.26 1.26 1.29 1.30 1.31 1.33 1.34
1.34 1.37 1.40 1.43 1.43 1.45 1.45 1.50 1.54 1.56 1.57 1.61 1.65 1.67 1.68 1.69
1.77 1.77 1.81 1.81 1.82 1.84 1.84 1.86 1.87 1.91 1.92 1.94 1.97 1.99 2.00 2.02
2.03 2.06 2.08 2.09 2.11 2.12 2.12 2.15 2.17 2.18 2.19 2.22 2.22 2.24 2.24 2.27
2.28 2.31 2.31 2.32 2.39 2.41 2.42 2.43 2.47 2.50 2.51 2.53 2.55 2.55 2.56 2.57
2.60 2.61 2.64 2.64 2.66 2.68 2.68 2.70 2.72 2.75 2.81 2.83 2.85 2.86 2.88 2.93
2.96 2.98 2.98 3.00 3.12 3.12 3.16 3.17 3.22 3.26 3.34 3.35 3.37 3.40 3.50 3.52
3.61 3.61 3.71 3.72 3.72 3.74 3.80 3.83 3.93 3.96 4.03 4.16 4.17 4.20 4.21 4.22
4.24 4.33 4.42 4.43 4.55 4.59 4.60 4.65 4.68 4.71 4.74 4.78 4.81 4.84 4.88 5.00
5.05 5.09 5.10 5.15 5.23 5.23 5.29 5.40 5.42 5.48 5.50 5.57 5.62 5.63 5.74 6.01
6.04 6.09 6.14 6.14 6.22 6.27 6.28 6.33 6.39 6.62 6.63 6.64 6.66 6.79 6.98 7.46
7.75 7.79 7.89 7.97 8.04 8.06 8.20 8.23 8.40 8.47 8.49 8.61 8.63 8.65 8.69 8.81
8.83 8.86 8.92 8.93 9.08 9.14 9.15 9.22 9.28 9.31 9.35 9.44 9.46 9.51 9.54 9.68
9.76 9.85 9.92 9.95 10.05 10.07 10.08 10.13 10.16 10.19 10.26 10.31 10.33 10.42 10.44 10.45
10.56 10.65 10.74 10.78 10.84 10.85 10.86 10.92 10.96 10.96 11.00 11.01 11.10 11.12 11.16 11.20
11.21 11.35 11.35 11.38 11.40 11.57 11.69 11.73 11.73 11.77 11.80 11.84 11.94 11.98 12.06 12.15
12.29 12.30 12.38 12.43 12.49 12.55 12.56 12.67 12.72 12.74 12.76 12.80 12.82 12.94 12.95 12.98
13.07 13.22 13.29 13.33 13.37 13.74 13.79 14.14 14.32 14.37 14.57 14.69 14.75 14.95 15.09 15.13
15.27 15.29 15.43 16.20 16.21 16.53 16.54 17.25 17.27 17.38 17.39 17.50 17.54 17.60 17.65 17.71
17.82 17.84 17.86 18.04 18.14
```

A mode of angular frequency ω has the mean square amplitude σ² = (ħ/2ω) coth(ħω/2kT), in coordinates weighted by the square root of the mass. Summed over the modes, that gives each element's root mean square displacement along one axis, in pm:

| T (K) | O | K | Ag | Au | Pb |
| --- | --- | --- | --- | --- | --- |
| 0 | 5.9 | 6.1 | 4.4 | 3.5 | 3.3 |
| 75 | 6.6 | 7.7 | 6.0 | 5.0 | 4.9 |
| 150 | 7.8 | 10.0 | 8.1 | 6.8 | 6.7 |
| 300 | 10.0 | 13.8 | 11.3 | 9.6 | 9.3 |
| 600 | 13.7 | 19.4 | 15.9 | 13.5 | 13.2 |

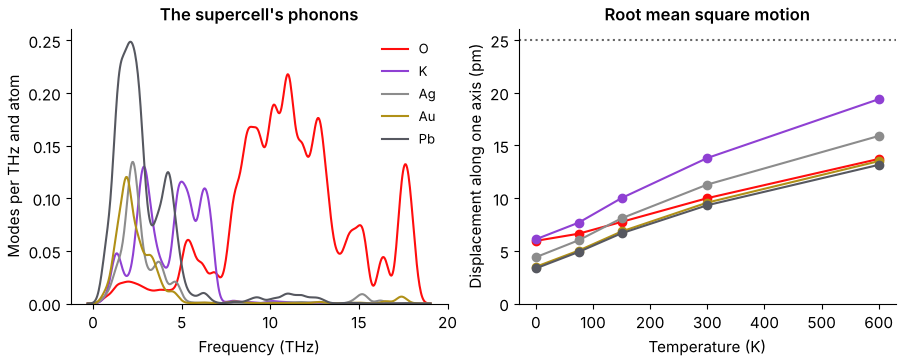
The phonons from which the supercell of 104 atoms is displaced, divided among the elements by their shares of each mode's kinetic energy (left), and each element's harmonic motion (right). Temperatures at which any element passes the dotted line aren't used.

Harmonic motion is taken as a guide only up to 25 pm, and the supercells are displaced as at 0, 300 and 600 K.

### The main supercell, of 104 atoms

At rest its 1120 electrons fill 560 bands. VASP's settings, its cycles and its levels round the gap were:

```
ENCUT = 500
EDIFF = 3.12e-05
NBANDS = 654
ISMEAR = 0
SIGMA = 0.02
METAGGA = R2SCAN
LUSE_VDW = True
BPARAM = 11.95
CPARAM = 0.0093
ISYM = -1
```

```
       N       E                     dE             d eps       ncg     rms          rms(c)
DAV:   1    -0.239946154570E+04   -0.23995E+04   -0.25057E+01  6240   0.221E+01    0.818E+00
DAV:   2    -0.239863180480E+04    0.82974E+00   -0.41755E+00  6630   0.125E+01    0.842E+00
DAV:   3    -0.239868811127E+04   -0.56306E-01   -0.94069E-01  7005   0.266E+00    0.708E+00
DAV:   4    -0.239876965815E+04   -0.81547E-01   -0.41374E-01  6645   0.370E+00    0.307E+00
DAV:   5    -0.239868380726E+04    0.85851E-01   -0.14722E-01  6810   0.239E+00    0.143E+00
DAV:   6    -0.239867432602E+04    0.94812E-02   -0.10692E-01  6690   0.111E+00    0.675E-01
DAV:   7    -0.239867572947E+04   -0.14034E-02   -0.97016E-03  6570   0.277E-01    0.644E-01
DAV:   8    -0.239867629584E+04   -0.56637E-03   -0.68350E-04  5310   0.112E-01    0.639E-01
DAV:   9    -0.239867606753E+04    0.22831E-03   -0.14828E-04  4155   0.765E-02    0.685E-01
DAV:  10    -0.239867673065E+04   -0.66313E-03   -0.39616E-03  6645   0.357E-01    0.545E-01
DAV:  11    -0.239867645242E+04    0.27823E-03   -0.97125E-04  6765   0.120E-01    0.491E-01
DAV:  12    -0.239867629273E+04    0.15969E-03   -0.37145E-05  2970   0.286E-02    0.467E-01
DAV:  13    -0.239867588136E+04    0.41137E-03   -0.35804E-04  5100   0.694E-02    0.396E-01
DAV:  14    -0.239867545815E+04    0.42320E-03   -0.64490E-04  6600   0.108E-01    0.273E-01
DAV:  15    -0.239867539050E+04    0.67650E-04   -0.54459E-05  2835   0.302E-02    0.251E-01
DAV:  16    -0.239867538828E+04    0.22273E-05   -0.21072E-05  2415   0.196E-02
   1 F= -.23986754E+04 E0= -.23986754E+04  d E =-.238033-153
```

```
 k-point     2 :       0.2500   -0.2500    0.0000
  band No.  band energies     occupation
    555       2.6785      2.00000
    556       2.7136      2.00000
    557       2.7359      2.00000
    558       2.8000      2.00000
    559       2.8099      2.00000
    560       2.9875      2.00000
    561       4.9870      0.00000
    562       5.0117      0.00000
    563       5.1460      0.00000
    564       5.1657      0.00000
    565       5.1972      0.00000
    566       5.2410      0.00000
 k-point     3 :      -0.5000   -0.5000    0.0000
  band No.  band energies     occupation
    555       2.7843      2.00000
    556       2.7849      2.00000
    557       2.7991      2.00000
    558       2.8851      2.00000
    559       2.9165      2.00000
    560       2.9421      2.00000
    561       4.7220      0.00000
    562       5.1187      0.00000
    563       5.1301      0.00000
    564       5.1974      0.00000
    565       5.2336      0.00000
    566       5.2383      0.00000
```

In the supercell's zone the valence edge lies at (0.25, −0.25, 0), and the conduction edge at (−0.5, −0.5, 0). The gap at rest is 4.7220 − 2.9875 = 1.7345 eV, the energy is −2398.6754 eV, and the root mean square force 0.012 eV/Å.

Vibrations mix levels that are closer than a phonon's energy, which here reaches 75 meV. So each edge is followed as the mean of a group of levels, cut off at the widest spacing that starts within 75 meV of the edge and ends beyond 35 meV. That is one level for the valence edge, at 2.9875 eV, and one level for the conduction edge, at 4.7220 eV. Their separation at rest is 1.7345 eV, and its change is taken as the gap's shift.

#### Main supercell at 0 K

Pattern 1, forward: 14 cycles, energy −2396.3747 eV, root mean square force 0.455 eV/Å.

```
 k-point     2 :       0.2500   -0.2500    0.0000
  band No.  band energies     occupation
    555       2.6823      2.00000
    556       2.7023      2.00000
    557       2.7823      2.00000
    558       2.8518      2.00000
    559       2.9037      2.00000
    560       3.0253      2.00000
    561       4.9343      0.00000
    562       5.0271      0.00000
    563       5.1112      0.00000
    564       5.1460      0.00000
    565       5.2370      0.00000
    566       5.2662      0.00000
 k-point     3 :      -0.5000   -0.5000    0.0000
  band No.  band energies     occupation
    555       2.7598      2.00000
    556       2.7925      2.00000
    557       2.8428      2.00000
    558       2.9005      2.00000
    559       2.9413      2.00000
    560       3.0517      2.00000
    561       4.7593      0.00000
    562       4.9866      0.00000
    563       5.0838      0.00000
    564       5.1789      0.00000
    565       5.1959      0.00000
    566       5.2262      0.00000
```

Pattern 1, reversed: 15 cycles, energy −2396.4905 eV, root mean square force 0.439 eV/Å.

```
 k-point     2 :       0.2500   -0.2500    0.0000
  band No.  band energies     occupation
    555       2.7152      2.00000
    556       2.7589      2.00000
    557       2.8000      2.00000
    558       2.8278      2.00000
    559       2.8848      2.00000
    560       3.0355      2.00000
    561       4.7622      0.00000
    562       4.8648      0.00000
    563       4.9485      0.00000
    564       5.0521      0.00000
    565       5.0789      0.00000
    566       5.1321      0.00000
 k-point     3 :      -0.5000   -0.5000    0.0000
  band No.  band energies     occupation
    555       2.7782      2.00000
    556       2.8413      2.00000
    557       2.8804      2.00000
    558       2.9431      2.00000
    559       2.9646      2.00000
    560       3.0078      2.00000
    561       4.5468      0.00000
    562       4.8364      0.00000
    563       4.9926      0.00000
    564       5.0596      0.00000
    565       5.0954      0.00000
    566       5.1084      0.00000
```

Pattern 2, forward: 15 cycles, energy −2396.4333 eV, root mean square force 0.449 eV/Å.

```
 k-point     2 :       0.2500   -0.2500    0.0000
  band No.  band energies     occupation
    555       2.6860      2.00000
    556       2.7409      2.00000
    557       2.7966      2.00000
    558       2.8974      2.00000
    559       2.9339      2.00000
    560       3.0223      2.00000
    561       4.7951      0.00000
    562       4.8524      0.00000
    563       4.9583      0.00000
    564       5.0026      0.00000
    565       5.0776      0.00000
    566       5.1876      0.00000
 k-point     3 :      -0.5000   -0.5000    0.0000
  band No.  band energies     occupation
    555       2.7689      2.00000
    556       2.8399      2.00000
    557       2.8610      2.00000
    558       2.8835      2.00000
    559       2.9776      2.00000
    560       3.0417      2.00000
    561       4.5697      0.00000
    562       4.8858      0.00000
    563       4.9305      0.00000
    564       4.9999      0.00000
    565       5.1045      0.00000
    566       5.1698      0.00000
```

Pattern 2, reversed: 12 cycles, energy −2396.3982 eV, root mean square force 0.448 eV/Å.

```
 k-point     2 :       0.2500   -0.2500    0.0000
  band No.  band energies     occupation
    555       2.7375      2.00000
    556       2.7633      2.00000
    557       2.7924      2.00000
    558       2.8695      2.00000
    559       2.8953      2.00000
    560       3.0668      2.00000
    561       4.9501      0.00000
    562       4.9861      0.00000
    563       5.1211      0.00000
    564       5.1466      0.00000
    565       5.1694      0.00000
    566       5.2773      0.00000
 k-point     3 :      -0.5000   -0.5000    0.0000
  band No.  band energies     occupation
    555       2.7934      2.00000
    556       2.8283      2.00000
    557       2.8966      2.00000
    558       2.9578      2.00000
    559       2.9857      2.00000
    560       3.0571      2.00000
    561       4.7501      0.00000
    562       5.0555      0.00000
    563       5.0709      0.00000
    564       5.1283      0.00000
    565       5.2029      0.00000
    566       5.2483      0.00000
```

Pattern 3, forward: 25 cycles, energy −2396.4332 eV, root mean square force 0.455 eV/Å.

```
 k-point     2 :       0.2500   -0.2500    0.0000
  band No.  band energies     occupation
    555       2.6859      2.00000
    556       2.7153      2.00000
    557       2.7286      2.00000
    558       2.7841      2.00000
    559       2.8323      2.00000
    560       3.0021      2.00000
    561       4.7336      0.00000
    562       4.9739      0.00000
    563       4.9990      0.00000
    564       5.1179      0.00000
    565       5.1783      0.00000
    566       5.1976      0.00000
 k-point     3 :      -0.5000   -0.5000    0.0000
  band No.  band energies     occupation
    555       2.7571      2.00000
    556       2.7861      2.00000
    557       2.8159      2.00000
    558       2.8622      2.00000
    559       2.9280      2.00000
    560       2.9698      2.00000
    561       4.6002      0.00000
    562       4.8577      0.00000
    563       5.0522      0.00000
    564       5.1167      0.00000
    565       5.1782      0.00000
    566       5.1810      0.00000
```

Pattern 3, reversed: 15 cycles, energy −2396.4055 eV, root mean square force 0.480 eV/Å.

```
 k-point     2 :       0.2500   -0.2500    0.0000
  band No.  band energies     occupation
    555       2.7238      2.00000
    556       2.7611      2.00000
    557       2.7847      2.00000
    558       2.8668      2.00000
    559       2.9308      2.00000
    560       3.0358      2.00000
    561       4.8655      0.00000
    562       4.9845      0.00000
    563       5.0434      0.00000
    564       5.1406      0.00000
    565       5.1581      0.00000
    566       5.2045      0.00000
 k-point     3 :      -0.5000   -0.5000    0.0000
  band No.  band energies     occupation
    555       2.8302      2.00000
    556       2.8327      2.00000
    557       2.8667      2.00000
    558       2.9381      2.00000
    559       2.9672      2.00000
    560       3.0375      2.00000
    561       4.6927      0.00000
    562       4.9342      0.00000
    563       5.1049      0.00000
    564       5.1401      0.00000
    565       5.1968      0.00000
    566       5.2208      0.00000
```

| Pattern | Separation, forward (eV) | Reversed (eV) | Their mean (eV) | Less that at rest (meV) | Valence edge's shift (meV) | Conduction edge's shift (meV) |
| --- | --- | --- | --- | --- | --- | --- |
| 1 | 1.7340 | 1.5113 | 1.6226 | −111.9 | +42.9 | −69.0 |
| 2 | 1.5474 | 1.6833 | 1.6153 | −119.2 | +57.1 | −62.1 |
| 3 | 1.5981 | 1.6569 | 1.6275 | −107.0 | +31.5 | −75.6 |

The mean shift of the gap is −112.7 meV, with a standard error of 3.5 meV over the 3 patterns.

#### Main supercell at 300 K

Pattern 1, forward: 41 cycles, energy −2394.0063 eV, root mean square force 0.575 eV/Å.

```
 k-point     2 :       0.2500   -0.2500    0.0000
  band No.  band energies     occupation
    555       2.7017      2.00000
    556       2.7268      2.00000
    557       2.8178      2.00000
    558       2.8661      2.00000
    559       2.9351      2.00000
    560       3.0393      1.98884
    561       4.8853      0.00000
    562       5.0124      0.00000
    563       5.0522      0.00000
    564       5.1130      0.00000
    565       5.1967      0.00000
    566       5.2056      0.00000
 k-point     3 :      -0.5000   -0.5000    0.0000
  band No.  band energies     occupation
    555       2.7875      2.00000
    556       2.8028      2.00000
    557       2.8336      2.00000
    558       2.9320      2.00000
    559       2.9501      2.00000
    560       3.0862      0.43700
    561       4.7458      0.00000
    562       4.8712      0.00000
    563       5.0410      0.00000
    564       5.1309      0.00000
    565       5.1479      0.00000
    566       5.1620      0.00000
```

Pattern 1, reversed: 14 cycles, energy −2394.1672 eV, root mean square force 0.539 eV/Å.

```
 k-point     2 :       0.2500   -0.2500    0.0000
  band No.  band energies     occupation
    555       2.7207      2.00000
    556       2.7766      2.00000
    557       2.8093      2.00000
    558       2.8496      2.00000
    559       2.9253      2.00000
    560       3.0398      2.00000
    561       4.7149      0.00000
    562       4.8083      0.00000
    563       4.8499      0.00000
    564       4.9989      0.00000
    565       5.0406      0.00000
    566       5.0908      0.00000
 k-point     3 :      -0.5000   -0.5000    0.0000
  band No.  band energies     occupation
    555       2.7625      2.00000
    556       2.8602      2.00000
    557       2.9050      2.00000
    558       2.9474      2.00000
    559       2.9989      2.00000
    560       3.0206      2.00000
    561       4.5101      0.00000
    562       4.7608      0.00000
    563       4.9222      0.00000
    564       4.9623      0.00000
    565       5.0411      0.00000
    566       5.0643      0.00000
```

Pattern 2, forward: 21 cycles, energy −2394.0847 eV, root mean square force 0.568 eV/Å.

```
 k-point     2 :       0.2500   -0.2500    0.0000
  band No.  band energies     occupation
    555       2.6826      2.00000
    556       2.7969      2.00000
    557       2.8313      2.00000
    558       2.9383      2.00000
    559       2.9703      2.00000
    560       3.0542      2.00000
    561       4.6957      0.00000
    562       4.7942      0.00000
    563       4.8433      0.00000
    564       4.9086      0.00000
    565       5.0350      0.00000
    566       5.1428      0.00000
 k-point     3 :      -0.5000   -0.5000    0.0000
  band No.  band energies     occupation
    555       2.8071      2.00000
    556       2.8430      2.00000
    557       2.8753      2.00000
    558       2.9170      2.00000
    559       3.0001      2.00000
    560       3.0876      1.99959
    561       4.4966      0.00000
    562       4.8048      0.00000
    563       4.8076      0.00000
    564       4.8959      0.00000
    565       5.0674      0.00000
    566       5.1292      0.00000
```

Pattern 2, reversed: 12 cycles, energy −2393.8698 eV, root mean square force 0.572 eV/Å.

```
 k-point     2 :       0.2500   -0.2500    0.0000
  band No.  band energies     occupation
    555       2.7502      2.00000
    556       2.8023      2.00000
    557       2.8277      2.00000
    558       2.8902      2.00000
    559       2.9300      2.00000
    560       3.0884      2.00000
    561       4.8793      0.00000
    562       4.9570      0.00000
    563       5.0597      0.00000
    564       5.0798      0.00000
    565       5.1158      0.00000
    566       5.2432      0.00000
 k-point     3 :      -0.5000   -0.5000    0.0000
  band No.  band energies     occupation
    555       2.8237      2.00000
    556       2.8399      2.00000
    557       2.9115      2.00000
    558       2.9729      2.00000
    559       3.0154      2.00000
    560       3.0754      2.00000
    561       4.7174      0.00000
    562       4.9593      0.00000
    563       5.0182      0.00000
    564       5.0964      0.00000
    565       5.1532      0.00000
    566       5.1977      0.00000
```

Pattern 3, forward: 12 cycles, energy −2393.9549 eV, root mean square force 0.582 eV/Å.

```
 k-point     2 :       0.2500   -0.2500    0.0000
  band No.  band energies     occupation
    555       2.6820      2.00000
    556       2.7085      2.00000
    557       2.7369      2.00000
    558       2.7892      2.00000
    559       2.8331      2.00000
    560       3.0038      2.00000
    561       4.5749      0.00000
    562       4.9268      0.00000
    563       4.9588      0.00000
    564       5.0804      0.00000
    565       5.1364      0.00000
    566       5.1504      0.00000
 k-point     3 :      -0.5000   -0.5000    0.0000
  band No.  band energies     occupation
    555       2.7543      2.00000
    556       2.7604      2.00000
    557       2.8250      2.00000
    558       2.8442      2.00000
    559       2.9152      2.00000
    560       2.9937      2.00000
    561       4.4939      0.00000
    562       4.7885      0.00000
    563       5.0081      0.00000
    564       5.0521      0.00000
    565       5.1029      0.00000
    566       5.1182      0.00000
```

Pattern 3, reversed: 12 cycles, energy −2394.0560 eV, root mean square force 0.594 eV/Å.

```
 k-point     2 :       0.2500   -0.2500    0.0000
  band No.  band energies     occupation
    555       2.7553      2.00000
    556       2.7762      2.00000
    557       2.8199      2.00000
    558       2.8586      2.00000
    559       2.9775      2.00000
    560       3.0675      2.00000
    561       4.7815      0.00000
    562       4.9488      0.00000
    563       5.0130      0.00000
    564       5.1134      0.00000
    565       5.1310      0.00000
    566       5.1659      0.00000
 k-point     3 :      -0.5000   -0.5000    0.0000
  band No.  band energies     occupation
    555       2.8108      2.00000
    556       2.8476      2.00000
    557       2.8715      2.00000
    558       2.9522      2.00000
    559       2.9987      2.00000
    560       3.0761      2.00000
    561       4.6553      0.00000
    562       4.8679      0.00000
    563       5.0474      0.00000
    564       5.1037      0.00000
    565       5.1670      0.00000
    566       5.1926      0.00000
```

| Pattern | Separation, forward (eV) | Reversed (eV) | Their mean (eV) | Less that at rest (meV) | Valence edge's shift (meV) | Conduction edge's shift (meV) |
| --- | --- | --- | --- | --- | --- | --- |
| 1 | 1.7065 | 1.4703 | 1.5884 | −146.1 | +52.1 | −94.1 |
| 2 | 1.4424 | 1.6290 | 1.5357 | −198.8 | +83.8 | −115.0 |
| 3 | 1.4901 | 1.5878 | 1.5390 | −195.6 | +48.2 | −147.4 |

The mean shift of the gap is −180.2 meV, with a standard error of 17.1 meV over the 3 patterns.

#### Main supercell at 600 K

Pattern 1, forward: 13 cycles, energy −2389.9989 eV, root mean square force 0.803 eV/Å.

```
 k-point     2 :       0.2500   -0.2500    0.0000
  band No.  band energies     occupation
    555       2.7293      2.00000
    556       2.7860      2.00000
    557       2.8647      2.00000
    558       2.9124      2.00000
    559       2.9878      2.00000
    560       3.0825      2.00000
    561       4.7850      0.00000
    562       4.9404      0.00000
    563       4.9846      0.00000
    564       5.0615      0.00000
    565       5.1116      0.00000
    566       5.1540      0.00000
 k-point     3 :      -0.5000   -0.5000    0.0000
  band No.  band energies     occupation
    555       2.8232      2.00000
    556       2.8420      2.00000
    557       2.8546      2.00000
    558       2.9706      2.00000
    559       2.9827      2.00000
    560       3.1506      1.37245
    561       4.6962      0.00000
    562       4.7277      0.00000
    563       4.9652      0.00000
    564       5.0404      0.00000
    565       5.0570      0.00000
    566       5.1163      0.00000
```

Pattern 1, reversed: 16 cycles, energy −2390.3454 eV, root mean square force 0.728 eV/Å.

```
 k-point     2 :       0.2500   -0.2500    0.0000
  band No.  band energies     occupation
    555       2.7373      2.00000
    556       2.8061      2.00000
    557       2.8303      2.00000
    558       2.8869      2.00000
    559       2.9696      2.00000
    560       3.0850      2.00000
    561       4.5891      0.00000
    562       4.6522      0.00000
    563       4.7541      0.00000
    564       4.9062      0.00000
    565       4.9637      0.00000
    566       4.9993      0.00000
 k-point     3 :      -0.5000   -0.5000    0.0000
  band No.  band energies     occupation
    555       2.7522      2.00000
    556       2.8809      2.00000
    557       2.9423      2.00000
    558       2.9486      2.00000
    559       3.0244      2.00000
    560       3.0942      2.00000
    561       4.4172      0.00000
    562       4.6078      0.00000
    563       4.7916      0.00000
    564       4.8441      0.00000
    565       4.9572      0.00000
    566       4.9824      0.00000
```

Pattern 2, forward: 16 cycles, energy −2390.2298 eV, root mean square force 0.777 eV/Å.

```
 k-point     2 :       0.2500   -0.2500    0.0000
  band No.  band energies     occupation
    555       2.7109      2.00000
    556       2.8668      2.00000
    557       2.8827      2.00000
    558       2.9884      2.00000
    559       3.0251      2.00000
    560       3.1093      2.00000
    561       4.5416      0.00000
    562       4.6447      0.00000
    563       4.7108      0.00000
    564       4.7683      0.00000
    565       4.9733      0.00000
    566       5.0784      0.00000
 k-point     3 :      -0.5000   -0.5000    0.0000
  band No.  band energies     occupation
    555       2.8087      2.00000
    556       2.8881      2.00000
    557       2.8993      2.00000
    558       2.9673      2.00000
    559       3.0469      2.00000
    560       3.1505      2.00000
    561       4.3757      0.00000
    562       4.6351      0.00000
    563       4.6730      0.00000
    564       4.7515      0.00000
    565       5.0044      0.00000
    566       5.0666      0.00000
```

Pattern 2, reversed: 15 cycles, energy −2389.6229 eV, root mean square force 0.797 eV/Å.

```
 k-point     2 :       0.2500   -0.2500    0.0000
  band No.  band energies     occupation
    555       2.7908      2.00000
    556       2.8643      2.00000
    557       2.8796      2.00000
    558       2.9409      2.00000
    559       2.9940      2.00000
    560       3.1373      2.00000
    561       4.7570      0.00000
    562       4.8959      0.00000
    563       4.9794      0.00000
    564       5.0130      0.00000
    565       5.0642      0.00000
    566       5.2026      0.00000
 k-point     3 :      -0.5000   -0.5000    0.0000
  band No.  band energies     occupation
    555       2.8553      2.00000
    556       2.9017      2.00000
    557       2.9483      2.00000
    558       3.0114      2.00000
    559       3.0750      2.00000
    560       3.1240      2.00000
    561       4.6404      0.00000
    562       4.8508      0.00000
    563       4.9436      0.00000
    564       5.0547      0.00000
    565       5.0813      0.00000
    566       5.1365      0.00000
```

Pattern 3, forward: 17 cycles, energy −2389.8699 eV, root mean square force 0.805 eV/Å.

```
 k-point     2 :       0.2500   -0.2500    0.0000
  band No.  band energies     occupation
    555       2.6868      2.00000
    556       2.7006      2.00000
    557       2.7455      2.00000
    558       2.7975      2.00000
    559       2.8591      2.00000
    560       3.0187      2.00000
    561       4.3784      0.00000
    562       4.8511      0.00000
    563       4.8946      0.00000
    564       5.0138      0.00000
    565       5.0427      0.00000
    566       5.0963      0.00000
 k-point     3 :      -0.5000   -0.5000    0.0000
  band No.  band energies     occupation
    555       2.7304      2.00000
    556       2.7500      2.00000
    557       2.8202      2.00000
    558       2.8678      2.00000
    559       2.9057      2.00000
    560       3.0218      1.99999
    561       4.3275      0.00000
    562       4.7087      0.00000
    563       4.9330      0.00000
    564       4.9672      0.00000
    565       4.9943      0.00000
    566       5.0524      0.00000
```

Pattern 3, reversed: 15 cycles, energy −2390.1435 eV, root mean square force 0.818 eV/Å.

```
 k-point     2 :       0.2500   -0.2500    0.0000
  band No.  band energies     occupation
    555       2.7862      2.00000
    556       2.8084      2.00000
    557       2.8712      2.00000
    558       2.9017      2.00000
    559       3.0427      2.00000
    560       3.1073      2.00000
    561       4.6686      0.00000
    562       4.8337      0.00000
    563       4.9646      0.00000
    564       5.0417      0.00000
    565       5.0979      0.00000
    566       5.1264      0.00000
 k-point     3 :      -0.5000   -0.5000    0.0000
  band No.  band energies     occupation
    555       2.8313      2.00000
    556       2.8581      2.00000
    557       2.8849      2.00000
    558       3.0012      2.00000
    559       3.0513      2.00000
    560       3.1205      2.00000
    561       4.5814      0.00000
    562       4.7491      0.00000
    563       4.9800      0.00000
    564       5.0350      0.00000
    565       5.1098      0.00000
    566       5.1453      0.00000
```

| Pattern | Separation, forward (eV) | Reversed (eV) | Their mean (eV) | Less that at rest (meV) | Valence edge's shift (meV) | Conduction edge's shift (meV) |
| --- | --- | --- | --- | --- | --- | --- |
| 1 | 1.6137 | 1.3322 | 1.4730 | −261.6 | +96.3 | −165.3 |
| 2 | 1.2664 | 1.5031 | 1.3847 | −349.8 | +135.8 | −214.0 |
| 3 | 1.3088 | 1.4741 | 1.3915 | −343.1 | +75.5 | −267.6 |

The mean shift of the gap is −318.1 meV, with a standard error of 28.3 meV over the 3 patterns.

### The small supercell, of 52 atoms

At rest its 560 electrons fill 280 bands. VASP's settings, its cycles and its levels round the gap were:

```
ENCUT = 500
EDIFF = 1.56e-05
NBANDS = 327
ISMEAR = 0
SIGMA = 0.02
METAGGA = R2SCAN
LUSE_VDW = True
BPARAM = 11.95
CPARAM = 0.0093
ISYM = -1
```

```
       N       E                     dE             d eps       ncg     rms          rms(c)
DAV:   1    -0.119920110174E+04   -0.11992E+04   -0.12283E+01  3150   0.185E+01    0.663E+00
DAV:   2    -0.119894545927E+04    0.25564E+00   -0.15137E+00  3510   0.902E+00    0.493E+00
DAV:   3    -0.119895011791E+04   -0.46586E-02   -0.31200E-01  3525   0.252E+00    0.249E+00
DAV:   4    -0.119895249282E+04   -0.23749E-02   -0.93733E-02  3390   0.228E+00    0.547E-01
DAV:   5    -0.119894854598E+04    0.39468E-02   -0.17371E-02  3465   0.109E+00    0.243E-01
DAV:   6    -0.119894893782E+04   -0.39185E-03   -0.32857E-03  3540   0.232E-01    0.132E-01
DAV:   7    -0.119894892411E+04    0.13709E-04   -0.28357E-04  3015   0.131E-01    0.454E-02
DAV:   8    -0.119894892570E+04   -0.15872E-05   -0.71021E-05  2055   0.430E-02    0.979E-03
DAV:   9    -0.119894892426E+04    0.14391E-05   -0.10131E-05  1395   0.262E-02    0.100E-02
DAV:  10    -0.119894892686E+04   -0.25966E-05   -0.62700E-06  1380   0.170E-02    0.956E-03
DAV:  11    -0.119894892542E+04    0.14394E-05   -0.43881E-06  1350   0.158E-02    0.644E-03
DAV:  12    -0.119894892553E+04   -0.10946E-06   -0.30633E-06  1350   0.134E-02
   1 F= -.11989489E+04 E0= -.11989489E+04  d E =-.727514E-34
```

```
 k-point     2 :      -0.5000    0.2500    0.0000
  band No.  band energies     occupation
    275       2.5203      2.00000
    276       2.5816      2.00000
    277       2.6743      2.00000
    278       2.7298      2.00000
    279       2.8265      2.00000
    280       3.0122      1.90105
    281       5.1982      0.00000
    282       5.2461      0.00000
    283       5.2777      0.00000
    284       5.3543      0.00000
    285       5.5268      0.00000
    286       5.6219      0.00000
 k-point     3 :       0.0000   -0.5000    0.0000
  band No.  band energies     occupation
    275       2.5207      2.00000
    276       2.5547      2.00000
    277       2.5787      2.00000
    278       2.7982      2.00000
    279       2.8158      2.00000
    280       2.9012      2.00000
    281       4.7253      0.00000
    282       5.1258      0.00000
    283       5.1373      0.00000
    284       5.2340      0.00000
    285       5.2705      0.00000
    286       5.3440      0.00000
```

In the supercell's zone the valence edge lies at (−0.5, 0.25, 0), and the conduction edge at (0, −0.5, 0). The gap at rest is 4.7253 − 3.0122 = 1.7131 eV, the energy is −1198.9489 eV, and the root mean square force 0.036 eV/Å.

Vibrations mix levels that are closer than a phonon's energy, which here reaches 74 meV. So each edge is followed as the mean of a group of levels, cut off at the widest spacing that starts within 74 meV of the edge and ends beyond 35 meV. That is one level for the valence edge, at 3.0122 eV, and one level for the conduction edge, at 4.7253 eV. Their separation at rest is 1.7131 eV, and its change is taken as the gap's shift.

#### Small supercell at 300 K

Pattern 1, forward: 17 cycles, energy −1196.5137 eV, root mean square force 0.575 eV/Å.

```
 k-point     2 :      -0.5000    0.2500    0.0000
  band No.  band energies     occupation
    275       2.5149      2.00000
    276       2.6048      2.00000
    277       2.6903      2.00000
    278       2.7552      2.00000
    279       2.8514      2.00000
    280       2.9834      2.00000
    281       5.0512      0.00000
    282       5.1029      0.00000
    283       5.2206      0.00000
    284       5.3544      0.00000
    285       5.5044      0.00000
    286       5.6297      0.00000
 k-point     3 :       0.0000   -0.5000    0.0000
  band No.  band energies     occupation
    275       2.5030      2.00000
    276       2.5753      2.00000
    277       2.6287      2.00000
    278       2.7753      2.00000
    279       2.8403      2.00000
    280       2.9186      2.00000
    281       4.6504      0.00000
    282       4.9044      0.00000
    283       5.0645      0.00000
    284       5.1622      0.00000
    285       5.2801      0.00000
    286       5.4384      0.00000
```

Pattern 1, reversed: 12 cycles, energy −1196.7909 eV, root mean square force 0.493 eV/Å.

```
 k-point     2 :      -0.5000    0.2500    0.0000
  band No.  band energies     occupation
    275       2.4983      2.00000
    276       2.5774      2.00000
    277       2.6465      2.00000
    278       2.6969      2.00000
    279       2.8281      2.00000
    280       3.0020      2.00000
    281       5.0208      0.00000
    282       5.0942      0.00000
    283       5.1896      0.00000
    284       5.2650      0.00000
    285       5.4870      0.00000
    286       5.5703      0.00000
 k-point     3 :       0.0000   -0.5000    0.0000
  band No.  band energies     occupation
    275       2.4535      2.00000
    276       2.5466      2.00000
    277       2.6027      2.00000
    278       2.7137      2.00000
    279       2.8481      2.00000
    280       2.9085      2.00000
    281       4.6007      0.00000
    282       4.9437      0.00000
    283       5.0303      0.00000
    284       5.1811      0.00000
    285       5.2701      0.00000
    286       5.3084      0.00000
```

Pattern 2, forward: 12 cycles, energy −1196.5352 eV, root mean square force 0.685 eV/Å.

```
 k-point     2 :      -0.5000    0.2500    0.0000
  band No.  band energies     occupation
    275       2.5422      2.00000
    276       2.6239      2.00000
    277       2.7021      2.00000
    278       2.7910      2.00000
    279       2.9487      2.00000
    280       3.0685      2.00000
    281       4.9702      0.00000
    282       5.0623      0.00000
    283       5.2753      0.00000
    284       5.4190      0.00000
    285       5.4520      0.00000
    286       5.5942      0.00000
 k-point     3 :       0.0000   -0.5000    0.0000
  band No.  band energies     occupation
    275       2.4946      2.00000
    276       2.5363      2.00000
    277       2.6181      2.00000
    278       2.7667      2.00000
    279       2.8371      2.00000
    280       3.0320      2.00000
    281       4.6289      0.00000
    282       4.9600      0.00000
    283       5.0687      0.00000
    284       5.0846      0.00000
    285       5.2382      0.00000
    286       5.3002      0.00000
```

Pattern 2, reversed: 13 cycles, energy −1196.7456 eV, root mean square force 0.549 eV/Å.

```
 k-point     2 :      -0.5000    0.2500    0.0000
  band No.  band energies     occupation
    275       2.4947      2.00000
    276       2.6001      2.00000
    277       2.6427      2.00000
    278       2.7465      2.00000
    279       2.8053      2.00000
    280       2.9521      2.00000
    281       5.0733      0.00000
    282       5.2055      0.00000
    283       5.2849      0.00000
    284       5.3563      0.00000
    285       5.4192      0.00000
    286       5.5768      0.00000
 k-point     3 :       0.0000   -0.5000    0.0000
  band No.  band energies     occupation
    275       2.4881      2.00000
    276       2.5337      2.00000
    277       2.5885      2.00000
    278       2.7505      2.00000
    279       2.8190      2.00000
    280       2.8783      2.00000
    281       4.7141      0.00000
    282       5.0726      0.00000
    283       5.0893      0.00000
    284       5.1459      0.00000
    285       5.2841      0.00000
    286       5.2921      0.00000
```

| Pattern | Separation, forward (eV) | Reversed (eV) | Their mean (eV) | Less that at rest (meV) | Valence edge's shift (meV) | Conduction edge's shift (meV) |
| --- | --- | --- | --- | --- | --- | --- |
| 1 | 1.6670 | 1.5987 | 1.6329 | −80.2 | −19.5 | −99.7 |
| 2 | 1.5604 | 1.7620 | 1.6612 | −51.9 | −1.9 | −53.8 |

The mean shift of the gap is −66.1 meV, with a standard error of 14.2 meV over the 2 patterns.

### Wider groups of levels

Displacements also make the edge's levels repel those a little further out. That narrows the gap in the real crystal too, but a supercell holds only a few of those levels, and one that happens to lie close can push far too hard. In a flat band the outermost level is also just that of the site which the displacements favour most. The mean of a wider group, cut off at the widest spacing between 0.15 and 0.35 eV from the edge, has none of these effects among its own levels, real or not, though it keeps those with deeper ones, and may take in other bands that move differently. Its difference from the edge's own shift is counted as an error. In the main supercell the wide groups have 1 and 1 of the valence and conduction levels, whose means lie 1.7345 eV apart at rest. In the small supercell the wide groups have 1 and 1 of the valence and conduction levels, whose means lie 1.7131 eV apart at rest.

| Supercell | T (K) | Pattern | Separation, forward (eV) | Reversed (eV) | Their mean less that at rest (meV) |
| --- | --- | --- | --- | --- | --- |
| Main | 0 | 1 | 1.7340 | 1.5113 | −111.9 |
| Main | 0 | 2 | 1.5474 | 1.6833 | −119.2 |
| Main | 0 | 3 | 1.5981 | 1.6569 | −107.0 |
| Main | 300 | 1 | 1.7065 | 1.4703 | −146.1 |
| Main | 300 | 2 | 1.4424 | 1.6290 | −198.8 |
| Main | 300 | 3 | 1.4901 | 1.5878 | −195.6 |
| Main | 600 | 1 | 1.6137 | 1.3322 | −261.6 |
| Main | 600 | 2 | 1.2664 | 1.5031 | −349.8 |
| Main | 600 | 3 | 1.3088 | 1.4741 | −343.1 |
| Small | 300 | 1 | 1.6670 | 1.5987 | −80.2 |
| Small | 300 | 2 | 1.5604 | 1.7620 | −51.9 |

### The amplitudes against DFT's forces

The displaced supercells also test the amplitudes. DFT's forces F do the work W = −F·u against the displacements u, which for harmonic motion is twice the energy E above rest. So 2E − W/2 is the quadratic part of DFT's energy, which should equal the potential's harmonic energy, and W/2 − E is the quartic part.

| T (K) | Pattern | Potential's harmonic energy (eV) | E, mean of the pair (eV) | W, mean of the pair (eV) | Quadratic part (eV) | Quartic part (eV) |
| --- | --- | --- | --- | --- | --- | --- |
| 0 | 1 | 2.232 | 2.243 | 4.519 | 2.226 | 0.016 |
| 0 | 2 | 2.232 | 2.260 | 4.537 | 2.251 | 0.009 |
| 0 | 3 | 2.232 | 2.256 | 4.550 | 2.237 | 0.019 |
| 300 | 1 | 4.572 | 4.589 | 9.371 | 4.492 | 0.097 |
| 300 | 2 | 4.572 | 4.698 | 9.634 | 4.579 | 0.119 |
| 300 | 3 | 4.572 | 4.670 | 9.543 | 4.568 | 0.102 |
| 600 | 1 | 8.292 | 8.503 | 17.802 | 8.106 | 0.398 |
| 600 | 2 | 8.292 | 8.749 | 18.336 | 8.330 | 0.419 |
| 600 | 3 | 8.292 | 8.669 | 18.135 | 8.270 | 0.399 |

The mean work over twice the potential's mean harmonic energy is r = 1.016 at 0 K, r = 1.041 at 300 K and r = 1.091 at 600 K. A ratio above 1, from either part, means that DFT's own amplitudes would be smaller. Their squares, and with them the shift, go as 1/√r at 0 K and nearer to 1/r when warm.

### Polar waves longer than the supercell

A periodic supercell holds no wave longer than itself, and so misses the long-range field of those longitudinal optical phonons, which binds a free electron and a free hole. That part is added by Fröhlich's model, to lowest order, over a sphere of wave vectors with the volume of the supercell's zone. Its radius is q = (6π²/1889)^(1/3) = 0.3153 Å⁻¹. A phonon of energy ħω and strength s moves an edge of mass m into the gap by s (e²k/π) [(n + 1) arctan(q/k) + (n/2) ln|(q − k)/(q + k)|], where k = √(2mω/ħ), n is its Bose occupation and e² = 14.400 eV Å. The second term, for absorption, works against the first, so this part need not grow on warming. Its singularity at q = k is rounded off over a tenth of k.

The phonons and strengths are the poles of the inverse of the direction-averaged permittivity, from this structure's Born charges, modes at Γ and electronic permittivity, ε∞ = 5.236. Those three are taken from the calculation of the permittivity and Born charges, by perturbation theory and finite displacements. The strengths add up to 0.1233, which is 1/ε∞ less the inverse of the static permittivity. The bands' curvatures are second differences of VASP's r²SCAN levels in the relaxed structure, at each edge and 0.05 Å⁻¹ to either side of it:

| Inverse mass (1/mₑ) | Along x | Along y | Along z |
| --- | --- | --- | --- |
| Holes | 1.024 | 0.446 | 1.449 |
| Electrons | 1.218 | 1.942 | 1.774 |

The masses are the inverses of these. The formula is averaged over 400 directions d, along each of which the inverse mass is the sum of d²/m over x, y and z.

| Phonon (meV) | Strength s | Hole at 0 K (meV) | Electron at 0 K (meV) | Hole at 300 K (meV) | Electron at 300 K (meV) | Hole at 600 K (meV) | Electron at 600 K (meV) |
| --- | --- | --- | --- | --- | --- | --- | --- |
| 4.55 | 0.0006 | 0.1 | 0.1 | 0.8 | 0.6 | 1.5 | 1.2 |
| 4.83 | 0.0001 | 0.0 | 0.0 | 0.1 | 0.1 | 0.3 | 0.2 |
| 4.91 | 0.0007 | 0.2 | 0.1 | 1.0 | 0.8 | 1.9 | 1.5 |
| 5.08 | 0.0003 | 0.1 | 0.1 | 0.4 | 0.3 | 0.7 | 0.6 |
| 5.30 | 0.0003 | 0.1 | 0.1 | 0.4 | 0.3 | 0.7 | 0.6 |
| 5.52 | 0.0001 | 0.0 | 0.0 | 0.1 | 0.1 | 0.2 | 0.2 |
| 7.00 | 0.0002 | 0.1 | 0.0 | 0.2 | 0.2 | 0.4 | 0.3 |
| 7.19 | 0.0025 | 0.7 | 0.6 | 2.8 | 2.2 | 5.1 | 4.0 |
| 7.25 | 0.0052 | 1.6 | 1.2 | 5.9 | 4.6 | 10.8 | 8.6 |
| 8.05 | 0.0004 | 0.1 | 0.1 | 0.5 | 0.4 | 0.8 | 0.7 |
| 8.11 | 0.0010 | 0.3 | 0.2 | 1.0 | 0.8 | 1.9 | 1.5 |
| 8.38 | 0.0022 | 0.7 | 0.5 | 2.3 | 1.8 | 4.2 | 3.3 |
| 8.83 | 0.0002 | 0.1 | 0.0 | 0.2 | 0.1 | 0.3 | 0.2 |
| 8.93 | 0.0003 | 0.1 | 0.1 | 0.3 | 0.3 | 0.6 | 0.5 |
| 8.95 | 0.0016 | 0.5 | 0.4 | 1.6 | 1.3 | 3.0 | 2.4 |
| 9.36 | 0.0013 | 0.4 | 0.3 | 1.3 | 1.1 | 2.4 | 1.9 |
| 9.53 | 0.0007 | 0.2 | 0.2 | 0.7 | 0.5 | 1.2 | 0.9 |
| 9.69 | 0.0050 | 1.7 | 1.3 | 5.0 | 3.9 | 8.9 | 7.1 |
| 9.93 | 0.0036 | 1.2 | 1.0 | 3.5 | 2.8 | 6.3 | 5.0 |
| 10.18 | 0.0015 | 0.5 | 0.4 | 1.5 | 1.2 | 2.6 | 2.1 |
| 10.54 | 0.0002 | 0.1 | 0.0 | 0.2 | 0.1 | 0.3 | 0.2 |
| 10.62 | 0.0004 | 0.1 | 0.1 | 0.4 | 0.3 | 0.6 | 0.5 |
| 10.90 | 0.0002 | 0.1 | 0.0 | 0.2 | 0.1 | 0.3 | 0.2 |
| 12.10 | 0.0003 | 0.1 | 0.1 | 0.2 | 0.2 | 0.4 | 0.3 |
| 12.26 | 0.0001 | 0.1 | 0.0 | 0.1 | 0.1 | 0.2 | 0.2 |
| 13.83 | 0.0014 | 0.6 | 0.4 | 1.2 | 1.0 | 2.1 | 1.7 |
| 14.80 | 0.0001 | 0.0 | 0.0 | 0.1 | 0.1 | 0.2 | 0.1 |
| 15.44 | 0.0017 | 0.7 | 0.6 | 1.5 | 1.2 | 2.5 | 2.0 |
| 15.86 | 0.0015 | 0.6 | 0.5 | 1.2 | 1.0 | 2.0 | 1.7 |
| 19.10 | 0.0001 | 0.1 | 0.0 | 0.1 | 0.1 | 0.2 | 0.1 |
| 19.39 | 0.0003 | 0.1 | 0.1 | 0.2 | 0.2 | 0.4 | 0.3 |
| 19.57 | 0.0005 | 0.2 | 0.2 | 0.4 | 0.3 | 0.6 | 0.5 |
| 19.83 | 0.0006 | 0.3 | 0.2 | 0.5 | 0.4 | 0.7 | 0.6 |
| 19.97 | 0.0008 | 0.3 | 0.3 | 0.6 | 0.5 | 0.9 | 0.8 |
| 20.12 | 0.0012 | 0.6 | 0.5 | 1.0 | 0.8 | 1.6 | 1.3 |
| 22.99 | 0.0003 | 0.2 | 0.1 | 0.2 | 0.2 | 0.4 | 0.3 |
| 26.83 | 0.0007 | 0.3 | 0.3 | 0.5 | 0.4 | 0.7 | 0.6 |
| 28.24 | 0.0012 | 0.7 | 0.5 | 0.9 | 0.7 | 1.4 | 1.1 |
| 32.54 | 0.0002 | 0.1 | 0.1 | 0.2 | 0.1 | 0.2 | 0.2 |
| 34.85 | 0.0062 | 3.6 | 2.9 | 4.5 | 3.7 | 6.3 | 5.3 |
| 35.42 | 0.0014 | 0.8 | 0.6 | 1.0 | 0.8 | 1.4 | 1.2 |
| 35.59 | 0.0009 | 0.5 | 0.4 | 0.7 | 0.6 | 0.9 | 0.8 |
| 35.78 | 0.0003 | 0.2 | 0.1 | 0.2 | 0.2 | 0.3 | 0.3 |
| 42.81 | 0.0004 | 0.2 | 0.2 | 0.3 | 0.2 | 0.4 | 0.3 |
| 42.87 | 0.0004 | 0.3 | 0.2 | 0.3 | 0.3 | 0.4 | 0.3 |
| 45.77 | 0.0013 | 0.8 | 0.6 | 0.9 | 0.7 | 1.2 | 1.0 |
| 45.97 | 0.0004 | 0.2 | 0.2 | 0.3 | 0.2 | 0.4 | 0.3 |
| 46.32 | 0.0001 | 0.1 | 0.1 | 0.1 | 0.1 | 0.1 | 0.1 |
| 47.43 | 0.0004 | 0.2 | 0.2 | 0.3 | 0.2 | 0.3 | 0.3 |
| 48.46 | 0.0016 | 1.1 | 0.9 | 1.2 | 1.0 | 1.5 | 1.3 |
| 49.35 | 0.0003 | 0.2 | 0.1 | 0.2 | 0.2 | 0.3 | 0.2 |
| 50.49 | 0.0002 | 0.1 | 0.1 | 0.1 | 0.1 | 0.2 | 0.2 |
| 50.85 | 0.0031 | 2.1 | 1.7 | 2.3 | 1.9 | 2.9 | 2.4 |
| 51.79 | 0.0029 | 1.9 | 1.6 | 2.1 | 1.8 | 2.7 | 2.3 |
| 52.12 | 0.0001 | 0.1 | 0.1 | 0.1 | 0.1 | 0.1 | 0.1 |
| 52.22 | 0.0002 | 0.2 | 0.1 | 0.2 | 0.1 | 0.2 | 0.2 |
| 52.33 | 0.0008 | 0.5 | 0.4 | 0.6 | 0.5 | 0.7 | 0.6 |
| 53.96 | 0.0353 | 24.0 | 19.4 | 26.1 | 21.5 | 32.3 | 27.4 |
| 63.53 | 0.0016 | 1.2 | 1.0 | 1.2 | 1.0 | 1.5 | 1.2 |
| 64.76 | 0.0032 | 2.3 | 1.9 | 2.4 | 2.0 | 2.8 | 2.4 |
| 65.45 | 0.0089 | 6.4 | 5.2 | 6.8 | 5.6 | 7.9 | 6.7 |
| 67.20 | 0.0027 | 1.9 | 1.6 | 2.0 | 1.7 | 2.4 | 2.0 |
| 68.33 | 0.0014 | 1.0 | 0.8 | 1.1 | 0.9 | 1.2 | 1.1 |
| 71.24 | 0.0004 | 0.3 | 0.2 | 0.3 | 0.2 | 0.3 | 0.3 |
| 71.66 | 0.0004 | 0.3 | 0.3 | 0.3 | 0.3 | 0.4 | 0.3 |
| 71.84 | 0.0008 | 0.6 | 0.5 | 0.6 | 0.5 | 0.7 | 0.6 |
| 72.00 | 0.0058 | 4.3 | 3.5 | 4.5 | 3.7 | 5.1 | 4.4 |
| 72.48 | 0.0010 | 0.8 | 0.6 | 0.8 | 0.7 | 0.9 | 0.8 |
| 72.50 | 0.0013 | 1.0 | 0.8 | 1.0 | 0.8 | 1.1 | 1.0 |
| Sum | 0.1233 | 71.2 | 57.3 | 101.6 | 82.5 | 146.5 | 121.0 |

Both edges move into the gap, so its shift is minus their sum. A band isn't parabolic over the whole sphere, so the sum is repeated with every mass halved and doubled, and the larger change is its error bar.

| T (K) | Shift of the gap (meV) | With the masses halved | Doubled | Error bar |
| --- | --- | --- | --- | --- |
| 0 | −128.5 | −97.2 | −165.1 | 36.6 |
| 300 | −184.2 | −140.6 | −232.4 | 48.2 |
| 600 | −267.5 | −207.3 | −327.6 | 60.2 |

Fröhlich's coupling constant, the sum of s e²k/2ħω averaged over directions, is 2.91 for holes and 2.18 for electrons with these masses. The carriers' calculation uses its own bands' thermally averaged masses and one effective phonon, so its constants differ.

### Thermal expansion

The supercells keep the static lattice. In the calculation of compression and biaxial strain, VASP's relaxations under pressure changed this polymorph's gap by dE/d ln V = 0.90 eV. The calculation of thermal expansion and heat capacity works to first order in the phonons' Grüneisen tensors, in the structure search's learned potential, which isn't PET-MAD. It gave the volume's expansion coefficient, in 10⁻⁶/K, as 36.5 at 100 K, 46.6 at 200 K, 50.7 at 300 K, 52.6 at 400 K and 54.1 at 600 K. That is joined by straight lines from zero at 0 K and integrated. This leaves out the expansion by zero-point motion, and takes the cell to swell in the shape in which it shrinks under pressure.

| T (K) | ΔV/V | Shift of the gap (meV) |
| --- | --- | --- |
| 300 | 0.01084 | 0.90 eV × 0.01084 = +9.8 |
| 600 | 0.02668 | 0.90 eV × 0.02668 = +24.1 |

### Error bars and the sum

The sampling error is the standard error over the patterns. The error from the choice of levels is the difference from the wide groups' mean shifts, of −112.7 meV at 0 K, −180.2 meV at 300 K and −318.1 meV at 600 K. The error from the size is the difference between the two supercells' wide groups at 300 K, |−180.2 − (−66.1)| = 114.1 meV, or that difference's standard error of 22.2 meV if it is more. It includes the smaller supercell's sampling noise and its coarser sum over the electrons' wave vectors, and tests no direction in which the two are equally long. At another temperature it is multiplied by the ratio of the wide groups' shifts, capped at 2. The error from the amplitudes is the shift times |1/√r − 1| at 0 K, and times |1/r − 1| above.

| T (K) | Sampling (meV) | Choice of levels (meV) | Supercell's size, by the wider groups (meV) | Amplitudes (meV) | In quadrature (meV) | DFT's restoring work over the harmonic one |
| --- | --- | --- | --- | --- | --- | --- |
| 0 | 3.5 | 0.0 | 71.3 | 0.9 | 71.4 | 1.02 |
| 300 | 17.1 | 0.0 | 114.1 | 7.0 | 115.6 | 1.04 |
| 600 | 28.3 | 0.0 | 201.4 | 26.5 | 205.1 | 1.09 |

The parts add up as follows, and their bars in quadrature.

| T (K) | In the supercell (meV) | By longer polar waves (meV) | By expansion (meV) | In all (meV) |
| --- | --- | --- | --- | --- |
| 0 | −113 ± 71 | −128 ± 37 | 0 | −241 ± 80 |
| 300 | −180 ± 116 | −184 ± 48 | +10 | −354 ± 125 |
| 600 | −318 ± 205 | −267 ± 60 | +24 | −561 ± 214 |

Between 300 and 600 K the slope is (−561 − (−354))/300 = −0.690 meV/K. The patterns' own slopes in the supercell are −0.385, −0.503 and −0.492 meV/K, with a standard error of 0.038. The errors from the levels, the size and the amplitudes change between those temperatures by 0.000, 0.291 and 0.065 meV/K, and all four in quadrature give ±0.301 meV/K.

If one phonon of energy E did it all, the supercell's shift would be A coth(E/2kT). A least-squares fit to the three temperatures gives A = −113.0 meV and E = 38.3 meV, and misses by at most 0.9 meV. Fitted one at a time, the patterns give 46.5, 36.9 and 33.7 meV, a standard error of 3.8. Fitted in the same way, the wider groups of levels give 38.3. The supercell's mean phonon has 28.9 meV.

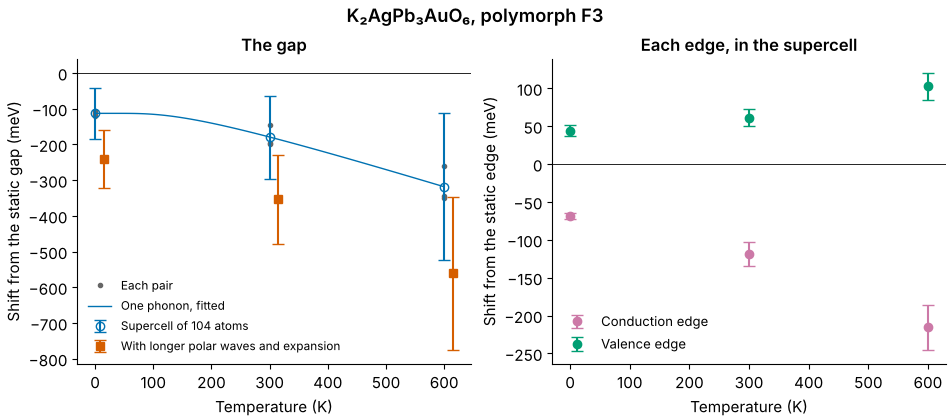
The gap's shift from its value with the atoms at rest, with its error bars (left), and each edge's shift in the main supercell, with its standard error (right). Points of one temperature are set a little apart.

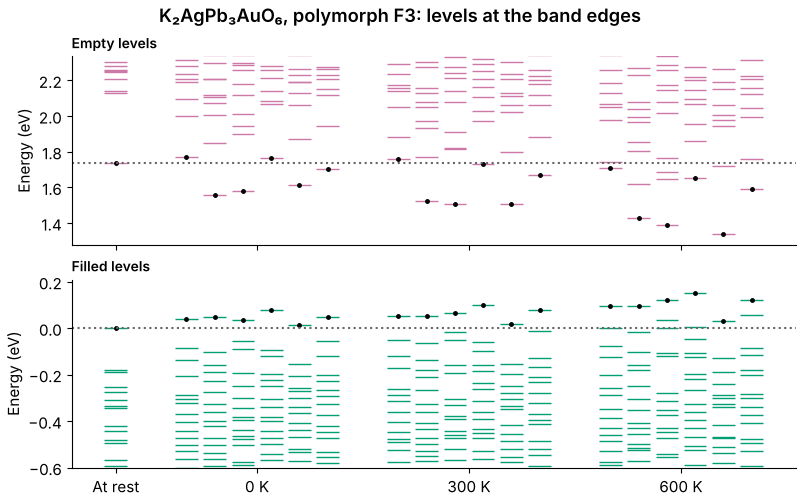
The levels at each band edge's wave vector in the main supercell, at rest and in each displaced arrangement that is used, measured from the highest filled level at rest. Black dots are the means that stand for the edges, and the dotted lines are those at rest.

### Limits

No bar covers the functional's error in the coupling, or the error of the expansion's part. Self-trapping and spin–orbit coupling are left out. Each edge is followed at one wave vector, and another may pass it.

The longer polar waves' part is for a free electron and a free hole, and would be smaller for a bound pair. Its bar is from halving and doubling the masses.

The expansion by zero-point motion is left out.

### Wall time and hardware

Phonons by finite displacements in PET-MAD, supercells of 104 and 52 atoms: 144 s of wall time on 16 virtual x86-64 CPUs (AMD EPYC), loading included
VASP, r²SCAN+rVV10, self-consistent supercell of 104 atoms: 18 min of wall time in one run, on 60 virtual x86-64 CPUs of shared hosts
VASP, r²SCAN+rVV10, self-consistent supercell of 104 atoms: a median of 53.5 min of wall time each (41 to 130 over 18 runs, to the nearest minute), on 16 virtual x86-64 CPUs of shared hosts
VASP, r²SCAN+rVV10, self-consistent supercell of 52 atoms: a median of 3 min of wall time each (3 to 18 over 5 runs, to the nearest minute), on 60 virtual x86-64 CPUs of shared hosts

## Molecular dynamics of K2AgPb3AuO6, polymorph F3

Classical molecular dynamics in a learned interatomic potential, by velocity Verlet with stochastic rescaling of the velocities and of the cell, which sample the constant-temperature, constant-pressure ensemble. It asks whether the structure survives heat, where it melts, and how its atoms move. The nuclei are classical, which overstates the heat capacity and the expansion of light or stiffly bound atoms near room temperature, and understates their motion. The potential has no explicit electrons. The runs last tens of picoseconds in small boxes, so surviving them shows that nothing happens quickly, and says nothing of slow decomposition.

Polymorph F3 has several orderings. Those run were F3-20 (52%) and F3-1 (33%), with the shares that they stand for at 300 K, by which the averages are weighted. No run is long enough for the orderings to come to equilibrium, so each keeps the one that it began with unless atoms are seen to move.

### Ordering F3-20

#### The box

Relaxed again in the learned potential, the cell has 52 atoms, with a = 5.932, b = 6.930 and c = 23.062 Å, α = 85.3°, β = 83.7° and γ = 85.3°. Its volume is 18.012 Å³ per atom, 0.8% less than in r²SCAN+rVV10. This is the smallest cell with its shortest edges, and all directions below refer to it.

| Atom | Element | x | y | z |
| --- | --- | --- | --- | --- |
| 1 | O | 0.8917 | 0.4356 | 0.9199 |
| 2 | O | 0.3486 | 0.0778 | 0.8328 |
| 3 | O | 0.8238 | 0.7863 | 0.9783 |
| 4 | O | 0.4209 | 0.7278 | 0.7746 |
| 5 | O | 0.3411 | 0.5907 | 0.9618 |
| 6 | O | 0.9020 | 0.9236 | 0.7903 |
| 7 | O | 0.1460 | 0.9284 | 0.6689 |
| 8 | O | 0.6087 | 0.5716 | 0.5826 |
| 9 | O | 0.0721 | 0.2795 | 0.7269 |
| 10 | O | 0.6604 | 0.2254 | 0.5231 |
| 11 | O | 0.5912 | 0.0840 | 0.7112 |
| 12 | O | 0.1518 | 0.4271 | 0.5401 |
| 13 | O | 0.3782 | 0.4419 | 0.4198 |
| 14 | O | 0.8644 | 0.0795 | 0.3320 |
| 15 | O | 0.3285 | 0.7882 | 0.4781 |
| 16 | O | 0.9098 | 0.7307 | 0.2746 |
| 17 | O | 0.8402 | 0.5856 | 0.4613 |
| 18 | O | 0.4013 | 0.9345 | 0.2915 |
| 19 | O | 0.6278 | 0.9453 | 0.1710 |
| 20 | O | 0.1073 | 0.5842 | 0.0823 |
| 21 | O | 0.5832 | 0.2939 | 0.2284 |
| 22 | O | 0.1691 | 0.2334 | 0.0249 |
| 23 | O | 0.0910 | 0.0901 | 0.2116 |
| 24 | O | 0.6506 | 0.4301 | 0.0417 |
| 25 | K | 0.6210 | 0.7624 | 0.8772 |
| 26 | K | 0.1223 | 0.7529 | 0.8756 |
| 27 | K | 0.8743 | 0.2386 | 0.6233 |
| 28 | K | 0.3703 | 0.2551 | 0.6259 |
| 29 | K | 0.1205 | 0.7587 | 0.3757 |
| 30 | K | 0.6203 | 0.7622 | 0.3765 |
| 31 | K | 0.3692 | 0.2732 | 0.1286 |
| 32 | K | 0.8731 | 0.2586 | 0.1260 |
| 33 | Ag | 0.9977 | 0.0108 | 0.0001 |
| 34 | Ag | 0.2465 | 0.5039 | 0.7505 |
| 35 | Ag | 0.6213 | 0.2609 | 0.3758 |
| 36 | Ag | 0.8672 | 0.7613 | 0.1272 |
| 37 | Au | 0.1199 | 0.2563 | 0.8764 |
| 38 | Au | 0.3774 | 0.7503 | 0.6262 |
| 39 | Au | 0.4940 | 0.0074 | 0.5005 |
| 40 | Au | 0.7467 | 0.5122 | 0.2515 |
| 41 | Pb | 0.7229 | 0.2250 | 0.7859 |
| 42 | Pb | 0.5209 | 0.2893 | 0.9662 |
| 43 | Pb | 0.2465 | 0.0039 | 0.7508 |
| 44 | Pb | 0.9580 | 0.7245 | 0.5382 |
| 45 | Pb | 0.7694 | 0.7819 | 0.7159 |
| 46 | Pb | 0.4968 | 0.5067 | 0.5005 |
| 47 | Pb | 0.1978 | 0.2294 | 0.2887 |
| 48 | Pb | 0.0442 | 0.2907 | 0.4628 |
| 49 | Pb | 0.7461 | 0.0122 | 0.2515 |
| 50 | Pb | 0.4609 | 0.7279 | 0.0374 |
| 51 | Pb | 0.2941 | 0.7955 | 0.2143 |
| 52 | Pb | 0.9950 | 0.5107 | 0.0019 |

It was repeated 3×2×1 times, which gives 312 atoms and a box 13.8 Å wide at its narrowest. The time step was 2 fs, set by the lightest atom.

#### Heating until it flows

Three independent runs began at 100 K and were heated at 20 K/ps at zero pressure, with the cell free to change size and shape. The first run's table has every element. Each row is a mean over 2 ps. An element's order is the projection of its 20 strongest Bragg amplitudes on those of the crystal at rest, Re Σ F(hkl) F₀(hkl)* / Σ |F₀(hkl)|². Vibration lowers it gently, and melting takes it to 0. Its move is the mean squared shift, in Å², of its atoms' mean positions since two rows before. The order counts as lost from where its mean over the atoms stays under 0.25, which sliding layers or turning groups can bring about too. The box flows from where every element's move stays over 1.5 Å².

| T (K) | Enthalpy (meV/atom) | V (Å³/atom) | O order | K order | Ag order | Au order | Pb order | Mean order | O move | K move | Ag move | Au move | Pb move |
| --- | --- | --- | --- | --- | --- | --- | --- | --- | --- | --- | --- | --- | --- |
| 120 | 0.0 | 18.135 | 0.99 | 0.98 | 0.99 | 0.99 | 0.99 | 0.99 | 0.00 | 0.00 | 0.00 | 0.00 | 0.00 |
| 160 | 10.4 | 18.162 | 0.98 | 0.98 | 0.98 | 0.99 | 0.99 | 0.98 | 0.00 | 0.00 | 0.00 | 0.00 | 0.00 |
| 200 | 20.4 | 18.211 | 0.98 | 0.97 | 0.98 | 0.99 | 0.98 | 0.98 | 0.00 | 0.00 | 0.00 | 0.00 | 0.00 |
| 240 | 33.9 | 18.234 | 0.97 | 0.96 | 0.97 | 0.98 | 0.98 | 0.97 | 0.00 | 0.00 | 0.00 | 0.00 | 0.00 |
| 280 | 41.6 | 18.349 | 0.97 | 0.95 | 0.97 | 0.98 | 0.98 | 0.97 | 0.00 | 0.00 | 0.00 | 0.00 | 0.00 |
| 320 | 51.6 | 18.400 | 0.96 | 0.94 | 0.97 | 0.97 | 0.97 | 0.96 | 0.00 | 0.00 | 0.00 | 0.00 | 0.00 |
| 360 | 59.5 | 18.354 | 0.96 | 0.94 | 0.96 | 0.97 | 0.97 | 0.96 | 0.00 | 0.00 | 0.00 | 0.00 | 0.00 |
| 400 | 68.7 | 18.362 | 0.95 | 0.94 | 0.96 | 0.97 | 0.96 | 0.96 | 0.00 | 0.00 | 0.00 | 0.00 | 0.00 |
| 440 | 80.6 | 18.312 | 0.95 | 0.94 | 0.96 | 0.97 | 0.96 | 0.95 | 0.00 | 0.00 | 0.00 | 0.00 | 0.00 |
| 480 | 96.1 | 18.586 | 0.94 | 0.92 | 0.95 | 0.96 | 0.96 | 0.95 | 0.00 | 0.01 | 0.00 | 0.00 | 0.00 |
| 520 | 107.3 | 18.569 | 0.94 | 0.92 | 0.94 | 0.96 | 0.96 | 0.94 | 0.00 | 0.01 | 0.00 | 0.00 | 0.00 |
| 560 | 115.3 | 18.577 | 0.94 | 0.90 | 0.93 | 0.96 | 0.95 | 0.94 | 0.00 | 0.01 | 0.00 | 0.00 | 0.00 |
| 600 | 128.1 | 18.686 | 0.93 | 0.89 | 0.93 | 0.96 | 0.95 | 0.93 | 0.00 | 0.01 | 0.00 | 0.00 | 0.00 |
| 640 | 136.2 | 18.669 | 0.93 | 0.88 | 0.93 | 0.95 | 0.95 | 0.93 | 0.00 | 0.02 | 0.00 | 0.00 | 0.00 |
| 680 | 156.6 | 18.650 | 0.91 | 0.88 | 0.93 | 0.94 | 0.93 | 0.91 | 0.00 | 0.01 | 0.00 | 0.00 | 0.00 |
| 720 | 157.0 | 18.697 | 0.90 | 0.89 | 0.91 | 0.94 | 0.94 | 0.91 | 0.00 | 0.01 | 0.00 | 0.00 | 0.01 |
| 760 | 179.3 | 18.876 | 0.89 | 0.85 | 0.91 | 0.93 | 0.93 | 0.90 | 0.01 | 0.03 | 0.01 | 0.01 | 0.01 |
| 800 | 174.6 | 18.715 | 0.90 | 0.86 | 0.90 | 0.94 | 0.93 | 0.90 | 0.00 | 0.02 | 0.01 | 0.01 | 0.01 |
| 840 | 193.1 | 18.766 | 0.89 | 0.85 | 0.90 | 0.94 | 0.92 | 0.90 | 0.00 | 0.03 | 0.01 | 0.00 | 0.00 |
| 880 | 204.9 | 18.801 | 0.88 | 0.85 | 0.90 | 0.93 | 0.91 | 0.89 | 0.00 | 0.01 | 0.01 | 0.01 | 0.00 |
| 920 | 223.6 | 18.908 | 0.87 | 0.84 | 0.88 | 0.92 | 0.91 | 0.88 | 0.01 | 0.02 | 0.01 | 0.01 | 0.01 |
| 960 | 234.5 | 19.077 | 0.86 | 0.82 | 0.86 | 0.92 | 0.91 | 0.87 | 0.01 | 0.03 | 0.01 | 0.01 | 0.01 |
| 1000 | 245.9 | 19.264 | 0.86 | 0.80 | 0.84 | 0.91 | 0.90 | 0.86 | 0.01 | 0.02 | 0.01 | 0.01 | 0.01 |
| 1040 | 255.3 | 19.125 | 0.85 | 0.80 | 0.85 | 0.91 | 0.89 | 0.86 | 0.01 | 0.07 | 0.01 | 0.01 | 0.01 |
| 1080 | 258.8 | 19.176 | 0.86 | 0.79 | 0.86 | 0.91 | 0.91 | 0.86 | 0.01 | 0.04 | 0.02 | 0.01 | 0.01 |
| 1120 | 282.8 | 19.328 | 0.83 | 0.79 | 0.84 | 0.90 | 0.88 | 0.84 | 0.01 | 0.06 | 0.02 | 0.01 | 0.01 |
| 1160 | 292.9 | 19.331 | 0.84 | 0.75 | 0.82 | 0.90 | 0.88 | 0.84 | 0.01 | 0.03 | 0.01 | 0.01 | 0.01 |
| 1200 | 310.8 | 19.454 | 0.79 | 0.74 | 0.80 | 0.88 | 0.84 | 0.80 | 0.02 | 0.05 | 0.02 | 0.01 | 0.02 |
| 1240 | 326.0 | 19.571 | 0.79 | 0.69 | 0.81 | 0.88 | 0.85 | 0.80 | 0.02 | 0.31 | 0.02 | 0.01 | 0.02 |
| 1280 | 330.2 | 19.571 | 0.80 | 0.68 | 0.81 | 0.87 | 0.86 | 0.80 | 0.02 | 0.75 | 0.03 | 0.02 | 0.03 |
| 1320 | 336.1 | 19.798 | 0.77 | 0.66 | 0.76 | 0.86 | 0.85 | 0.78 | 0.03 | 0.88 | 0.03 | 0.02 | 0.03 |
| 1360 | 346.3 | 19.620 | 0.77 | 0.66 | 0.78 | 0.85 | 0.84 | 0.78 | 0.02 | 1.72 | 0.04 | 0.02 | 0.02 |
| 1400 | 380.2 | 19.728 | 0.74 | 0.62 | 0.76 | 0.83 | 0.82 | 0.75 | 0.03 | 0.53 | 0.05 | 0.05 | 0.04 |
| 1440 | 408.3 | 19.889 | 0.69 | 0.57 | 0.68 | 0.83 | 0.80 | 0.71 | 0.05 | 1.50 | 0.21 | 0.03 | 0.03 |
| 1480 | 415.4 | 20.082 | 0.69 | 0.63 | 0.69 | 0.85 | 0.79 | 0.71 | 0.07 | 1.61 | 0.20 | 0.06 | 0.06 |
| 1520 | 406.6 | 20.117 | 0.70 | 0.60 | 0.69 | 0.81 | 0.81 | 0.72 | 0.05 | 1.22 | 0.32 | 0.05 | 0.04 |
| 1560 | 428.4 | 19.963 | 0.69 | 0.64 | 0.74 | 0.82 | 0.78 | 0.72 | 0.10 | 0.99 | 0.21 | 0.06 | 0.11 |
| 1600 | 450.7 | 19.874 | 0.67 | 0.60 | 0.72 | 0.79 | 0.78 | 0.70 | 0.06 | 0.87 | 0.11 | 0.07 | 0.05 |
| 1640 | 482.4 | 20.114 | 0.52 | 0.54 | 0.59 | 0.73 | 0.70 | 0.59 | 0.32 | 1.03 | 0.51 | 0.18 | 0.18 |
| 1680 | 520.1 | 20.588 | 0.35 | 0.39 | 0.36 | 0.60 | 0.54 | 0.42 | 1.31 | 2.82 | 2.09 | 0.57 | 0.72 |
| 1720 | 565.5 | 21.616 | 0.14 | 0.17 | 0.17 | 0.38 | 0.26 | 0.19 | 3.79 | 4.45 | 6.80 | 1.97 | 2.21 |
| 1760 | 615.5 | 22.085 | 0.04 | 0.07 | 0.07 | 0.16 | 0.11 | 0.07 | 5.89 | 7.14 | 12.55 | 4.17 | 3.91 |
| 1800 | 653.5 | 22.995 | 0.02 | 0.04 | 0.02 | 0.09 | 0.05 | 0.04 | 9.58 | 11.28 | 19.18 | 8.49 | 6.73 |
| 1840 | 648.5 | 23.536 | -0.01 | 0.01 | 0.00 | 0.02 | -0.03 | -0.01 | 15.30 | 16.22 | 24.21 | 10.10 | 11.27 |
| 1880 | 662.9 | 23.551 | 0.00 | -0.01 | -0.04 | -0.04 | 0.00 | -0.01 | 16.99 | 17.48 | 19.59 | 11.76 | 10.04 |
| 1920 | 710.1 | 23.337 | 0.00 | 0.02 | -0.01 | -0.03 | 0.03 | 0.01 | 14.40 | 15.65 | 16.91 | 10.11 | 8.41 |

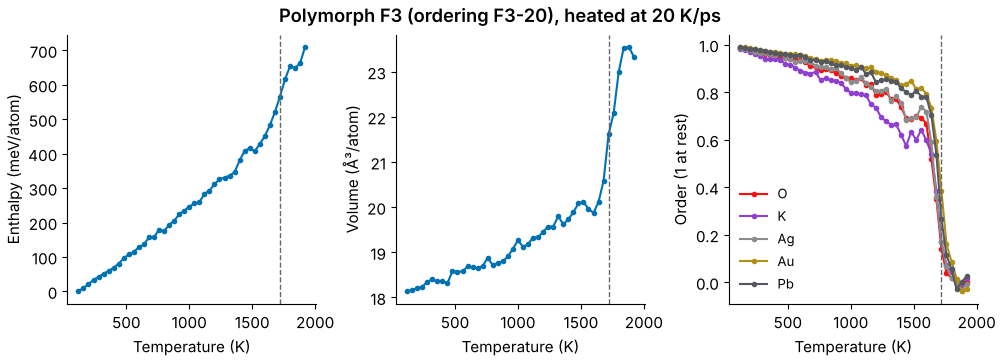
The enthalpy (from the first point), volume and each element's order as polymorph F3 (ordering F3-20) is heated at 20 K/ps in the learned potential. The dashed line, at 1720 K, is where the order's mean over the atoms falls under 0.25 for good.

Heated at 20 K/ps, the crystal lost its order at about 1720 K and flowed from there. A perfect crystal with no surface superheats at this rate, so it would melt below where it flowed.

Another run, with the order's mean over the atoms, and the least move among the elements:

| T (K) | Enthalpy (meV/atom) | V (Å³/atom) | Mean order | Move |
| --- | --- | --- | --- | --- |
| 120 | 0.0 | 18.109 | 0.99 | 0.00 |
| 160 | 10.9 | 18.185 | 0.98 | 0.00 |
| 200 | 21.2 | 18.221 | 0.98 | 0.00 |
| 240 | 31.4 | 18.212 | 0.98 | 0.00 |
| 280 | 42.5 | 18.267 | 0.97 | 0.00 |
| 320 | 53.8 | 18.222 | 0.97 | 0.00 |
| 360 | 64.8 | 18.365 | 0.96 | 0.00 |
| 400 | 73.1 | 18.382 | 0.95 | 0.00 |
| 440 | 84.0 | 18.458 | 0.94 | 0.00 |
| 480 | 94.3 | 18.476 | 0.93 | 0.00 |
| 520 | 104.3 | 18.483 | 0.93 | 0.00 |
| 560 | 115.3 | 18.546 | 0.93 | 0.00 |
| 600 | 123.6 | 18.578 | 0.93 | 0.00 |
| 640 | 144.7 | 18.653 | 0.92 | 0.00 |
| 680 | 152.9 | 18.793 | 0.91 | 0.00 |
| 720 | 158.4 | 18.709 | 0.91 | 0.00 |
| 760 | 168.3 | 18.880 | 0.91 | 0.00 |
| 800 | 181.2 | 18.947 | 0.90 | 0.00 |
| 840 | 197.1 | 18.902 | 0.90 | 0.00 |
| 880 | 210.9 | 18.873 | 0.88 | 0.01 |
| 920 | 217.8 | 18.848 | 0.88 | 0.00 |
| 960 | 222.6 | 19.032 | 0.87 | 0.01 |
| 1000 | 246.0 | 19.225 | 0.86 | 0.01 |
| 1040 | 245.1 | 19.106 | 0.86 | 0.01 |
| 1080 | 262.2 | 19.141 | 0.86 | 0.00 |
| 1120 | 283.5 | 19.147 | 0.84 | 0.01 |
| 1160 | 276.8 | 19.264 | 0.85 | 0.01 |
| 1200 | 302.2 | 19.348 | 0.83 | 0.01 |
| 1240 | 320.5 | 19.613 | 0.80 | 0.02 |
| 1280 | 314.2 | 19.288 | 0.82 | 0.01 |
| 1320 | 336.1 | 19.589 | 0.78 | 0.02 |
| 1360 | 338.2 | 19.553 | 0.79 | 0.02 |
| 1400 | 368.8 | 19.685 | 0.76 | 0.03 |
| 1440 | 381.9 | 19.887 | 0.75 | 0.02 |
| 1480 | 425.4 | 20.019 | 0.64 | 0.07 |
| 1520 | 438.6 | 20.315 | 0.52 | 0.14 |
| 1560 | 433.2 | 20.194 | 0.55 | 0.12 |
| 1600 | 475.8 | 20.234 | 0.44 | 0.21 |
| 1640 | 521.8 | 21.110 | 0.37 | 0.71 |
| 1680 | 568.2 | 21.794 | 0.17 | 1.48 |
| 1720 | 616.4 | 22.537 | 0.06 | 3.24 |
| 1760 | 637.4 | 22.864 | 0.02 | 5.54 |
| 1800 | 655.5 | 22.912 | 0.01 | 9.03 |
| 1840 | 686.2 | 23.053 | 0.01 | 9.83 |
| 1880 | 679.1 | 23.707 | 0.01 | 8.66 |

Another run, with the order's mean over the atoms, and the least move among the elements:

| T (K) | Enthalpy (meV/atom) | V (Å³/atom) | Mean order | Move |
| --- | --- | --- | --- | --- |
| 120 | 0.0 | 18.102 | 0.99 | 0.00 |
| 160 | 9.4 | 18.185 | 0.98 | 0.00 |
| 200 | 19.9 | 18.202 | 0.98 | 0.00 |
| 240 | 31.7 | 18.285 | 0.97 | 0.00 |
| 280 | 44.7 | 18.328 | 0.97 | 0.00 |
| 320 | 51.1 | 18.328 | 0.96 | 0.00 |
| 360 | 62.4 | 18.381 | 0.96 | 0.00 |
| 400 | 75.1 | 18.411 | 0.95 | 0.00 |
| 440 | 84.0 | 18.509 | 0.95 | 0.00 |
| 480 | 94.4 | 18.520 | 0.94 | 0.00 |
| 520 | 107.4 | 18.499 | 0.94 | 0.00 |
| 560 | 116.5 | 18.536 | 0.93 | 0.00 |
| 600 | 127.1 | 18.664 | 0.92 | 0.00 |
| 640 | 132.9 | 18.681 | 0.92 | 0.00 |
| 680 | 149.3 | 18.757 | 0.90 | 0.00 |
| 720 | 151.4 | 18.679 | 0.90 | 0.00 |
| 760 | 173.7 | 18.825 | 0.89 | 0.00 |
| 800 | 173.0 | 18.839 | 0.90 | 0.00 |
| 840 | 192.0 | 18.855 | 0.89 | 0.00 |
| 880 | 203.5 | 18.808 | 0.90 | 0.01 |
| 920 | 220.4 | 18.958 | 0.88 | 0.01 |
| 960 | 230.1 | 19.048 | 0.87 | 0.01 |
| 1000 | 237.8 | 18.971 | 0.86 | 0.01 |
| 1040 | 249.4 | 19.041 | 0.86 | 0.01 |
| 1080 | 273.3 | 19.274 | 0.84 | 0.01 |
| 1120 | 274.3 | 19.206 | 0.84 | 0.01 |
| 1160 | 283.9 | 19.095 | 0.82 | 0.01 |
| 1200 | 292.1 | 19.009 | 0.83 | 0.01 |
| 1240 | 316.2 | 19.263 | 0.82 | 0.01 |
| 1280 | 325.2 | 19.424 | 0.82 | 0.01 |
| 1320 | 349.0 | 19.440 | 0.80 | 0.02 |
| 1360 | 363.5 | 19.718 | 0.79 | 0.02 |
| 1400 | 382.1 | 19.675 | 0.79 | 0.02 |
| 1440 | 372.0 | 19.552 | 0.79 | 0.02 |
| 1480 | 390.3 | 19.718 | 0.74 | 0.02 |
| 1520 | 393.4 | 19.601 | 0.75 | 0.03 |
| 1560 | 414.3 | 19.816 | 0.75 | 0.04 |
| 1600 | 429.0 | 19.982 | 0.72 | 0.05 |
| 1640 | 473.2 | 20.388 | 0.63 | 0.10 |
| 1680 | 498.9 | 20.384 | 0.57 | 0.12 |
| 1720 | 547.6 | 21.102 | 0.38 | 0.46 |
| 1760 | 607.4 | 22.719 | 0.12 | 2.75 |
| 1800 | 669.5 | 23.446 | 0.03 | 5.39 |
| 1840 | 692.6 | 23.464 | 0.01 | 5.84 |
| 1880 | 677.5 | 23.915 | 0.00 | 9.33 |
| 1920 | 713.4 | 24.272 | 0.00 | 7.97 |
| 1960 | 727.9 | 24.116 | 0.00 | 8.62 |

Read in the same way, the runs give:

| Run | Order lost (K) | Flows (K) |
| --- | --- | --- |
| 1 | 1720 | 1720 |
| 2 | 1680 | 1720 |
| 3 | 1760 | 1760 |

Over 3 independent heating runs the order was lost at 1720 ± 23 K. That error is the runs' scatter, and leaves out the potential's own. It is the standard error of the mean, or half the step between rows if that is larger.

#### The crystal beside its own melt

A second copy of the box was melted, and cooled to 1240 K. That melt and the crystal were each followed there for 8 ps at zero pressure. The enthalpy is from the crystal at rest. Errors are from five blocks, and are doubled, since blocks so short are correlated.

|  | Enthalpy (meV/atom) | V (Å³/atom) |
| --- | --- | --- |
| Crystal | 344.5 ± 6.9 | 19.511 ± 0.097 |
| Melt | 478.1 ± 3.8 | 21.881 ± 0.139 |

So the heat of melting at that temperature is 478.1 − 344.5 = 134 ± 8 meV per atom, and the volume changes by 21.881/19.511 − 1 = 12%. A melt that is thick at that temperature may not have had time to settle, which those errors leave out.

A surface takes away the barrier to melting, so such a melt was stacked on a slab of the crystal 47.4 Å thick, cut across the c axis where that leaves the least dipole. That gave 936 atoms, 75.7 Å long, with two interfaces of 258 Å². Copies settled for 4 ps at each temperature and then ran for 40 ps at zero pressure. Melting takes up heat and freezing gives it out, so the enthalpy shows which side grows. The table has it in meV per atom, from the mean of each run's first three values.

| Time (ps) | 990 K | 1110 K | 1230 K | 1360 K | 1480 K | 1600 K |
| --- | --- | --- | --- | --- | --- | --- |
| 1 | 4.3 | -1.3 | -1.9 | -1.4 | 4.7 | -9.6 |
| 3 | -0.6 | 3.5 | 1.4 | -1.4 | -5.6 | 0.3 |
| 5 | -3.7 | -2.2 | 0.5 | 2.8 | 0.9 | 9.3 |
| 7 | -1.1 | -1.0 | 4.9 | 4.6 | 12.2 | 23.3 |
| 9 | -5.6 | 10.0 | 3.9 | 11.4 | -1.9 | 31.5 |
| 11 | -10.0 | 6.3 | 1.6 | 11.9 | 9.1 | 38.4 |
| 13 | -3.4 | 4.6 | -3.1 | 8.1 | 18.1 | 46.1 |
| 15 | -3.2 | 8.5 | -4.9 | 6.3 | 20.6 | 62.1 |
| 17 | -3.4 | 3.5 | -5.5 | -4.3 | 20.9 | 44.9 |
| 19 | -2.6 | 5.4 | -4.0 | 2.8 | 30.0 | 50.5 |
| 21 | -3.5 | -1.1 | -4.9 | 2.6 | 26.1 | 56.4 |
| 23 | -12.3 | -4.7 | 4.2 | 6.4 | 30.5 | 50.2 |
| 25 | -5.2 | -7.4 | -4.5 | 22.3 | 42.3 | 54.8 |
| 27 | -9.3 | 0.0 | 3.9 | 18.4 | 42.5 | 38.8 |
| 29 | -3.3 | 2.6 | 9.8 | 42.0 | 65.5 | 52.9 |
| 31 | -7.3 | -8.0 | 1.4 | 47.8 | 74.0 | 50.8 |
| 33 | -5.9 | -4.5 | 3.0 | 42.3 | 64.5 | 71.6 |
| 35 | 0.4 | -4.5 | 1.5 | 34.3 | 51.6 | 57.5 |
| 37 | -7.5 | -2.1 | 3.6 | 42.9 | 60.8 | 51.4 |
| 39 | -6.4 | -1.3 | 7.1 | 51.8 | 61.0 | 45.2 |

The mean of the last three values, over the heat of melting of 134 meV per atom, is the run's rise, which is about the share of the box that melted between those times. It misses what melted sooner, so it can be small in a hot run whose slab has gone. Its error is from the scatter between successive values, taken 1.6 times since they are correlated. The table also gives the share of each element's atoms in the slab that ended within 1.5 Å of where they began, and the share of the melt's atoms within 0.7 Å of the crystal's lattice, carried on beyond its faces, at the start and at the end. A run melts if its rise is over 6% and over twice its error. If instead no element kept 30% of its places, its slab counts as gone, by melting while it settled, provided that a colder run melted. Otherwise it has only left its places, as sliding would do too. It grows if half the melt ends on the lattice, or if the enthalpy fell by 6% and the share on the lattice rose by 10 points, since a cold melt also gives out heat by relaxing.

| T (K) | Rise (%) | O kept (%) | K kept (%) | Ag kept (%) | Au kept (%) | Pb kept (%) | Melt on the lattice (%) | Verdict |
| --- | --- | --- | --- | --- | --- | --- | --- | --- |
| 990 | -3 ± 3 | 97 | 79 | 94 | 100 | 97 | 2 to 3 | steady |
| 1110 | -2 ± 4 | 94 | 81 | 98 | 92 | 97 | 1 to 2 | steady |
| 1230 | 3 ± 3 | 78 | 62 | 75 | 88 | 83 | 3 to 2 | steady |
| 1360 | 32 ± 6 | 40 | 6 | 44 | 35 | 40 | 2 to 3 | melts |
| 1480 | 43 ± 7 | 2 | 1 | 0 | 2 | 8 | 3 to 1 | melts |
| 1600 | 38 ± 7 | 1 | 0 | 0 | 0 | 1 | 1 to 2 | melts |

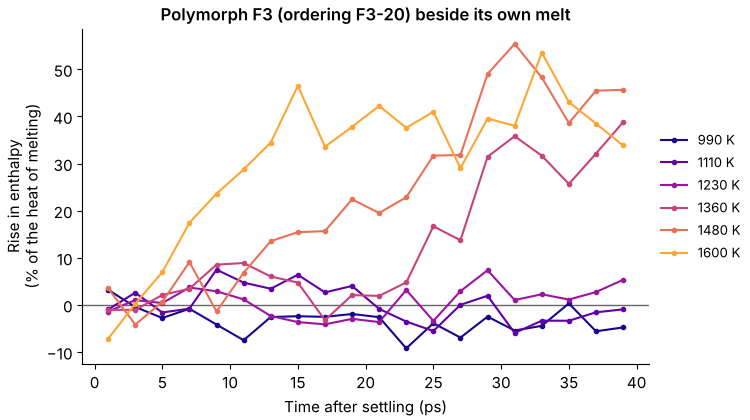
The enthalpy of a box of polymorph F3 (ordering F3-20) and its melt against time, at 6 temperatures, from each run's start and as a share of the heat of melting. A rising line is melting, and a falling one is growth or a relaxing melt. A level line is a slab that neither melts nor grows, or one that has already gone.

Beside its own melt it melted from 1360 K, and at 1230 K did not clearly melt in 40 ps. It was never seen to grow, so the melting point may be well below 1360 K, and below runs in which the slab stood. A complex crystal grows far more slowly than it melts, and a slab this thin can melt a little below the bulk. This is melting to a liquid of the same composition, and a real sample may first split into other compounds, which takes longer than any of these runs.

#### Runs at fixed temperatures

Independent runs began from the crystal at rest. Each settled for 10 ps and was measured for 20 ps at zero pressure, and then ran for 20 ps in its mean cell with a weak thermostat, so that the vibrations are undisturbed. The temperatures were chosen from the runs above. The enthalpy is measured from the crystal at rest, and errors are from five blocks.

| T set (K) | T found (K) | Enthalpy (meV/atom) | V (Å³/atom) | a (Å) | b (Å) | c (Å) | α (°) | β (°) | γ (°) |
| --- | --- | --- | --- | --- | --- | --- | --- | --- | --- |
| 300 | 300 | 78.6 ± 0.9 | 18.306 ± 0.008 | 5.967 ± 0.004 | 6.958 ± 0.003 | 23.205 ± 0.037 | 85.33 ± 0.20 | 83.71 ± 0.11 | 85.46 ± 0.16 |
| 550 | 550 | 145.8 ± 1.3 | 18.549 ± 0.021 | 5.998 ± 0.005 | 6.968 ± 0.009 | 23.333 ± 0.050 | 85.78 ± 0.11 | 84.04 ± 0.11 | 85.42 ± 0.08 |
| 775 | 790 | 212.3 ± 0.3 | 18.791 ± 0.028 | 6.029 ± 0.010 | 6.998 ± 0.008 | 23.384 ± 0.024 | 86.31 ± 0.15 | 84.22 ± 0.14 | 85.80 ± 0.16 |
| 1000 | 1004 | 274.7 ± 1.4 | 19.105 ± 0.035 | 6.058 ± 0.008 | 7.002 ± 0.018 | 23.654 ± 0.041 | 86.38 ± 0.13 | 84.04 ± 0.20 | 85.81 ± 0.26 |
| 1250 | 1236 | 345.1 ± 3.2 | 19.392 ± 0.066 | 6.095 ± 0.019 | 7.039 ± 0.019 | 23.794 ± 0.048 | 86.23 ± 0.28 | 83.58 ± 0.37 | 84.90 ± 0.56 |

A run that is still changing shows a drift. These are successive tenths of each measured stretch, as the enthalpy in meV per atom and V in Å³ per atom.

| Tenth | 300 K | 550 K | 775 K | 1000 K | 1250 K |
| --- | --- | --- | --- | --- | --- |
| 1 | 82.0, 18.266 | 151.1, 18.553 | 215.4, 18.809 | 281.2, 19.090 | 350.1, 19.620 |
| 2 | 80.6, 18.315 | 140.3, 18.586 | 207.7, 18.672 | 264.5, 18.992 | 354.8, 19.542 |
| 3 | 80.7, 18.311 | 145.1, 18.494 | 214.9, 18.636 | 267.3, 19.301 | 341.7, 19.360 |
| 4 | 78.2, 18.338 | 144.7, 18.562 | 211.6, 18.863 | 274.6, 19.098 | 341.1, 19.297 |
| 5 | 78.5, 18.307 | 146.3, 18.694 | 211.9, 18.952 | 279.6, 19.133 | 339.9, 19.209 |
| 6 | 77.7, 18.348 | 143.6, 18.511 | 212.9, 18.803 | 270.2, 19.200 | 331.6, 19.221 |
| 7 | 76.1, 18.332 | 143.1, 18.488 | 214.4, 18.815 | 277.6, 19.201 | 340.9, 19.289 |
| 8 | 76.0, 18.254 | 142.6, 18.470 | 211.3, 18.857 | 280.8, 18.999 | 347.5, 19.370 |
| 9 | 78.5, 18.302 | 150.1, 18.555 | 211.2, 18.833 | 276.8, 19.004 | 347.9, 19.469 |
| 10 | 77.4, 18.288 | 151.0, 18.581 | 211.9, 18.673 | 274.6, 19.035 | 355.7, 19.542 |

Straight lines were put through the runs at 300, 550, 775, 1000 and 1250 K. They take the two coldest runs, and further ones for as long as the framework stands, no element diffuses and the relaxed frame stays within 3 meV per atom of the coldest's (below). A line's slope is Σ (T − T̄) y / Σ (T − T̄)², where T is the temperature found and Σ (T − T̄)² = 541432 K². With y = ln V, the volume's expansion is 33.631/541432 = 62 ± 3 × 10⁻⁶/K. The same for a, b and c gives 23 ± 3, 12 ± 3 and 27 ± 4 × 10⁻⁶/K. With y the enthalpy in meV, the heat capacity is 154010/541432 = 0.2844 meV/K per atom, or 3.30 ± 0.05 k. The errors are from the blocks' errors, or from the points' scatter about the line where that is larger. These are means over that range with classical nuclei, and a classical harmonic crystal has exactly 3 k.

#### Whether it survives

The last frame of each run was relaxed at 0 K, cell and all. A crystal that only vibrated returns to its starting energy, one that gathered defects ends above it, and an end below it is a lower structure or distortion that this box can hold. The framework counts as standing if the order's mean over the atoms is over 0.2 and some element's is over 0.3.

| T (K) | O order | K order | Ag order | Au order | Pb order | Mean order | Relaxed energy (meV/atom) | Relaxed V (Å³/atom) | Atoms off their sites |
| --- | --- | --- | --- | --- | --- | --- | --- | --- | --- |
| 300 | 0.96 | 0.94 | 0.96 | 0.97 | 0.97 | 0.96 | 0.0 | 18.012 | 0 |
| 550 | 0.92 | 0.90 | 0.93 | 0.95 | 0.94 | 0.93 | 0.0 | 18.013 | 0 |
| 775 | 0.89 | 0.85 | 0.90 | 0.93 | 0.92 | 0.89 | 0.0 | 18.013 | 0 |
| 1000 | 0.85 | 0.81 | 0.86 | 0.90 | 0.89 | 0.86 | 0.0 | 18.012 | 0 |
| 1250 | 0.80 | 0.75 | 0.80 | 0.88 | 0.86 | 0.81 | 0.0 | 18.011 | 0 |

The framework stood for 50 ps at 300, 550, 775, 1000 and 1250 K. Relaxed at 0 K, the last frame from 300, 550, 775, 1000 and 1250 K returned to the starting structure. No element's own diffusion was resolved while the framework stood.

#### Thermal motion

The atoms' paths were followed over the last 40 ps of each run.

The mean squared displacement of O, in Å²:

| Time (ps) | 300 K | 550 K | 775 K | 1000 K | 1250 K |
| --- | --- | --- | --- | --- | --- |
| 0.05 | 0.041 | 0.077 | 0.115 | 0.148 | 0.191 |
| 0.10 | 0.038 | 0.075 | 0.117 | 0.160 | 0.217 |
| 0.15 | 0.052 | 0.101 | 0.153 | 0.205 | 0.271 |
| 0.25 | 0.068 | 0.132 | 0.197 | 0.267 | 0.351 |
| 0.45 | 0.072 | 0.147 | 0.226 | 0.316 | 0.417 |
| 0.75 | 0.060 | 0.127 | 0.203 | 0.288 | 0.382 |
| 1.35 | 0.056 | 0.115 | 0.186 | 0.265 | 0.369 |
| 2.30 | 0.060 | 0.123 | 0.199 | 0.271 | 0.357 |
| 4.00 | 0.059 | 0.124 | 0.187 | 0.261 | 0.358 |
| 6.00 | 0.060 | 0.126 | 0.188 | 0.257 | 0.364 |
| 8.00 | 0.059 | 0.121 | 0.188 | 0.267 | 0.349 |
| 10.00 | 0.057 | 0.122 | 0.188 | 0.269 | 0.375 |
| 12.00 | 0.060 | 0.125 | 0.191 | 0.260 | 0.378 |
| 14.00 | 0.058 | 0.116 | 0.191 | 0.263 | 0.385 |
| 16.00 | 0.062 | 0.130 | 0.191 | 0.271 | 0.362 |

The mean squared displacement of K, in Å²:

| Time (ps) | 300 K | 550 K | 775 K | 1000 K | 1250 K |
| --- | --- | --- | --- | --- | --- |
| 0.05 | 0.041 | 0.074 | 0.107 | 0.134 | 0.167 |
| 0.10 | 0.102 | 0.187 | 0.275 | 0.353 | 0.445 |
| 0.15 | 0.130 | 0.241 | 0.360 | 0.471 | 0.605 |
| 0.25 | 0.166 | 0.303 | 0.458 | 0.599 | 0.779 |
| 0.45 | 0.194 | 0.364 | 0.545 | 0.739 | 0.979 |
| 0.75 | 0.155 | 0.304 | 0.479 | 0.700 | 0.938 |
| 1.35 | 0.156 | 0.281 | 0.434 | 0.614 | 0.829 |
| 2.30 | 0.155 | 0.287 | 0.464 | 0.617 | 0.810 |
| 4.00 | 0.150 | 0.288 | 0.454 | 0.648 | 0.838 |
| 6.00 | 0.150 | 0.297 | 0.453 | 0.660 | 0.823 |
| 8.00 | 0.143 | 0.304 | 0.469 | 0.660 | 0.802 |
| 10.00 | 0.148 | 0.291 | 0.452 | 0.660 | 0.815 |
| 12.00 | 0.140 | 0.295 | 0.445 | 0.633 | 0.861 |
| 14.00 | 0.153 | 0.259 | 0.430 | 0.609 | 0.843 |
| 16.00 | 0.142 | 0.296 | 0.456 | 0.636 | 0.864 |

The mean squared displacement of Ag, in Å²:

| Time (ps) | 300 K | 550 K | 775 K | 1000 K | 1250 K |
| --- | --- | --- | --- | --- | --- |
| 0.05 | 0.016 | 0.029 | 0.040 | 0.052 | 0.067 |
| 0.10 | 0.052 | 0.097 | 0.135 | 0.173 | 0.226 |
| 0.15 | 0.090 | 0.170 | 0.240 | 0.310 | 0.410 |
| 0.25 | 0.129 | 0.253 | 0.372 | 0.490 | 0.675 |
| 0.45 | 0.085 | 0.180 | 0.306 | 0.426 | 0.648 |
| 0.75 | 0.100 | 0.210 | 0.313 | 0.429 | 0.580 |
| 1.35 | 0.082 | 0.181 | 0.288 | 0.401 | 0.579 |
| 2.30 | 0.089 | 0.188 | 0.307 | 0.396 | 0.541 |
| 4.00 | 0.084 | 0.174 | 0.280 | 0.364 | 0.550 |
| 6.00 | 0.092 | 0.176 | 0.289 | 0.365 | 0.554 |
| 8.00 | 0.087 | 0.163 | 0.282 | 0.367 | 0.542 |
| 10.00 | 0.084 | 0.177 | 0.286 | 0.379 | 0.578 |
| 12.00 | 0.081 | 0.170 | 0.298 | 0.366 | 0.575 |
| 14.00 | 0.088 | 0.179 | 0.261 | 0.367 | 0.572 |
| 16.00 | 0.093 | 0.173 | 0.259 | 0.360 | 0.566 |

The mean squared displacement of Au, in Å²:

| Time (ps) | 300 K | 550 K | 775 K | 1000 K | 1250 K |
| --- | --- | --- | --- | --- | --- |
| 0.05 | 0.009 | 0.016 | 0.024 | 0.030 | 0.037 |
| 0.10 | 0.030 | 0.055 | 0.081 | 0.102 | 0.127 |
| 0.15 | 0.055 | 0.101 | 0.147 | 0.187 | 0.235 |
| 0.25 | 0.088 | 0.163 | 0.239 | 0.310 | 0.398 |
| 0.45 | 0.082 | 0.157 | 0.240 | 0.326 | 0.434 |
| 0.75 | 0.063 | 0.125 | 0.201 | 0.272 | 0.348 |
| 1.35 | 0.062 | 0.122 | 0.192 | 0.263 | 0.355 |
| 2.30 | 0.068 | 0.132 | 0.208 | 0.273 | 0.349 |
| 4.00 | 0.067 | 0.130 | 0.198 | 0.250 | 0.340 |
| 6.00 | 0.069 | 0.131 | 0.192 | 0.264 | 0.334 |
| 8.00 | 0.067 | 0.129 | 0.189 | 0.250 | 0.348 |
| 10.00 | 0.065 | 0.122 | 0.195 | 0.256 | 0.343 |
| 12.00 | 0.066 | 0.127 | 0.194 | 0.258 | 0.349 |
| 14.00 | 0.065 | 0.123 | 0.197 | 0.266 | 0.332 |
| 16.00 | 0.069 | 0.133 | 0.193 | 0.268 | 0.369 |

The mean squared displacement of Pb, in Å²:

| Time (ps) | 300 K | 550 K | 775 K | 1000 K | 1250 K |
| --- | --- | --- | --- | --- | --- |
| 0.05 | 0.008 | 0.015 | 0.022 | 0.029 | 0.035 |
| 0.10 | 0.027 | 0.050 | 0.072 | 0.094 | 0.115 |
| 0.15 | 0.047 | 0.088 | 0.127 | 0.168 | 0.206 |
| 0.25 | 0.075 | 0.142 | 0.206 | 0.280 | 0.351 |
| 0.45 | 0.079 | 0.159 | 0.233 | 0.334 | 0.431 |
| 0.75 | 0.063 | 0.131 | 0.201 | 0.281 | 0.360 |
| 1.35 | 0.056 | 0.109 | 0.171 | 0.250 | 0.342 |
| 2.30 | 0.058 | 0.117 | 0.191 | 0.260 | 0.329 |
| 4.00 | 0.058 | 0.124 | 0.178 | 0.254 | 0.338 |
| 6.00 | 0.059 | 0.124 | 0.177 | 0.245 | 0.344 |
| 8.00 | 0.059 | 0.122 | 0.183 | 0.258 | 0.321 |
| 10.00 | 0.057 | 0.120 | 0.180 | 0.261 | 0.346 |
| 12.00 | 0.058 | 0.124 | 0.188 | 0.250 | 0.342 |
| 14.00 | 0.062 | 0.114 | 0.185 | 0.252 | 0.354 |
| 16.00 | 0.062 | 0.123 | 0.188 | 0.265 | 0.350 |

U is the variance of an atom's position along one direction, for the atoms that kept to one site, with their mean position over each picosecond within 1 Å of it, and B = 8π²U is the thermal factor that diffraction would measure. Their errors are from the scatter among copies of one site, and from how far the run was off its temperature, and are doubled, since the copies don't move independently. The counts and the furthest move compare an atom's mean position in the last picosecond with that in the first, so they leave out vibration and fast turning. D is a sixth of the slope of the mean squared displacement, between a tenth and four tenths of the run. It is resolved if it's over three times its error, from resampling the atoms, and ten atoms went beyond 2 Å, or if it's over twice its error and five went beyond 6 Å. The element then diffuses if two went beyond 6 Å, and otherwise D is an upper limit. Short of that, it changes place if any atom went beyond 2 Å, and strays if over a quarter of its atoms didn't keep to one site. Otherwise it vibrates, off its site if half its atoms ended over 0.5 Å from any.

| T (K) | Element | Atoms | Kept one site | Median from a site (Å) | U (Å²) | B (Å²) | Over 2 Å | Over 6 Å | Furthest (Å) | D (cm²/s) | Verdict |
| --- | --- | --- | --- | --- | --- | --- | --- | --- | --- | --- | --- |
| 300 | O | 144 | 144 | 0.03 | 0.0099 ± 0.0001 | 0.78 ± 0.01 | 0 | 0 | 0.1 | not resolved | vibrates |
| 300 | K | 48 | 48 | 0.03 | 0.0253 ± 0.0008 | 1.99 ± 0.06 | 0 | 0 | 0.2 | not resolved | vibrates |
| 300 | Ag | 24 | 24 | 0.04 | 0.0146 ± 0.0004 | 1.16 ± 0.03 | 0 | 0 | 0.1 | not resolved | vibrates |
| 300 | Au | 24 | 24 | 0.03 | 0.0108 ± 0.0003 | 0.85 ± 0.02 | 0 | 0 | 0.1 | not resolved | vibrates |
| 300 | Pb | 72 | 72 | 0.03 | 0.0100 ± 0.0002 | 0.79 ± 0.01 | 0 | 0 | 0.1 | not resolved | vibrates |
| 550 | O | 144 | 144 | 0.06 | 0.0203 ± 0.0002 | 1.60 ± 0.01 | 0 | 0 | 0.2 | not resolved | vibrates |
| 550 | K | 48 | 48 | 0.09 | 0.0481 ± 0.0013 | 3.80 ± 0.10 | 0 | 0 | 0.4 | not resolved | vibrates |
| 550 | Ag | 24 | 24 | 0.08 | 0.0296 ± 0.0010 | 2.34 ± 0.08 | 0 | 0 | 0.2 | not resolved | vibrates |
| 550 | Au | 24 | 24 | 0.07 | 0.0208 ± 0.0007 | 1.64 ± 0.05 | 0 | 0 | 0.2 | not resolved | vibrates |
| 550 | Pb | 72 | 72 | 0.07 | 0.0202 ± 0.0004 | 1.59 ± 0.03 | 0 | 0 | 0.2 | not resolved | vibrates |
| 775 | O | 144 | 144 | 0.10 | 0.0318 ± 0.0012 | 2.51 ± 0.10 | 0 | 0 | 0.2 | not resolved | vibrates |
| 775 | K | 48 | 48 | 0.11 | 0.0745 ± 0.0032 | 5.88 ± 0.25 | 0 | 0 | 0.4 | not resolved | vibrates |
| 775 | Ag | 24 | 24 | 0.10 | 0.0464 ± 0.0022 | 3.66 ± 0.18 | 0 | 0 | 0.2 | not resolved | vibrates |
| 775 | Au | 24 | 24 | 0.09 | 0.0322 ± 0.0014 | 2.54 ± 0.11 | 0 | 0 | 0.2 | not resolved | vibrates |
| 775 | Pb | 72 | 72 | 0.10 | 0.0303 ± 0.0013 | 2.39 ± 0.10 | 0 | 0 | 0.2 | not resolved | vibrates |
| 1000 | O | 144 | 144 | 0.10 | 0.0446 ± 0.0006 | 3.52 ± 0.04 | 0 | 0 | 0.3 | not resolved | vibrates |
| 1000 | K | 48 | 47 | 0.13 | 0.1053 ± 0.0029 | 8.31 ± 0.23 | 0 | 0 | 0.8 | not resolved | vibrates |
| 1000 | Ag | 24 | 24 | 0.11 | 0.0641 ± 0.0023 | 5.06 ± 0.18 | 0 | 0 | 0.4 | not resolved | vibrates |
| 1000 | Au | 24 | 24 | 0.09 | 0.0436 ± 0.0011 | 3.45 ± 0.09 | 0 | 0 | 0.2 | not resolved | vibrates |
| 1000 | Pb | 72 | 72 | 0.11 | 0.0430 ± 0.0009 | 3.40 ± 0.07 | 0 | 0 | 0.3 | not resolved | vibrates |
| 1250 | O | 144 | 143 | 0.11 | 0.0601 ± 0.0015 | 4.74 ± 0.11 | 0 | 0 | 0.4 | not resolved | vibrates |
| 1250 | K | 48 | 43 | 0.20 | 0.1364 ± 0.0045 | 10.77 ± 0.35 | 0 | 0 | 1.1 | not resolved | vibrates |
| 1250 | Ag | 24 | 24 | 0.12 | 0.0927 ± 0.0032 | 7.32 ± 0.26 | 0 | 0 | 0.4 | not resolved | vibrates |
| 1250 | Au | 24 | 24 | 0.09 | 0.0575 ± 0.0022 | 4.54 ± 0.17 | 0 | 0 | 0.3 | not resolved | vibrates |
| 1250 | Pb | 72 | 72 | 0.10 | 0.0563 ± 0.0016 | 4.45 ± 0.12 | 0 | 0 | 0.4 | not resolved | vibrates |

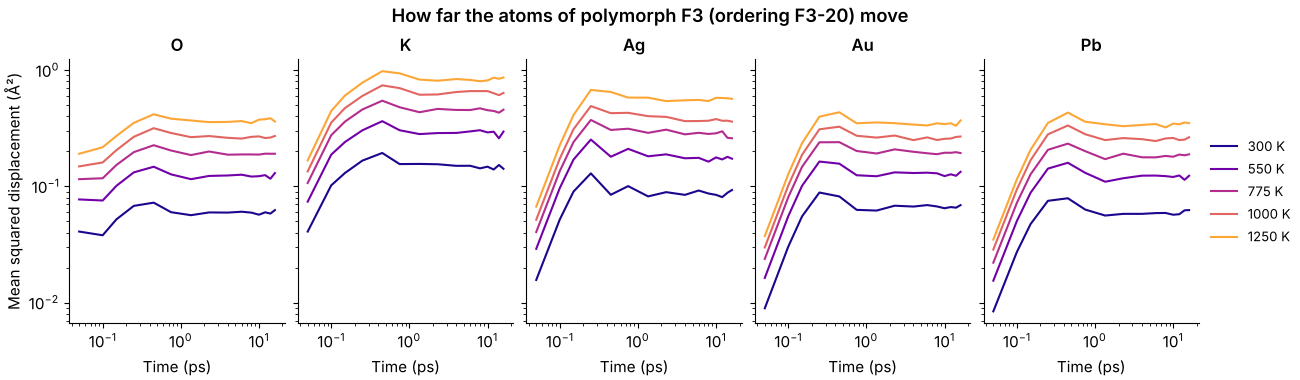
Each element's mean squared displacement against time in polymorph F3 (ordering F3-20), with no defects put in. A level line is bounded motion, such as vibration or a group's turning, and one that keeps rising is hopping, diffusion or the sliding of layers or chains.

#### Radial distributions

g(r) is the density of one element's atoms at a distance r from another's, over their mean density. It was gathered in the mean cell in steps of 0.05 Å, and is printed in steps of 0.1 Å from the first that isn't empty.

At 300 K:

| r (Å) | O–O | O–K | O–Ag | O–Au | O–Pb | K–K | K–Ag | K–Au | K–Pb | Ag–Ag | Ag–Au | Ag–Pb | Au–Au | Au–Pb | Pb–Pb |
| --- | --- | --- | --- | --- | --- | --- | --- | --- | --- | --- | --- | --- | --- | --- | --- |
| 1.85 | 0 | 0 | 0 | 0.04 | 0 | 0 | 0 | 0 | 0 | 0 | 0 | 0 | 0 | 0 | 0 |
| 1.95 | 0 | 0 | 1.00 | 6.51 | 0.01 | 0 | 0 | 0 | 0 | 0 | 0 | 0 | 0 | 0 | 0 |
| 2.05 | 0 | 0 | 9.00 | 8.77 | 1.38 | 0 | 0 | 0 | 0 | 0 | 0 | 0 | 0 | 0 | 0 |
| 2.15 | 0 | 0 | 4.41 | 0.31 | 7.47 | 0 | 0 | 0 | 0 | 0 | 0 | 0 | 0 | 0 | 0 |
| 2.25 | 0 | 0 | 0.22 | 0 | 8.85 | 0 | 0 | 0 | 0 | 0 | 0 | 0 | 0 | 0 | 0 |
| 2.35 | 0 | 0.03 | 0 | 0 | 4.97 | 0 | 0 | 0 | 0 | 0 | 0 | 0 | 0 | 0 | 0 |
| 2.45 | 0 | 0.42 | 0 | 0 | 2.34 | 0 | 0 | 0 | 0 | 0 | 0 | 0 | 0 | 0 | 0 |
| 2.55 | 0 | 2.87 | 0 | 0 | 1.38 | 0 | 0 | 0 | 0 | 0 | 0 | 0 | 0 | 0 | 0 |
| 2.65 | 0.13 | 6.08 | 0 | 0 | 0.85 | 0 | 0 | 0 | 0 | 0 | 0 | 0 | 0 | 0 | 0 |
| 2.75 | 0.97 | 6.55 | 0 | 0 | 0.46 | 0.55 | 0 | 0 | 0 | 0 | 0.02 | 0 | 0 | 0 | 0 |
| 2.85 | 2.47 | 4.64 | 0 | 0 | 0.18 | 2.94 | 0 | 0 | 0 | 0.04 | 0.25 | 0 | 0 | 0 | 0 |
| 2.95 | 2.86 | 2.39 | 0.01 | 0 | 0.07 | 7.21 | 0.02 | 0 | 0 | 0.22 | 1.01 | 0.02 | 0.07 | 0.02 | 0 |
| 3.05 | 2.07 | 1.11 | 0.11 | 0 | 0.02 | 6.43 | 0.09 | 0.19 | 0.02 | 0.68 | 2.30 | 0.10 | 0.37 | 0.26 | 0 |
| 3.15 | 2.18 | 0.43 | 0.36 | 0.06 | 0 | 3.20 | 0.51 | 0.58 | 0.62 | 1.17 | 5.14 | 0.59 | 1.04 | 0.97 | 0 |
| 3.25 | 2.90 | 0.17 | 0.91 | 0.43 | 0 | 0.58 | 1.69 | 1.59 | 2.12 | 1.61 | 6.03 | 1.91 | 2.21 | 2.31 | 0.47 |
| 3.35 | 2.49 | 0.05 | 1.78 | 1.37 | 0 | 0.07 | 3.08 | 2.91 | 2.21 | 1.86 | 5.40 | 4.16 | 2.34 | 4.27 | 2.94 |
| 3.45 | 1.39 | 0.02 | 2.39 | 2.79 | 0.03 | 0 | 3.57 | 3.97 | 1.10 | 1.52 | 3.50 | 7.01 | 1.46 | 7.12 | 5.97 |
| 3.55 | 0.55 | 0.01 | 2.45 | 2.82 | 0.16 | 0 | 3.18 | 3.29 | 1.17 | 0.85 | 2.02 | 5.70 | 0.91 | 5.12 | 5.59 |
| 3.65 | 0.17 | 0 | 1.50 | 1.80 | 0.48 | 0 | 1.98 | 1.89 | 1.94 | 0.28 | 0.55 | 3.32 | 0.12 | 1.83 | 2.01 |
| 3.75 | 0.03 | 0 | 0.66 | 0.73 | 0.87 | 0 | 1.04 | 0.81 | 2.48 | 0.20 | 0.12 | 2.57 | 0.02 | 1.48 | 0.31 |
| 3.85 | 0.02 | 0 | 0.28 | 0.17 | 1.11 | 0 | 0.38 | 0.39 | 2.29 | 0.06 | 0.01 | 2.08 | 0 | 1.99 | 0.17 |
| 3.95 | 0.25 | 0.01 | 0.20 | 0.12 | 1.62 | 0 | 0.28 | 0.44 | 1.98 | 0.02 | 0 | 1.45 | 0 | 1.90 | 0.43 |
| 4.05 | 0.59 | 0.05 | 0.39 | 0.35 | 2.07 | 0 | 0.55 | 0.87 | 2.00 | 0 | 0 | 0.61 | 0 | 1.36 | 0.86 |
| 4.15 | 0.58 | 0.25 | 0.62 | 0.67 | 1.69 | 0 | 0.98 | 1.45 | 1.72 | 0 | 0 | 0.26 | 0 | 0.63 | 1.14 |
| 4.25 | 1.00 | 0.46 | 0.85 | 0.93 | 0.80 | 0 | 1.54 | 1.92 | 1.63 | 0 | 0 | 0.06 | 0 | 0.32 | 1.06 |
| 4.35 | 1.26 | 0.52 | 0.69 | 0.85 | 0.27 | 0 | 2.07 | 2.04 | 2.15 | 0 | 0 | 0.01 | 0 | 0.08 | 0.63 |
| 4.45 | 1.15 | 0.33 | 0.80 | 0.82 | 0.08 | 0 | 2.27 | 2.26 | 2.10 | 0 | 0 | 0 | 0 | 0.01 | 0.36 |
| 4.55 | 1.11 | 0.28 | 1.40 | 1.57 | 0.02 | 0 | 2.24 | 2.25 | 1.52 | 0 | 0 | 0 | 0 | 0 | 0.10 |
| 4.65 | 1.26 | 0.57 | 2.17 | 2.26 | 0.01 | 0 | 2.12 | 1.95 | 1.21 | 0 | 0 | 0 | 0 | 0 | 0.02 |
| 4.75 | 1.50 | 1.39 | 1.79 | 1.58 | 0.02 | 0 | 1.86 | 1.73 | 1.22 | 0 | 0 | 0 | 0 | 0 | 0 |
| 4.85 | 1.55 | 2.50 | 1.09 | 0.83 | 0.11 | 0 | 1.60 | 1.45 | 1.42 | 0 | 0 | 0.01 | 0 | 0 | 0 |
| 4.95 | 1.22 | 3.24 | 1.16 | 1.10 | 0.34 | 0 | 1.12 | 0.88 | 1.46 | 0 | 0 | 0.04 | 0 | 0 | 0 |
| 5.05 | 0.67 | 3.12 | 1.35 | 1.44 | 0.83 | 0 | 0.74 | 0.67 | 1.74 | 0 | 0 | 0.07 | 0 | 0.05 | 0 |
| 5.15 | 0.30 | 2.31 | 1.60 | 1.59 | 1.59 | 0 | 0.44 | 0.34 | 1.90 | 0 | 0 | 0.21 | 0 | 0.15 | 0 |
| 5.25 | 0.26 | 1.53 | 1.74 | 1.51 | 2.17 | 0 | 0.20 | 0.13 | 1.71 | 0 | 0 | 0.43 | 0 | 0.40 | 0 |
| 5.35 | 0.36 | 1.22 | 1.93 | 1.74 | 2.04 | 0 | 0.10 | 0.06 | 1.30 | 0 | 0 | 0.75 | 0 | 0.81 | 0 |
| 5.45 | 0.61 | 1.29 | 1.69 | 1.90 | 1.64 | 0 | 0.15 | 0.07 | 0.79 | 0.05 | 0 | 1.00 | 0.01 | 1.02 | 0 |
| 5.55 | 0.88 | 1.08 | 1.14 | 1.40 | 1.29 | 0.01 | 0.38 | 0.27 | 0.39 | 0.09 | 0 | 1.37 | 0.11 | 1.22 | 0.03 |
| 5.65 | 0.94 | 0.83 | 0.82 | 0.87 | 1.03 | 0.09 | 0.89 | 0.71 | 0.17 | 0.36 | 0 | 1.82 | 0.40 | 1.74 | 0.20 |
| 5.75 | 0.76 | 0.75 | 0.75 | 0.75 | 0.83 | 0.41 | 1.44 | 1.33 | 0.14 | 1.06 | 0.02 | 2.32 | 0.98 | 2.48 | 0.77 |
| 5.85 | 0.71 | 0.75 | 0.67 | 0.74 | 0.71 | 1.02 | 1.82 | 1.81 | 0.16 | 2.14 | 0.12 | 2.06 | 2.11 | 2.55 | 1.86 |
| 5.95 | 0.87 | 0.69 | 0.66 | 0.65 | 0.84 | 1.55 | 1.74 | 1.58 | 0.24 | 2.91 | 1.08 | 1.84 | 3.23 | 2.16 | 2.40 |

At 550 K:

| r (Å) | O–O | O–K | O–Ag | O–Au | O–Pb | K–K | K–Ag | K–Au | K–Pb | Ag–Ag | Ag–Au | Ag–Pb | Au–Au | Au–Pb | Pb–Pb |
| --- | --- | --- | --- | --- | --- | --- | --- | --- | --- | --- | --- | --- | --- | --- | --- |
| 1.85 | 0 | 0 | 0.02 | 0.30 | 0 | 0 | 0 | 0 | 0 | 0 | 0 | 0 | 0 | 0 | 0 |
| 1.95 | 0 | 0 | 1.57 | 6.42 | 0.09 | 0 | 0 | 0 | 0 | 0 | 0 | 0 | 0 | 0 | 0 |
| 2.05 | 0 | 0 | 7.06 | 7.97 | 2.17 | 0 | 0 | 0 | 0 | 0 | 0 | 0 | 0 | 0 | 0 |
| 2.15 | 0 | 0 | 4.98 | 1.05 | 7.00 | 0 | 0 | 0 | 0 | 0 | 0 | 0 | 0 | 0 | 0 |
| 2.25 | 0 | 0.02 | 0.94 | 0.04 | 7.95 | 0 | 0 | 0 | 0 | 0 | 0 | 0 | 0 | 0 | 0 |
| 2.35 | 0 | 0.20 | 0.09 | 0 | 4.99 | 0 | 0 | 0 | 0 | 0 | 0 | 0 | 0 | 0 | 0 |
| 2.45 | 0 | 1.07 | 0.01 | 0 | 2.62 | 0 | 0 | 0 | 0 | 0 | 0 | 0 | 0 | 0 | 0 |
| 2.55 | 0.03 | 3.14 | 0 | 0 | 1.40 | 0 | 0 | 0 | 0 | 0 | 0 | 0 | 0 | 0 | 0 |
| 2.65 | 0.30 | 4.86 | 0.01 | 0 | 0.82 | 0.08 | 0 | 0 | 0 | 0 | 0 | 0 | 0 | 0 | 0 |
| 2.75 | 1.06 | 5.29 | 0.01 | 0 | 0.54 | 0.97 | 0 | 0 | 0 | 0 | 0.13 | 0.01 | 0 | 0.01 | 0 |
| 2.85 | 2.14 | 3.99 | 0.04 | 0 | 0.29 | 2.98 | 0.01 | 0.01 | 0 | 0.23 | 0.76 | 0.03 | 0 | 0.03 | 0 |
| 2.95 | 2.58 | 2.70 | 0.13 | 0.02 | 0.17 | 5.11 | 0.09 | 0.14 | 0.01 | 0.40 | 1.74 | 0.13 | 0.22 | 0.15 | 0 |
| 3.05 | 2.33 | 1.61 | 0.33 | 0.08 | 0.07 | 5.46 | 0.38 | 0.41 | 0.12 | 0.72 | 2.88 | 0.40 | 0.52 | 0.55 | 0 |
| 3.15 | 2.43 | 0.90 | 0.65 | 0.25 | 0.03 | 3.57 | 1.03 | 1.08 | 0.62 | 1.19 | 4.11 | 1.06 | 1.00 | 1.25 | 0.08 |
| 3.25 | 2.50 | 0.48 | 1.12 | 0.73 | 0.02 | 1.65 | 1.90 | 1.81 | 1.51 | 0.82 | 3.98 | 2.16 | 1.42 | 2.31 | 0.88 |
| 3.35 | 2.20 | 0.21 | 1.54 | 1.37 | 0.04 | 0.73 | 2.53 | 2.73 | 1.98 | 1.28 | 4.11 | 3.90 | 1.93 | 3.81 | 2.99 |
| 3.45 | 1.43 | 0.11 | 1.83 | 2.13 | 0.13 | 0.21 | 2.99 | 3.00 | 1.80 | 1.35 | 3.48 | 5.49 | 1.58 | 5.48 | 4.97 |
| 3.55 | 0.76 | 0.04 | 1.88 | 2.21 | 0.25 | 0.06 | 2.49 | 2.59 | 1.49 | 0.94 | 2.53 | 5.04 | 1.04 | 5.24 | 4.84 |
| 3.65 | 0.35 | 0.03 | 1.44 | 1.86 | 0.46 | 0.01 | 1.86 | 1.99 | 1.71 | 0.75 | 1.45 | 3.71 | 0.36 | 2.96 | 2.68 |
| 3.75 | 0.14 | 0.02 | 0.98 | 1.06 | 0.77 | 0 | 1.30 | 1.32 | 2.05 | 0.41 | 0.65 | 2.69 | 0.30 | 1.87 | 0.93 |
| 3.85 | 0.10 | 0.02 | 0.53 | 0.47 | 1.12 | 0 | 1.05 | 0.98 | 2.12 | 0.15 | 0.28 | 2.08 | 0.07 | 1.60 | 0.44 |
| 3.95 | 0.31 | 0.03 | 0.39 | 0.27 | 1.47 | 0 | 0.95 | 1.04 | 2.10 | 0.12 | 0.15 | 1.42 | 0.04 | 1.46 | 0.55 |
| 4.05 | 0.55 | 0.10 | 0.42 | 0.33 | 1.72 | 0 | 0.93 | 1.07 | 2.02 | 0.02 | 0.07 | 0.97 | 0 | 1.21 | 0.65 |
| 4.15 | 0.67 | 0.22 | 0.51 | 0.53 | 1.49 | 0 | 1.10 | 1.45 | 1.98 | 0.04 | 0 | 0.55 | 0 | 0.92 | 0.81 |
| 4.25 | 0.93 | 0.34 | 0.57 | 0.69 | 0.98 | 0 | 1.52 | 1.66 | 1.92 | 0.02 | 0.02 | 0.27 | 0 | 0.56 | 0.83 |
| 4.35 | 1.05 | 0.43 | 0.71 | 0.88 | 0.52 | 0 | 1.77 | 1.64 | 1.79 | 0 | 0 | 0.09 | 0 | 0.28 | 0.60 |
| 4.45 | 1.18 | 0.50 | 0.92 | 1.12 | 0.20 | 0 | 1.80 | 1.85 | 1.69 | 0 | 0 | 0.03 | 0 | 0.08 | 0.45 |
| 4.55 | 1.20 | 0.57 | 1.42 | 1.54 | 0.08 | 0 | 1.86 | 2.00 | 1.54 | 0 | 0 | 0.01 | 0 | 0.05 | 0.27 |
| 4.65 | 1.27 | 0.84 | 1.91 | 1.91 | 0.04 | 0 | 1.82 | 1.85 | 1.37 | 0 | 0 | 0.01 | 0 | 0.01 | 0.13 |
| 4.75 | 1.33 | 1.48 | 1.78 | 1.70 | 0.07 | 0 | 1.55 | 1.62 | 1.37 | 0 | 0 | 0.02 | 0 | 0 | 0.07 |
| 4.85 | 1.26 | 2.10 | 1.47 | 1.21 | 0.18 | 0 | 1.34 | 1.23 | 1.48 | 0 | 0 | 0.02 | 0 | 0.02 | 0.03 |
| 4.95 | 1.11 | 2.60 | 1.22 | 1.16 | 0.43 | 0 | 1.25 | 1.01 | 1.51 | 0 | 0 | 0.09 | 0 | 0.05 | 0.01 |
| 5.05 | 0.80 | 2.59 | 1.27 | 1.15 | 0.82 | 0 | 0.83 | 0.72 | 1.71 | 0 | 0 | 0.17 | 0 | 0.10 | 0 |
| 5.15 | 0.55 | 2.27 | 1.44 | 1.35 | 1.36 | 0 | 0.63 | 0.56 | 1.67 | 0 | 0 | 0.25 | 0 | 0.25 | 0 |
| 5.25 | 0.41 | 1.82 | 1.75 | 1.56 | 1.79 | 0 | 0.47 | 0.40 | 1.48 | 0.01 | 0 | 0.44 | 0.03 | 0.38 | 0 |
| 5.35 | 0.44 | 1.45 | 1.76 | 1.79 | 1.80 | 0.01 | 0.33 | 0.22 | 1.28 | 0.03 | 0.01 | 0.67 | 0.03 | 0.66 | 0 |
| 5.45 | 0.58 | 1.30 | 1.65 | 1.77 | 1.60 | 0.02 | 0.41 | 0.19 | 0.95 | 0.14 | 0 | 0.96 | 0.19 | 0.92 | 0.03 |
| 5.55 | 0.76 | 1.14 | 1.27 | 1.50 | 1.39 | 0.06 | 0.60 | 0.39 | 0.63 | 0.41 | 0.02 | 1.30 | 0.32 | 1.22 | 0.17 |
| 5.65 | 0.86 | 1.01 | 0.99 | 1.03 | 1.14 | 0.16 | 0.78 | 0.70 | 0.39 | 0.59 | 0.05 | 1.68 | 0.63 | 1.74 | 0.41 |
| 5.75 | 0.80 | 0.95 | 0.78 | 0.79 | 0.96 | 0.48 | 1.21 | 1.13 | 0.27 | 1.11 | 0.26 | 1.90 | 0.97 | 2.24 | 0.87 |
| 5.85 | 0.78 | 0.85 | 0.67 | 0.65 | 0.90 | 0.84 | 1.55 | 1.44 | 0.27 | 1.72 | 0.52 | 1.97 | 1.84 | 2.25 | 1.39 |
| 5.95 | 0.85 | 0.74 | 0.60 | 0.65 | 0.97 | 1.16 | 1.55 | 1.53 | 0.32 | 2.23 | 1.34 | 1.89 | 2.51 | 2.19 | 1.82 |

At 775 K:

| r (Å) | O–O | O–K | O–Ag | O–Au | O–Pb | K–K | K–Ag | K–Au | K–Pb | Ag–Ag | Ag–Au | Ag–Pb | Au–Au | Au–Pb | Pb–Pb |
| --- | --- | --- | --- | --- | --- | --- | --- | --- | --- | --- | --- | --- | --- | --- | --- |
| 1.85 | 0 | 0 | 0.02 | 0.50 | 0.01 | 0 | 0 | 0 | 0 | 0 | 0 | 0 | 0 | 0 | 0 |
| 1.95 | 0 | 0 | 2.06 | 6.30 | 0.21 | 0 | 0 | 0 | 0 | 0 | 0 | 0 | 0 | 0 | 0 |
| 2.05 | 0 | 0 | 5.75 | 7.27 | 2.57 | 0 | 0 | 0 | 0 | 0 | 0 | 0 | 0 | 0 | 0 |
| 2.15 | 0 | 0.01 | 4.92 | 1.75 | 6.69 | 0 | 0 | 0 | 0 | 0 | 0 | 0 | 0 | 0 | 0 |
| 2.25 | 0 | 0.03 | 1.53 | 0.09 | 7.34 | 0 | 0 | 0 | 0 | 0 | 0 | 0 | 0 | 0 | 0 |
| 2.35 | 0 | 0.40 | 0.34 | 0.01 | 5.07 | 0 | 0 | 0 | 0 | 0 | 0 | 0 | 0 | 0 | 0 |
| 2.45 | 0.01 | 1.46 | 0.06 | 0 | 2.66 | 0.01 | 0 | 0 | 0 | 0 | 0 | 0 | 0 | 0 | 0 |
| 2.55 | 0.10 | 3.24 | 0.03 | 0 | 1.48 | 0.05 | 0 | 0 | 0 | 0 | 0.05 | 0 | 0 | 0 | 0 |
| 2.65 | 0.38 | 4.25 | 0.03 | 0 | 0.91 | 0.32 | 0 | 0 | 0 | 0.09 | 0.23 | 0.01 | 0 | 0 | 0 |
| 2.75 | 1.10 | 4.21 | 0.08 | 0.01 | 0.56 | 1.19 | 0.03 | 0.01 | 0 | 0.09 | 0.68 | 0.04 | 0.04 | 0.01 | 0 |
| 2.85 | 1.94 | 3.76 | 0.15 | 0.02 | 0.35 | 2.33 | 0.09 | 0.05 | 0.01 | 0.32 | 1.49 | 0.07 | 0.12 | 0.09 | 0 |
| 2.95 | 2.33 | 2.58 | 0.26 | 0.07 | 0.23 | 4.11 | 0.37 | 0.22 | 0.02 | 0.74 | 2.16 | 0.27 | 0.30 | 0.35 | 0 |
| 3.05 | 2.48 | 1.83 | 0.52 | 0.18 | 0.13 | 4.22 | 0.67 | 0.67 | 0.16 | 0.62 | 2.63 | 0.50 | 0.76 | 0.71 | 0.02 |
| 3.15 | 2.43 | 1.16 | 0.71 | 0.34 | 0.08 | 3.71 | 1.26 | 1.47 | 0.63 | 0.95 | 3.26 | 1.39 | 0.88 | 1.25 | 0.24 |
| 3.25 | 2.32 | 0.70 | 0.93 | 0.78 | 0.05 | 2.47 | 1.86 | 1.88 | 1.25 | 1.01 | 3.25 | 2.22 | 1.16 | 2.07 | 1.00 |
| 3.35 | 1.98 | 0.40 | 1.45 | 1.33 | 0.10 | 1.38 | 2.14 | 2.69 | 1.89 | 0.96 | 3.08 | 3.46 | 1.56 | 3.60 | 2.88 |
| 3.45 | 1.46 | 0.25 | 1.58 | 1.94 | 0.16 | 0.58 | 2.46 | 2.29 | 1.80 | 0.90 | 2.87 | 4.70 | 1.28 | 4.90 | 4.28 |
| 3.55 | 0.92 | 0.13 | 1.61 | 1.89 | 0.31 | 0.19 | 2.20 | 2.17 | 1.73 | 0.59 | 2.35 | 4.77 | 1.06 | 4.65 | 4.43 |
| 3.65 | 0.49 | 0.08 | 1.32 | 1.53 | 0.47 | 0.07 | 1.71 | 1.79 | 1.85 | 0.71 | 1.60 | 3.79 | 0.68 | 3.59 | 2.90 |
| 3.75 | 0.26 | 0.05 | 1.11 | 1.20 | 0.74 | 0 | 1.69 | 1.45 | 1.89 | 0.49 | 1.40 | 2.85 | 0.44 | 2.16 | 1.46 |
| 3.85 | 0.20 | 0.05 | 0.75 | 0.72 | 1.05 | 0.01 | 1.30 | 1.46 | 2.01 | 0.33 | 0.72 | 2.23 | 0.15 | 1.59 | 0.79 |
| 3.95 | 0.38 | 0.06 | 0.55 | 0.50 | 1.29 | 0 | 1.07 | 1.26 | 2.14 | 0.33 | 0.43 | 1.32 | 0.10 | 1.45 | 0.56 |
| 4.05 | 0.59 | 0.12 | 0.46 | 0.46 | 1.50 | 0 | 1.20 | 1.48 | 1.96 | 0.12 | 0.15 | 1.12 | 0 | 1.16 | 0.60 |
| 4.15 | 0.72 | 0.21 | 0.46 | 0.49 | 1.40 | 0 | 1.17 | 1.32 | 1.87 | 0.11 | 0.14 | 0.69 | 0 | 0.97 | 0.67 |
| 4.25 | 0.86 | 0.35 | 0.55 | 0.63 | 1.09 | 0 | 1.61 | 1.72 | 1.83 | 0.04 | 0.03 | 0.37 | 0 | 0.69 | 0.66 |
| 4.35 | 1.04 | 0.47 | 0.70 | 0.81 | 0.62 | 0 | 1.53 | 1.68 | 1.84 | 0.03 | 0.02 | 0.17 | 0 | 0.37 | 0.64 |
| 4.45 | 1.13 | 0.56 | 0.95 | 1.05 | 0.33 | 0 | 1.65 | 1.76 | 1.65 | 0.03 | 0.01 | 0.12 | 0 | 0.19 | 0.47 |
| 4.55 | 1.12 | 0.76 | 1.38 | 1.56 | 0.19 | 0 | 1.73 | 1.46 | 1.52 | 0 | 0 | 0.07 | 0 | 0.09 | 0.30 |
| 4.65 | 1.21 | 1.02 | 1.70 | 1.73 | 0.10 | 0 | 1.62 | 1.51 | 1.55 | 0 | 0 | 0.04 | 0 | 0.07 | 0.22 |
| 4.75 | 1.22 | 1.40 | 1.65 | 1.58 | 0.13 | 0 | 1.44 | 1.54 | 1.45 | 0 | 0 | 0.03 | 0 | 0.03 | 0.12 |
| 4.85 | 1.20 | 1.84 | 1.62 | 1.43 | 0.24 | 0 | 1.29 | 1.27 | 1.58 | 0 | 0 | 0.06 | 0 | 0.05 | 0.07 |
| 4.95 | 1.05 | 2.17 | 1.33 | 1.25 | 0.46 | 0 | 1.07 | 0.90 | 1.65 | 0 | 0 | 0.12 | 0 | 0.08 | 0.02 |
| 5.05 | 0.86 | 2.21 | 1.27 | 1.17 | 0.79 | 0 | 0.92 | 0.85 | 1.60 | 0 | 0 | 0.21 | 0.01 | 0.13 | 0.01 |
| 5.15 | 0.66 | 2.15 | 1.40 | 1.34 | 1.20 | 0 | 0.67 | 0.61 | 1.46 | 0.01 | 0 | 0.30 | 0 | 0.25 | 0 |
| 5.25 | 0.56 | 1.88 | 1.62 | 1.48 | 1.56 | 0 | 0.65 | 0.49 | 1.34 | 0.08 | 0 | 0.45 | 0.02 | 0.38 | 0.01 |
| 5.35 | 0.52 | 1.64 | 1.66 | 1.67 | 1.67 | 0.02 | 0.58 | 0.46 | 1.22 | 0.07 | 0 | 0.70 | 0.05 | 0.62 | 0.02 |
| 5.45 | 0.55 | 1.40 | 1.62 | 1.68 | 1.58 | 0.05 | 0.58 | 0.43 | 0.98 | 0.26 | 0.02 | 0.96 | 0.22 | 0.90 | 0.10 |
| 5.55 | 0.70 | 1.27 | 1.35 | 1.48 | 1.40 | 0.14 | 0.71 | 0.53 | 0.72 | 0.49 | 0.04 | 1.27 | 0.35 | 1.21 | 0.18 |
| 5.65 | 0.76 | 1.09 | 1.07 | 1.16 | 1.21 | 0.28 | 0.84 | 0.69 | 0.58 | 0.66 | 0.13 | 1.41 | 0.64 | 1.53 | 0.47 |
| 5.75 | 0.80 | 1.02 | 0.84 | 0.92 | 1.06 | 0.47 | 0.97 | 0.96 | 0.45 | 0.98 | 0.40 | 1.75 | 0.96 | 1.87 | 0.79 |
| 5.85 | 0.80 | 0.88 | 0.75 | 0.75 | 0.98 | 0.63 | 1.35 | 1.27 | 0.37 | 1.66 | 0.83 | 1.80 | 1.72 | 2.16 | 1.18 |
| 5.95 | 0.80 | 0.81 | 0.68 | 0.66 | 0.98 | 0.93 | 1.33 | 1.32 | 0.39 | 1.92 | 1.58 | 1.86 | 2.05 | 2.31 | 1.54 |

At 1000 K:

| r (Å) | O–O | O–K | O–Ag | O–Au | O–Pb | K–K | K–Ag | K–Au | K–Pb | Ag–Ag | Ag–Au | Ag–Pb | Au–Au | Au–Pb | Pb–Pb |
| --- | --- | --- | --- | --- | --- | --- | --- | --- | --- | --- | --- | --- | --- | --- | --- |
| 1.75 | 0 | 0 | 0 | 0.01 | 0 | 0 | 0 | 0 | 0 | 0 | 0 | 0 | 0 | 0 | 0 |
| 1.85 | 0 | 0 | 0.13 | 0.83 | 0.01 | 0 | 0 | 0 | 0 | 0 | 0 | 0 | 0 | 0 | 0 |
| 1.95 | 0 | 0 | 2.03 | 6.05 | 0.40 | 0 | 0 | 0 | 0 | 0 | 0 | 0 | 0 | 0 | 0 |
| 2.05 | 0 | 0 | 5.06 | 6.81 | 2.91 | 0 | 0 | 0 | 0 | 0 | 0 | 0 | 0 | 0 | 0 |
| 2.15 | 0 | 0.01 | 4.56 | 2.10 | 6.47 | 0 | 0 | 0 | 0 | 0 | 0 | 0 | 0 | 0 | 0 |
| 2.25 | 0 | 0.11 | 2.11 | 0.30 | 7.04 | 0 | 0 | 0 | 0 | 0 | 0 | 0 | 0 | 0 | 0 |
| 2.35 | 0 | 0.59 | 0.60 | 0.03 | 4.88 | 0 | 0 | 0 | 0 | 0 | 0 | 0 | 0 | 0 | 0 |
| 2.45 | 0.02 | 1.67 | 0.20 | 0 | 2.74 | 0 | 0 | 0 | 0 | 0 | 0.03 | 0 | 0 | 0 | 0 |
| 2.55 | 0.12 | 2.88 | 0.07 | 0 | 1.54 | 0.07 | 0 | 0.01 | 0 | 0 | 0.15 | 0.01 | 0 | 0 | 0 |
| 2.65 | 0.46 | 3.78 | 0.10 | 0 | 0.97 | 0.28 | 0.01 | 0.01 | 0 | 0.10 | 0.28 | 0.01 | 0.05 | 0.01 | 0 |
| 2.75 | 1.05 | 3.88 | 0.12 | 0.02 | 0.60 | 1.16 | 0.07 | 0.04 | 0 | 0.22 | 0.78 | 0.04 | 0.13 | 0.04 | 0 |
| 2.85 | 1.86 | 3.36 | 0.27 | 0.03 | 0.42 | 2.29 | 0.19 | 0.09 | 0 | 0.32 | 1.58 | 0.16 | 0.12 | 0.19 | 0 |
| 2.95 | 2.32 | 2.55 | 0.26 | 0.10 | 0.27 | 3.25 | 0.43 | 0.40 | 0.03 | 0.34 | 1.82 | 0.36 | 0.41 | 0.33 | 0 |
| 3.05 | 2.43 | 1.93 | 0.53 | 0.22 | 0.18 | 3.81 | 1.00 | 0.79 | 0.21 | 0.57 | 3.33 | 0.66 | 0.53 | 0.74 | 0.05 |
| 3.15 | 2.38 | 1.32 | 0.80 | 0.46 | 0.14 | 3.57 | 1.29 | 1.34 | 0.64 | 0.80 | 2.40 | 1.26 | 0.89 | 1.23 | 0.32 |
| 3.25 | 2.26 | 0.90 | 1.02 | 0.79 | 0.11 | 2.65 | 1.79 | 1.90 | 1.18 | 0.69 | 2.98 | 2.43 | 1.03 | 2.18 | 1.21 |
| 3.35 | 1.89 | 0.54 | 1.14 | 1.22 | 0.13 | 1.67 | 2.01 | 2.17 | 1.75 | 0.97 | 2.82 | 3.18 | 1.35 | 3.29 | 2.72 |
| 3.45 | 1.47 | 0.38 | 1.39 | 1.65 | 0.19 | 0.84 | 2.09 | 2.35 | 1.80 | 0.61 | 2.53 | 4.37 | 1.16 | 4.18 | 4.13 |
| 3.55 | 0.96 | 0.23 | 1.37 | 1.69 | 0.31 | 0.50 | 1.98 | 2.24 | 1.85 | 1.00 | 2.69 | 4.31 | 0.97 | 4.34 | 4.14 |
| 3.65 | 0.62 | 0.15 | 1.28 | 1.59 | 0.48 | 0.30 | 1.89 | 1.93 | 1.88 | 0.59 | 1.76 | 3.66 | 0.92 | 3.73 | 2.83 |
| 3.75 | 0.37 | 0.12 | 1.06 | 1.23 | 0.67 | 0.06 | 1.58 | 1.69 | 1.79 | 0.63 | 1.26 | 2.89 | 0.54 | 2.63 | 1.64 |
| 3.85 | 0.31 | 0.09 | 0.83 | 0.86 | 0.96 | 0.02 | 1.56 | 1.53 | 1.86 | 0.56 | 0.90 | 2.27 | 0.29 | 1.88 | 0.91 |
| 3.95 | 0.45 | 0.11 | 0.71 | 0.57 | 1.23 | 0.02 | 1.21 | 1.37 | 1.97 | 0.38 | 0.60 | 1.63 | 0.15 | 1.50 | 0.69 |
| 4.05 | 0.59 | 0.16 | 0.57 | 0.50 | 1.35 | 0.01 | 1.37 | 1.47 | 1.86 | 0.18 | 0.35 | 1.08 | 0.02 | 1.12 | 0.59 |
| 4.15 | 0.69 | 0.26 | 0.54 | 0.54 | 1.31 | 0 | 1.45 | 1.52 | 1.92 | 0.11 | 0.24 | 0.84 | 0.02 | 0.94 | 0.59 |
| 4.25 | 0.86 | 0.33 | 0.57 | 0.60 | 1.08 | 0 | 1.38 | 1.51 | 1.79 | 0.07 | 0.08 | 0.50 | 0 | 0.72 | 0.60 |
| 4.35 | 0.94 | 0.47 | 0.73 | 0.80 | 0.78 | 0 | 1.50 | 1.72 | 1.78 | 0.05 | 0.03 | 0.35 | 0 | 0.46 | 0.58 |
| 4.45 | 1.04 | 0.61 | 0.98 | 1.13 | 0.46 | 0 | 1.49 | 1.55 | 1.69 | 0 | 0.03 | 0.20 | 0 | 0.31 | 0.50 |
| 4.55 | 1.10 | 0.77 | 1.26 | 1.38 | 0.27 | 0 | 1.63 | 1.48 | 1.60 | 0.03 | 0.01 | 0.11 | 0 | 0.12 | 0.35 |
| 4.65 | 1.19 | 1.07 | 1.50 | 1.63 | 0.17 | 0 | 1.35 | 1.32 | 1.58 | 0.02 | 0 | 0.09 | 0 | 0.12 | 0.26 |
| 4.75 | 1.13 | 1.35 | 1.62 | 1.63 | 0.19 | 0 | 1.31 | 1.20 | 1.61 | 0 | 0.01 | 0.08 | 0 | 0.08 | 0.19 |
| 4.85 | 1.10 | 1.67 | 1.58 | 1.48 | 0.27 | 0 | 1.16 | 1.21 | 1.55 | 0.01 | 0 | 0.09 | 0 | 0.04 | 0.10 |
| 4.95 | 1.01 | 1.94 | 1.38 | 1.23 | 0.47 | 0 | 1.08 | 0.99 | 1.61 | 0.03 | 0 | 0.12 | 0 | 0.11 | 0.06 |
| 5.05 | 0.88 | 2.07 | 1.38 | 1.19 | 0.76 | 0.02 | 0.96 | 0.84 | 1.56 | 0.01 | 0.01 | 0.19 | 0 | 0.15 | 0.03 |
| 5.15 | 0.73 | 2.05 | 1.48 | 1.37 | 1.09 | 0.02 | 0.75 | 0.74 | 1.51 | 0.04 | 0.01 | 0.31 | 0.01 | 0.24 | 0.03 |
| 5.25 | 0.64 | 1.84 | 1.57 | 1.38 | 1.37 | 0.02 | 0.82 | 0.58 | 1.31 | 0.06 | 0.01 | 0.42 | 0.06 | 0.35 | 0.03 |
| 5.35 | 0.60 | 1.74 | 1.58 | 1.55 | 1.52 | 0.05 | 0.68 | 0.54 | 1.17 | 0.14 | 0.01 | 0.60 | 0.08 | 0.46 | 0.07 |
| 5.45 | 0.63 | 1.48 | 1.49 | 1.58 | 1.54 | 0.09 | 0.68 | 0.61 | 1.01 | 0.20 | 0.03 | 0.90 | 0.20 | 0.82 | 0.11 |
| 5.55 | 0.68 | 1.30 | 1.34 | 1.49 | 1.39 | 0.14 | 0.81 | 0.51 | 0.85 | 0.43 | 0.06 | 1.16 | 0.30 | 1.13 | 0.27 |
| 5.65 | 0.75 | 1.20 | 1.11 | 1.31 | 1.27 | 0.25 | 0.84 | 0.71 | 0.67 | 0.84 | 0.16 | 1.35 | 0.58 | 1.53 | 0.45 |
| 5.75 | 0.78 | 1.08 | 0.92 | 0.98 | 1.12 | 0.45 | 1.03 | 0.90 | 0.56 | 0.87 | 0.43 | 1.59 | 1.29 | 1.82 | 0.67 |
| 5.85 | 0.78 | 0.94 | 0.79 | 0.82 | 1.06 | 0.64 | 1.15 | 1.15 | 0.49 | 1.31 | 0.89 | 1.79 | 1.52 | 2.12 | 1.04 |
| 5.95 | 0.82 | 0.85 | 0.75 | 0.71 | 1.01 | 0.91 | 1.17 | 1.20 | 0.50 | 1.84 | 1.27 | 1.72 | 1.86 | 2.12 | 1.31 |

At 1250 K:

| r (Å) | O–O | O–K | O–Ag | O–Au | O–Pb | K–K | K–Ag | K–Au | K–Pb | Ag–Ag | Ag–Au | Ag–Pb | Au–Au | Au–Pb | Pb–Pb |
| --- | --- | --- | --- | --- | --- | --- | --- | --- | --- | --- | --- | --- | --- | --- | --- |
| 1.75 | 0 | 0 | 0 | 0.02 | 0 | 0 | 0 | 0 | 0 | 0 | 0 | 0 | 0 | 0 | 0 |
| 1.85 | 0 | 0 | 0.22 | 1.09 | 0.02 | 0 | 0 | 0 | 0 | 0 | 0 | 0 | 0 | 0 | 0 |
| 1.95 | 0 | 0 | 1.90 | 5.64 | 0.61 | 0 | 0 | 0 | 0 | 0 | 0 | 0 | 0 | 0 | 0 |
| 2.05 | 0 | 0 | 4.53 | 6.34 | 3.22 | 0 | 0 | 0 | 0 | 0 | 0 | 0 | 0 | 0 | 0 |
| 2.15 | 0 | 0.01 | 4.12 | 2.54 | 6.24 | 0 | 0 | 0 | 0 | 0 | 0 | 0 | 0 | 0 | 0 |
| 2.25 | 0 | 0.22 | 2.45 | 0.56 | 6.48 | 0 | 0 | 0 | 0 | 0 | 0 | 0 | 0 | 0 | 0 |
| 2.35 | 0 | 0.84 | 1.07 | 0.10 | 4.61 | 0 | 0 | 0 | 0 | 0 | 0 | 0 | 0 | 0 | 0 |
| 2.45 | 0.03 | 1.74 | 0.38 | 0 | 2.81 | 0.03 | 0 | 0 | 0 | 0 | 0.08 | 0 | 0 | 0 | 0 |
| 2.55 | 0.16 | 2.91 | 0.17 | 0 | 1.72 | 0.18 | 0 | 0 | 0 | 0.10 | 0.28 | 0.01 | 0 | 0 | 0 |
| 2.65 | 0.52 | 3.34 | 0.21 | 0.01 | 1.04 | 0.38 | 0.05 | 0.05 | 0 | 0.28 | 0.64 | 0.03 | 0.09 | 0.01 | 0 |
| 2.75 | 1.07 | 3.37 | 0.18 | 0.02 | 0.69 | 1.19 | 0.08 | 0.01 | 0 | 0.18 | 1.23 | 0.14 | 0.13 | 0.07 | 0 |
| 2.85 | 1.71 | 3.11 | 0.32 | 0.07 | 0.45 | 2.13 | 0.30 | 0.27 | 0.02 | 0.62 | 1.84 | 0.20 | 0.29 | 0.26 | 0 |
| 2.95 | 2.21 | 2.55 | 0.44 | 0.16 | 0.32 | 2.56 | 0.65 | 0.64 | 0.07 | 0.31 | 2.09 | 0.61 | 0.61 | 0.52 | 0.01 |
| 3.05 | 2.40 | 1.87 | 0.66 | 0.27 | 0.24 | 2.99 | 0.84 | 1.08 | 0.27 | 0.93 | 2.51 | 0.92 | 0.57 | 0.81 | 0.10 |
| 3.15 | 2.31 | 1.36 | 0.74 | 0.45 | 0.19 | 3.24 | 1.47 | 1.26 | 0.67 | 0.81 | 2.63 | 1.40 | 0.88 | 1.34 | 0.42 |
| 3.25 | 2.09 | 0.92 | 0.97 | 0.85 | 0.14 | 2.59 | 1.68 | 1.85 | 1.17 | 0.73 | 2.35 | 2.06 | 1.23 | 1.92 | 1.35 |
| 3.35 | 1.86 | 0.72 | 1.10 | 1.15 | 0.18 | 1.93 | 1.95 | 1.99 | 1.67 | 0.66 | 2.58 | 2.98 | 0.84 | 3.02 | 2.72 |
| 3.45 | 1.40 | 0.47 | 1.19 | 1.38 | 0.21 | 1.19 | 2.01 | 2.06 | 1.84 | 0.76 | 2.16 | 3.82 | 0.81 | 3.66 | 3.49 |
| 3.55 | 1.07 | 0.36 | 1.20 | 1.57 | 0.33 | 0.93 | 1.98 | 2.12 | 1.79 | 0.48 | 2.02 | 3.72 | 0.88 | 3.99 | 3.80 |
| 3.65 | 0.72 | 0.27 | 1.13 | 1.41 | 0.48 | 0.38 | 1.73 | 1.97 | 1.86 | 0.35 | 1.80 | 3.64 | 0.85 | 3.68 | 2.90 |
| 3.75 | 0.51 | 0.17 | 0.95 | 1.18 | 0.71 | 0.29 | 1.81 | 1.92 | 1.83 | 0.52 | 1.49 | 2.86 | 0.62 | 2.78 | 1.83 |
| 3.85 | 0.42 | 0.17 | 0.97 | 1.01 | 0.90 | 0.15 | 1.51 | 1.56 | 1.90 | 0.50 | 1.10 | 2.37 | 0.38 | 2.05 | 1.16 |
| 3.95 | 0.53 | 0.19 | 0.74 | 0.83 | 1.10 | 0.05 | 1.49 | 1.74 | 1.81 | 0.28 | 0.56 | 1.70 | 0.26 | 1.59 | 0.87 |
| 4.05 | 0.67 | 0.21 | 0.70 | 0.63 | 1.20 | 0.05 | 1.45 | 1.48 | 1.88 | 0.23 | 0.55 | 1.24 | 0.12 | 1.26 | 0.61 |
| 4.15 | 0.78 | 0.30 | 0.57 | 0.61 | 1.21 | 0.01 | 1.39 | 1.50 | 1.78 | 0.12 | 0.38 | 0.95 | 0.08 | 1.00 | 0.64 |
| 4.25 | 0.79 | 0.39 | 0.63 | 0.64 | 1.08 | 0 | 1.39 | 1.45 | 1.77 | 0.13 | 0.30 | 0.65 | 0.02 | 0.73 | 0.55 |
| 4.35 | 0.98 | 0.53 | 0.75 | 0.78 | 0.80 | 0 | 1.37 | 1.46 | 1.73 | 0.23 | 0.12 | 0.54 | 0 | 0.52 | 0.48 |
| 4.45 | 0.98 | 0.66 | 0.99 | 1.02 | 0.54 | 0 | 1.27 | 1.43 | 1.71 | 0.10 | 0.08 | 0.30 | 0 | 0.38 | 0.43 |
| 4.55 | 1.03 | 0.83 | 1.17 | 1.27 | 0.40 | 0 | 1.44 | 1.25 | 1.64 | 0.05 | 0.06 | 0.20 | 0.02 | 0.27 | 0.39 |
| 4.65 | 1.07 | 1.03 | 1.35 | 1.52 | 0.28 | 0 | 1.29 | 1.24 | 1.58 | 0.06 | 0.04 | 0.18 | 0 | 0.18 | 0.26 |
| 4.75 | 1.07 | 1.29 | 1.56 | 1.58 | 0.27 | 0 | 1.25 | 1.13 | 1.60 | 0.03 | 0.01 | 0.12 | 0 | 0.11 | 0.23 |
| 4.85 | 1.03 | 1.56 | 1.53 | 1.45 | 0.34 | 0 | 1.11 | 0.98 | 1.67 | 0.04 | 0.01 | 0.19 | 0 | 0.12 | 0.18 |
| 4.95 | 0.94 | 1.76 | 1.46 | 1.30 | 0.50 | 0.02 | 1.14 | 0.93 | 1.53 | 0.04 | 0.01 | 0.20 | 0.04 | 0.11 | 0.08 |
| 5.05 | 0.87 | 1.85 | 1.44 | 1.27 | 0.73 | 0.04 | 0.82 | 0.87 | 1.47 | 0.04 | 0.01 | 0.26 | 0.01 | 0.19 | 0.07 |
| 5.15 | 0.82 | 1.83 | 1.39 | 1.29 | 1.00 | 0.03 | 0.83 | 0.79 | 1.44 | 0.15 | 0.01 | 0.36 | 0.05 | 0.29 | 0.06 |
| 5.25 | 0.71 | 1.79 | 1.52 | 1.38 | 1.25 | 0.06 | 0.85 | 0.66 | 1.32 | 0.10 | 0.03 | 0.47 | 0.13 | 0.34 | 0.03 |
| 5.35 | 0.67 | 1.67 | 1.45 | 1.41 | 1.40 | 0.09 | 0.87 | 0.69 | 1.19 | 0.28 | 0.03 | 0.66 | 0.16 | 0.59 | 0.09 |
| 5.45 | 0.66 | 1.56 | 1.50 | 1.54 | 1.40 | 0.14 | 0.77 | 0.69 | 1.01 | 0.45 | 0.03 | 0.80 | 0.33 | 0.89 | 0.17 |
| 5.55 | 0.69 | 1.43 | 1.31 | 1.46 | 1.41 | 0.23 | 0.90 | 0.68 | 0.89 | 0.64 | 0.17 | 1.01 | 0.52 | 1.05 | 0.26 |
| 5.65 | 0.74 | 1.28 | 1.14 | 1.29 | 1.30 | 0.33 | 0.97 | 0.83 | 0.77 | 0.87 | 0.34 | 1.26 | 0.68 | 1.40 | 0.41 |
| 5.75 | 0.75 | 1.17 | 1.05 | 1.07 | 1.17 | 0.42 | 1.01 | 0.89 | 0.63 | 0.99 | 0.52 | 1.40 | 0.91 | 1.67 | 0.67 |
| 5.85 | 0.79 | 1.03 | 0.92 | 0.97 | 1.12 | 0.60 | 1.16 | 1.11 | 0.61 | 1.19 | 0.83 | 1.56 | 1.27 | 1.97 | 0.93 |
| 5.95 | 0.79 | 0.90 | 0.77 | 0.85 | 1.06 | 0.77 | 1.17 | 1.25 | 0.58 | 1.40 | 1.30 | 1.65 | 1.80 | 1.79 | 1.15 |

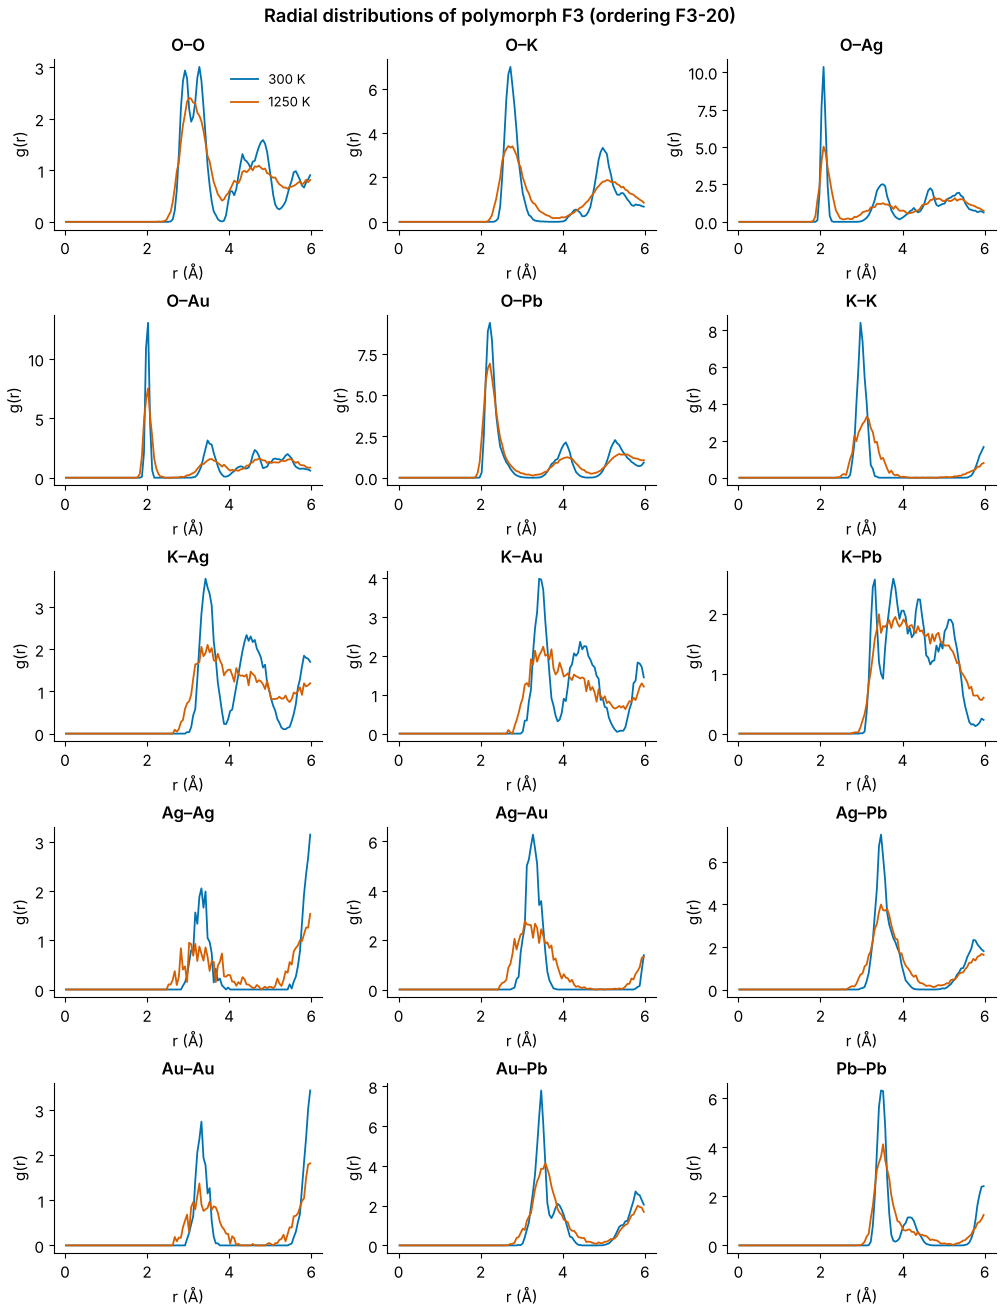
The radial distribution of each pair of elements in polymorph F3 (ordering F3-20), at 300 and 1250 K.

The number of neighbours is the integral of 4πr²ρ g(r) out to the minimum after the first peak, on the finer steps. A peak under 0.8 doesn't count, and a pair is left out unless g(r), smoothed, then falls to under 1 and under 0.6 of the peak within the range gathered.

| T (K) | Pair | Peak (Å) | Height | Minimum (Å) | Of the second round the first | Of the first round the second |
| --- | --- | --- | --- | --- | --- | --- |
| 550 | O–O | 3.23 | 2.6 | 3.85 | 5.65 | 5.65 |
| 775 | O–O | 3.03 | 2.6 | 3.85 | 5.62 | 5.62 |
| 1000 | O–O | 2.98 | 2.5 | 3.85 | 5.59 | 5.59 |
| 1250 | O–O | 3.03 | 2.4 | 3.85 | 5.51 | 5.51 |
| 300 | O–K | 2.73 | 7.0 | 3.80 | 2.00 | 6.00 |
| 550 | O–K | 2.73 | 5.4 | 3.80 | 2.00 | 5.99 |
| 775 | O–K | 2.68 | 4.5 | 3.85 | 2.00 | 5.99 |
| 1000 | O–K | 2.73 | 3.9 | 3.90 | 1.99 | 5.98 |
| 1250 | O–K | 2.68 | 3.4 | 3.85 | 1.97 | 5.91 |
| 300 | O–Ag | 2.08 | 10.3 | 2.45 | 0.33 | 2.00 |
| 550 | O–Ag | 2.08 | 7.9 | 2.55 | 0.33 | 2.00 |
| 775 | O–Ag | 2.08 | 6.1 | 2.65 | 0.33 | 2.01 |
| 1000 | O–Ag | 2.08 | 5.7 | 2.60 | 0.33 | 2.01 |
| 1250 | O–Ag | 2.08 | 5.0 | 2.60 | 0.34 | 2.02 |
| 300 | O–Au | 2.02 | 13.0 | 2.30 | 0.33 | 2.00 |
| 550 | O–Au | 2.02 | 10.4 | 2.40 | 0.33 | 2.00 |
| 775 | O–Au | 2.02 | 8.8 | 2.55 | 0.33 | 2.00 |
| 1000 | O–Au | 2.02 | 8.1 | 2.55 | 0.33 | 2.00 |
| 1250 | O–Au | 2.02 | 7.5 | 2.55 | 0.33 | 2.00 |
| 300 | O–Pb | 2.23 | 9.4 | 3.25 | 2.33 | 4.67 |
| 550 | O–Pb | 2.23 | 8.4 | 3.25 | 2.33 | 4.66 |
| 775 | O–Pb | 2.23 | 7.9 | 3.25 | 2.33 | 4.66 |
| 1000 | O–Pb | 2.23 | 7.4 | 3.30 | 2.34 | 4.67 |
| 1250 | O–Pb | 2.23 | 6.9 | 3.30 | 2.32 | 4.65 |
| 300 | K–K | 2.98 | 8.4 | 3.55 | 2.00 | 2.00 |
| 550 | K–K | 3.03 | 5.7 | 3.85 | 2.00 | 2.00 |
| 775 | K–K | 2.98 | 4.4 | 4.00 | 2.00 | 2.00 |
| 1000 | K–K | 3.08 | 3.9 | 4.20 | 2.00 | 2.00 |
| 1250 | K–K | 3.12 | 3.3 | 4.30 | 2.00 | 2.00 |
| 300 | K–Ag | 3.43 | 3.7 | 3.95 | 1.00 | 2.00 |
| 550 | K–Ag | 3.43 | 3.1 | 4.05 | 1.10 | 2.20 |
| 1000 | K–Ag | 3.43 | 2.3 | 5.40 | 2.89 | 5.79 |
| 1250 | K–Ag | 3.48 | 2.1 | 5.45 | 2.90 | 5.79 |
| 300 | K–Au | 3.43 | 4.0 | 3.90 | 0.99 | 1.99 |
| 1000 | K–Au | 3.43 | 2.4 | 5.35 | 2.85 | 5.71 |
| 1250 | K–Au | 3.53 | 2.2 | 5.35 | 2.76 | 5.52 |
| 300 | Ag–Ag | 3.33 | 2.1 | 4.15 | 0.50 | 0.50 |
| 550 | Ag–Ag | 3.43 | 1.5 | 4.40 | 0.50 | 0.50 |
| 775 | Ag–Ag | 3.33 | 1.2 | 4.65 | 0.50 | 0.50 |
| 1000 | Ag–Ag | 3.33 | 1.2 | 4.80 | 0.50 | 0.50 |
| 1250 | Ag–Ag | 3.03 | 1.0 | 4.85 | 0.50 | 0.50 |
| 300 | Ag–Au | 3.28 | 6.3 | 4.00 | 1.50 | 1.50 |
| 550 | Ag–Au | 3.33 | 4.5 | 4.40 | 1.50 | 1.50 |
| 775 | Ag–Au | 3.28 | 3.4 | 4.60 | 1.50 | 1.50 |
| 1000 | Ag–Au | 3.33 | 3.2 | 4.90 | 1.50 | 1.50 |
| 1250 | Ag–Au | 3.08 | 2.8 | 4.85 | 1.50 | 1.50 |
| 300 | Ag–Pb | 3.48 | 7.3 | 4.65 | 6.00 | 2.00 |
| 550 | Ag–Pb | 3.43 | 5.5 | 4.60 | 6.00 | 2.00 |
| 775 | Ag–Pb | 3.53 | 4.8 | 4.75 | 6.01 | 2.00 |
| 1000 | Ag–Pb | 3.48 | 4.8 | 4.70 | 6.00 | 2.00 |
| 1250 | Ag–Pb | 3.48 | 4.0 | 4.75 | 6.02 | 2.01 |
| 300 | Au–Au | 3.33 | 2.7 | 3.90 | 0.50 | 0.50 |
| 550 | Au–Au | 3.38 | 2.3 | 4.15 | 0.50 | 0.50 |
| 775 | Au–Au | 3.33 | 1.9 | 4.15 | 0.50 | 0.50 |
| 1000 | Au–Au | 3.33 | 1.4 | 4.35 | 0.50 | 0.50 |
| 1250 | Au–Au | 3.28 | 1.4 | 4.40 | 0.50 | 0.50 |
| 300 | Au–Pb | 3.48 | 7.8 | 4.60 | 6.00 | 2.00 |
| 550 | Au–Pb | 3.53 | 5.9 | 4.75 | 6.00 | 2.00 |
| 775 | Au–Pb | 3.48 | 5.2 | 4.80 | 6.00 | 2.00 |
| 1000 | Au–Pb | 3.53 | 4.5 | 4.85 | 6.01 | 2.00 |
| 1250 | Au–Pb | 3.58 | 4.1 | 4.85 | 5.99 | 2.00 |
| 300 | Pb–Pb | 3.48 | 6.3 | 3.85 | 3.35 | 3.35 |
| 550 | Pb–Pb | 3.53 | 5.2 | 5.20 | 4.67 | 4.67 |
| 775 | Pb–Pb | 3.53 | 4.9 | 5.15 | 4.66 | 4.66 |
| 1000 | Pb–Pb | 3.48 | 4.4 | 5.20 | 4.67 | 4.67 |
| 1250 | Pb–Pb | 3.53 | 4.1 | 5.25 | 4.66 | 4.66 |

#### Vibrational spectra

Each element's spectrum is the power of the Fourier transform of its velocities, in overlapping windows of 4 ps, with the frequencies corrected for the time step. For comparison the 936 harmonic modes of the same box were found at 0 K by finite displacements, up to 18.4 THz, and none is imaginary beyond 0.3i THz. The difference between the two is from expansion and anharmonic motion.

The spectrum of O in 1/THz, smoothed by a Gaussian of σ = 0.15 THz, up to 21.1 THz and without the empty rows:

| THz | Harmonic | 300 K | 550 K | 775 K | 1000 K | 1250 K |
| --- | --- | --- | --- | --- | --- | --- |
| 0.12 | 0.001 | 0.000 | 0.000 | 0.000 | 0.001 | 0.001 |
| 0.38 | 0.001 | 0.001 | 0.002 | 0.002 | 0.003 | 0.003 |
| 0.62 | 0.004 | 0.004 | 0.005 | 0.005 | 0.007 | 0.006 |
| 0.88 | 0.008 | 0.009 | 0.010 | 0.010 | 0.012 | 0.012 |
| 1.12 | 0.013 | 0.014 | 0.015 | 0.014 | 0.016 | 0.018 |
| 1.38 | 0.015 | 0.016 | 0.018 | 0.016 | 0.017 | 0.019 |
| 1.62 | 0.015 | 0.015 | 0.017 | 0.016 | 0.016 | 0.018 |
| 1.88 | 0.014 | 0.013 | 0.016 | 0.015 | 0.016 | 0.017 |
| 2.12 | 0.012 | 0.012 | 0.014 | 0.014 | 0.015 | 0.016 |
| 2.38 | 0.011 | 0.011 | 0.012 | 0.014 | 0.014 | 0.016 |
| 2.62 | 0.009 | 0.010 | 0.011 | 0.013 | 0.014 | 0.018 |
| 2.88 | 0.009 | 0.012 | 0.012 | 0.014 | 0.016 | 0.020 |
| 3.12 | 0.013 | 0.012 | 0.013 | 0.015 | 0.018 | 0.021 |
| 3.38 | 0.009 | 0.011 | 0.013 | 0.015 | 0.018 | 0.021 |
| 3.62 | 0.009 | 0.011 | 0.015 | 0.016 | 0.019 | 0.022 |
| 3.88 | 0.011 | 0.012 | 0.016 | 0.018 | 0.021 | 0.024 |
| 4.12 | 0.009 | 0.013 | 0.017 | 0.020 | 0.023 | 0.027 |
| 4.38 | 0.010 | 0.014 | 0.019 | 0.023 | 0.025 | 0.030 |
| 4.62 | 0.010 | 0.016 | 0.022 | 0.025 | 0.028 | 0.032 |
| 4.88 | 0.010 | 0.021 | 0.025 | 0.028 | 0.031 | 0.034 |
| 5.12 | 0.021 | 0.027 | 0.027 | 0.032 | 0.033 | 0.038 |
| 5.38 | 0.041 | 0.032 | 0.031 | 0.036 | 0.036 | 0.042 |
| 5.62 | 0.037 | 0.034 | 0.035 | 0.038 | 0.040 | 0.044 |
| 5.88 | 0.032 | 0.036 | 0.035 | 0.039 | 0.042 | 0.046 |
| 6.12 | 0.037 | 0.037 | 0.036 | 0.040 | 0.046 | 0.049 |
| 6.38 | 0.033 | 0.035 | 0.037 | 0.043 | 0.048 | 0.052 |
| 6.62 | 0.022 | 0.033 | 0.040 | 0.046 | 0.051 | 0.056 |
| 6.88 | 0.029 | 0.035 | 0.043 | 0.049 | 0.054 | 0.060 |
| 7.12 | 0.034 | 0.040 | 0.047 | 0.053 | 0.058 | 0.065 |
| 7.38 | 0.026 | 0.044 | 0.051 | 0.057 | 0.062 | 0.069 |
| 7.62 | 0.045 | 0.048 | 0.055 | 0.063 | 0.068 | 0.071 |
| 7.88 | 0.063 | 0.055 | 0.061 | 0.070 | 0.076 | 0.075 |
| 8.12 | 0.073 | 0.061 | 0.068 | 0.078 | 0.083 | 0.082 |
| 8.38 | 0.081 | 0.064 | 0.075 | 0.085 | 0.089 | 0.087 |
| 8.62 | 0.057 | 0.072 | 0.087 | 0.092 | 0.096 | 0.092 |
| 8.88 | 0.043 | 0.094 | 0.100 | 0.100 | 0.101 | 0.095 |
| 9.12 | 0.096 | 0.117 | 0.106 | 0.107 | 0.103 | 0.097 |
| 9.38 | 0.179 | 0.121 | 0.108 | 0.107 | 0.104 | 0.099 |
| 9.62 | 0.121 | 0.117 | 0.112 | 0.106 | 0.103 | 0.099 |
| 9.88 | 0.101 | 0.115 | 0.113 | 0.106 | 0.099 | 0.100 |
| 10.12 | 0.094 | 0.109 | 0.112 | 0.106 | 0.098 | 0.099 |
| 10.38 | 0.111 | 0.103 | 0.113 | 0.106 | 0.101 | 0.097 |
| 10.62 | 0.103 | 0.108 | 0.115 | 0.108 | 0.103 | 0.098 |
| 10.88 | 0.059 | 0.125 | 0.115 | 0.106 | 0.102 | 0.099 |
| 11.12 | 0.113 | 0.139 | 0.114 | 0.104 | 0.100 | 0.099 |
| 11.38 | 0.202 | 0.136 | 0.110 | 0.102 | 0.099 | 0.098 |
| 11.62 | 0.188 | 0.121 | 0.106 | 0.100 | 0.098 | 0.095 |
| 11.88 | 0.126 | 0.106 | 0.104 | 0.099 | 0.096 | 0.091 |
| 12.12 | 0.096 | 0.104 | 0.101 | 0.094 | 0.095 | 0.090 |
| 12.38 | 0.079 | 0.108 | 0.096 | 0.091 | 0.093 | 0.086 |
| 12.62 | 0.104 | 0.110 | 0.092 | 0.090 | 0.088 | 0.081 |
| 12.88 | 0.154 | 0.097 | 0.088 | 0.086 | 0.082 | 0.078 |
| 13.12 | 0.101 | 0.080 | 0.084 | 0.081 | 0.078 | 0.074 |
| 13.38 | 0.034 | 0.076 | 0.079 | 0.077 | 0.073 | 0.070 |
| 13.62 | 0.082 | 0.073 | 0.072 | 0.073 | 0.070 | 0.066 |
| 13.88 | 0.100 | 0.065 | 0.064 | 0.069 | 0.068 | 0.063 |
| 14.12 | 0.060 | 0.059 | 0.060 | 0.064 | 0.063 | 0.059 |
| 14.38 | 0.036 | 0.063 | 0.059 | 0.060 | 0.056 | 0.054 |
| 14.62 | 0.051 | 0.068 | 0.060 | 0.055 | 0.049 | 0.050 |
| 14.88 | 0.054 | 0.064 | 0.055 | 0.048 | 0.045 | 0.047 |
| 15.12 | 0.053 | 0.057 | 0.045 | 0.042 | 0.041 | 0.046 |
| 15.38 | 0.064 | 0.045 | 0.036 | 0.039 | 0.040 | 0.044 |
| 15.62 | 0.055 | 0.031 | 0.032 | 0.037 | 0.038 | 0.043 |
| 15.88 | 0.034 | 0.024 | 0.036 | 0.037 | 0.039 | 0.043 |
| 16.12 | 0.009 | 0.027 | 0.039 | 0.037 | 0.040 | 0.045 |
| 16.38 | 0.012 | 0.036 | 0.035 | 0.039 | 0.044 | 0.046 |
| 16.62 | 0.039 | 0.033 | 0.033 | 0.044 | 0.050 | 0.046 |
| 16.88 | 0.043 | 0.025 | 0.042 | 0.052 | 0.053 | 0.042 |
| 17.12 | 0.009 | 0.035 | 0.063 | 0.056 | 0.047 | 0.035 |
| 17.38 | 0.006 | 0.066 | 0.077 | 0.052 | 0.037 | 0.028 |
| 17.62 | 0.057 | 0.089 | 0.064 | 0.040 | 0.028 | 0.022 |
| 17.88 | 0.127 | 0.072 | 0.040 | 0.026 | 0.020 | 0.018 |
| 18.12 | 0.130 | 0.035 | 0.022 | 0.018 | 0.016 | 0.014 |
| 18.38 | 0.048 | 0.014 | 0.013 | 0.013 | 0.013 | 0.012 |
| 18.62 | 0.004 | 0.007 | 0.009 | 0.010 | 0.010 | 0.010 |
| 18.88 | 0.000 | 0.005 | 0.007 | 0.008 | 0.008 | 0.009 |
| 19.12 | 0.000 | 0.004 | 0.005 | 0.006 | 0.007 | 0.008 |
| 19.38 | 0.000 | 0.003 | 0.004 | 0.006 | 0.006 | 0.007 |
| 19.62 | 0.000 | 0.002 | 0.004 | 0.005 | 0.005 | 0.006 |
| 19.88 | 0.000 | 0.002 | 0.003 | 0.004 | 0.005 | 0.005 |
| 20.12 | 0.000 | 0.002 | 0.003 | 0.004 | 0.004 | 0.005 |
| 20.38 | 0.000 | 0.002 | 0.003 | 0.004 | 0.004 | 0.004 |
| 20.62 | 0.000 | 0.002 | 0.002 | 0.003 | 0.004 | 0.004 |
| 20.88 | 0.000 | 0.001 | 0.002 | 0.003 | 0.003 | 0.004 |
| 21.12 | 0.000 | 0.001 | 0.002 | 0.003 | 0.003 | 0.003 |

The spectrum of K in 1/THz, smoothed by a Gaussian of σ = 0.15 THz, up to 21.1 THz and without the empty rows:

| THz | Harmonic | 300 K | 550 K | 775 K | 1000 K | 1250 K |
| --- | --- | --- | --- | --- | --- | --- |
| 0.12 | 0.003 | 0.001 | 0.002 | 0.002 | 0.004 | 0.004 |
| 0.38 | 0.002 | 0.008 | 0.011 | 0.012 | 0.017 | 0.019 |
| 0.62 | 0.022 | 0.034 | 0.041 | 0.038 | 0.047 | 0.054 |
| 0.88 | 0.071 | 0.079 | 0.084 | 0.082 | 0.085 | 0.097 |
| 1.12 | 0.110 | 0.101 | 0.107 | 0.109 | 0.105 | 0.115 |
| 1.38 | 0.085 | 0.087 | 0.097 | 0.102 | 0.098 | 0.105 |
| 1.62 | 0.065 | 0.073 | 0.077 | 0.091 | 0.094 | 0.106 |
| 1.88 | 0.065 | 0.078 | 0.082 | 0.102 | 0.116 | 0.131 |
| 2.12 | 0.081 | 0.116 | 0.122 | 0.144 | 0.149 | 0.152 |
| 2.38 | 0.168 | 0.163 | 0.165 | 0.175 | 0.159 | 0.155 |
| 2.62 | 0.185 | 0.184 | 0.170 | 0.169 | 0.154 | 0.156 |
| 2.88 | 0.214 | 0.193 | 0.171 | 0.160 | 0.168 | 0.172 |
| 3.12 | 0.216 | 0.191 | 0.184 | 0.166 | 0.188 | 0.196 |
| 3.38 | 0.180 | 0.164 | 0.181 | 0.179 | 0.197 | 0.206 |
| 3.62 | 0.092 | 0.132 | 0.178 | 0.190 | 0.197 | 0.194 |
| 3.88 | 0.076 | 0.141 | 0.195 | 0.190 | 0.194 | 0.177 |
| 4.12 | 0.131 | 0.190 | 0.199 | 0.181 | 0.189 | 0.169 |
| 4.38 | 0.286 | 0.198 | 0.184 | 0.182 | 0.179 | 0.175 |
| 4.62 | 0.177 | 0.180 | 0.172 | 0.174 | 0.165 | 0.177 |
| 4.88 | 0.226 | 0.175 | 0.147 | 0.146 | 0.153 | 0.174 |
| 5.12 | 0.185 | 0.131 | 0.117 | 0.134 | 0.163 | 0.183 |
| 5.38 | 0.061 | 0.082 | 0.122 | 0.161 | 0.196 | 0.195 |
| 5.62 | 0.014 | 0.104 | 0.179 | 0.208 | 0.219 | 0.192 |
| 5.88 | 0.054 | 0.220 | 0.245 | 0.230 | 0.200 | 0.167 |
| 6.12 | 0.340 | 0.312 | 0.250 | 0.203 | 0.149 | 0.123 |
| 6.38 | 0.456 | 0.272 | 0.185 | 0.140 | 0.098 | 0.081 |
| 6.62 | 0.184 | 0.162 | 0.104 | 0.082 | 0.062 | 0.056 |
| 6.88 | 0.121 | 0.071 | 0.052 | 0.048 | 0.042 | 0.040 |
| 7.12 | 0.053 | 0.030 | 0.030 | 0.030 | 0.030 | 0.029 |
| 7.38 | 0.010 | 0.017 | 0.020 | 0.021 | 0.023 | 0.023 |
| 7.62 | 0.004 | 0.012 | 0.014 | 0.016 | 0.017 | 0.018 |
| 7.88 | 0.006 | 0.009 | 0.011 | 0.013 | 0.015 | 0.015 |
| 8.12 | 0.005 | 0.008 | 0.009 | 0.011 | 0.012 | 0.013 |
| 8.38 | 0.004 | 0.006 | 0.008 | 0.009 | 0.010 | 0.012 |
| 8.62 | 0.002 | 0.005 | 0.006 | 0.008 | 0.009 | 0.010 |
| 8.88 | 0.001 | 0.004 | 0.005 | 0.007 | 0.008 | 0.009 |
| 9.12 | 0.002 | 0.004 | 0.005 | 0.007 | 0.007 | 0.008 |
| 9.38 | 0.002 | 0.003 | 0.005 | 0.006 | 0.007 | 0.007 |
| 9.62 | 0.002 | 0.003 | 0.005 | 0.006 | 0.006 | 0.007 |
| 9.88 | 0.001 | 0.004 | 0.005 | 0.005 | 0.005 | 0.006 |
| 10.12 | 0.002 | 0.004 | 0.005 | 0.005 | 0.005 | 0.005 |
| 10.38 | 0.004 | 0.004 | 0.004 | 0.005 | 0.004 | 0.005 |
| 10.62 | 0.003 | 0.004 | 0.004 | 0.004 | 0.004 | 0.004 |
| 10.88 | 0.002 | 0.004 | 0.003 | 0.004 | 0.004 | 0.004 |
| 11.12 | 0.004 | 0.004 | 0.003 | 0.003 | 0.003 | 0.004 |
| 11.38 | 0.004 | 0.003 | 0.003 | 0.003 | 0.003 | 0.003 |
| 11.62 | 0.002 | 0.002 | 0.003 | 0.003 | 0.003 | 0.003 |
| 11.88 | 0.001 | 0.002 | 0.002 | 0.003 | 0.003 | 0.003 |
| 12.12 | 0.001 | 0.002 | 0.002 | 0.002 | 0.002 | 0.003 |
| 12.38 | 0.001 | 0.002 | 0.002 | 0.002 | 0.002 | 0.002 |
| 12.62 | 0.001 | 0.002 | 0.002 | 0.002 | 0.002 | 0.002 |
| 12.88 | 0.002 | 0.002 | 0.002 | 0.002 | 0.002 | 0.002 |
| 13.12 | 0.001 | 0.001 | 0.002 | 0.002 | 0.002 | 0.002 |
| 13.38 | 0.000 | 0.001 | 0.001 | 0.002 | 0.002 | 0.002 |
| 13.62 | 0.001 | 0.001 | 0.001 | 0.001 | 0.001 | 0.002 |
| 13.88 | 0.001 | 0.001 | 0.001 | 0.001 | 0.001 | 0.001 |
| 14.12 | 0.001 | 0.001 | 0.001 | 0.001 | 0.001 | 0.001 |
| 14.38 | 0.000 | 0.001 | 0.001 | 0.001 | 0.001 | 0.001 |
| 14.62 | 0.000 | 0.000 | 0.001 | 0.001 | 0.001 | 0.001 |
| 14.88 | 0.000 | 0.000 | 0.001 | 0.001 | 0.001 | 0.001 |
| 15.12 | 0.000 | 0.000 | 0.001 | 0.001 | 0.001 | 0.001 |
| 15.38 | 0.000 | 0.000 | 0.000 | 0.001 | 0.001 | 0.001 |
| 15.62 | 0.000 | 0.000 | 0.000 | 0.001 | 0.001 | 0.001 |
| 15.88 | 0.000 | 0.000 | 0.000 | 0.001 | 0.001 | 0.001 |
| 16.12 | 0.000 | 0.000 | 0.000 | 0.000 | 0.001 | 0.001 |
| 16.38 | 0.000 | 0.000 | 0.000 | 0.000 | 0.001 | 0.001 |
| 16.62 | 0.000 | 0.000 | 0.000 | 0.000 | 0.000 | 0.001 |

The spectrum of Ag in 1/THz, smoothed by a Gaussian of σ = 0.15 THz, up to 21.1 THz and without the empty rows:

| THz | Harmonic | 300 K | 550 K | 775 K | 1000 K | 1250 K |
| --- | --- | --- | --- | --- | --- | --- |
| 0.12 | 0.008 | 0.001 | 0.002 | 0.003 | 0.005 | 0.006 |
| 0.38 | 0.005 | 0.009 | 0.013 | 0.018 | 0.026 | 0.027 |
| 0.62 | 0.030 | 0.035 | 0.041 | 0.049 | 0.063 | 0.066 |
| 0.88 | 0.059 | 0.081 | 0.094 | 0.111 | 0.128 | 0.143 |
| 1.12 | 0.150 | 0.149 | 0.174 | 0.207 | 0.222 | 0.269 |
| 1.38 | 0.195 | 0.220 | 0.259 | 0.307 | 0.342 | 0.400 |
| 1.62 | 0.262 | 0.319 | 0.409 | 0.437 | 0.487 | 0.511 |
| 1.88 | 0.451 | 0.500 | 0.588 | 0.557 | 0.544 | 0.513 |
| 2.12 | 0.668 | 0.610 | 0.550 | 0.499 | 0.429 | 0.380 |
| 2.38 | 0.535 | 0.466 | 0.339 | 0.316 | 0.268 | 0.249 |
| 2.62 | 0.267 | 0.241 | 0.191 | 0.189 | 0.179 | 0.181 |
| 2.88 | 0.121 | 0.146 | 0.138 | 0.141 | 0.152 | 0.163 |
| 3.12 | 0.118 | 0.131 | 0.134 | 0.140 | 0.154 | 0.160 |
| 3.38 | 0.108 | 0.134 | 0.153 | 0.152 | 0.153 | 0.138 |
| 3.62 | 0.133 | 0.145 | 0.154 | 0.141 | 0.133 | 0.108 |
| 3.88 | 0.201 | 0.126 | 0.114 | 0.107 | 0.107 | 0.090 |
| 4.12 | 0.088 | 0.089 | 0.086 | 0.083 | 0.084 | 0.081 |
| 4.38 | 0.071 | 0.086 | 0.086 | 0.078 | 0.070 | 0.072 |
| 4.62 | 0.111 | 0.093 | 0.077 | 0.068 | 0.058 | 0.054 |
| 4.88 | 0.102 | 0.068 | 0.050 | 0.043 | 0.038 | 0.035 |
| 5.12 | 0.023 | 0.030 | 0.024 | 0.022 | 0.022 | 0.024 |
| 5.38 | 0.006 | 0.012 | 0.013 | 0.015 | 0.016 | 0.017 |
| 5.62 | 0.004 | 0.007 | 0.009 | 0.012 | 0.013 | 0.014 |
| 5.88 | 0.002 | 0.006 | 0.008 | 0.009 | 0.011 | 0.011 |
| 6.12 | 0.005 | 0.006 | 0.007 | 0.008 | 0.009 | 0.010 |
| 6.38 | 0.005 | 0.006 | 0.006 | 0.007 | 0.007 | 0.009 |
| 6.62 | 0.003 | 0.004 | 0.004 | 0.006 | 0.006 | 0.008 |
| 6.88 | 0.002 | 0.003 | 0.004 | 0.005 | 0.006 | 0.007 |
| 7.12 | 0.002 | 0.003 | 0.003 | 0.004 | 0.006 | 0.006 |
| 7.38 | 0.001 | 0.003 | 0.003 | 0.004 | 0.005 | 0.006 |
| 7.62 | 0.002 | 0.002 | 0.003 | 0.004 | 0.005 | 0.006 |
| 7.88 | 0.003 | 0.003 | 0.003 | 0.004 | 0.005 | 0.006 |
| 8.12 | 0.002 | 0.002 | 0.003 | 0.004 | 0.005 | 0.006 |
| 8.38 | 0.002 | 0.003 | 0.003 | 0.004 | 0.005 | 0.006 |
| 8.62 | 0.002 | 0.003 | 0.004 | 0.004 | 0.005 | 0.006 |
| 8.88 | 0.001 | 0.004 | 0.004 | 0.005 | 0.006 | 0.006 |
| 9.12 | 0.002 | 0.004 | 0.005 | 0.006 | 0.006 | 0.006 |
| 9.38 | 0.004 | 0.005 | 0.005 | 0.006 | 0.006 | 0.006 |
| 9.62 | 0.004 | 0.006 | 0.005 | 0.005 | 0.006 | 0.006 |
| 9.88 | 0.005 | 0.006 | 0.005 | 0.005 | 0.006 | 0.006 |
| 10.12 | 0.006 | 0.005 | 0.005 | 0.005 | 0.005 | 0.006 |
| 10.38 | 0.005 | 0.005 | 0.005 | 0.005 | 0.005 | 0.006 |
| 10.62 | 0.003 | 0.004 | 0.005 | 0.005 | 0.006 | 0.006 |
| 10.88 | 0.002 | 0.004 | 0.005 | 0.006 | 0.006 | 0.006 |
| 11.12 | 0.002 | 0.004 | 0.005 | 0.006 | 0.006 | 0.006 |
| 11.38 | 0.004 | 0.005 | 0.006 | 0.006 | 0.007 | 0.007 |
| 11.62 | 0.005 | 0.006 | 0.006 | 0.007 | 0.007 | 0.007 |
| 11.88 | 0.005 | 0.007 | 0.006 | 0.007 | 0.006 | 0.007 |
| 12.12 | 0.008 | 0.008 | 0.006 | 0.006 | 0.006 | 0.007 |
| 12.38 | 0.009 | 0.008 | 0.006 | 0.006 | 0.006 | 0.007 |
| 12.62 | 0.009 | 0.008 | 0.005 | 0.005 | 0.006 | 0.006 |
| 12.88 | 0.008 | 0.006 | 0.005 | 0.006 | 0.006 | 0.006 |
| 13.12 | 0.003 | 0.005 | 0.005 | 0.006 | 0.006 | 0.006 |
| 13.38 | 0.001 | 0.005 | 0.005 | 0.007 | 0.007 | 0.006 |
| 13.62 | 0.004 | 0.004 | 0.005 | 0.007 | 0.008 | 0.007 |
| 13.88 | 0.004 | 0.004 | 0.007 | 0.008 | 0.009 | 0.007 |
| 14.12 | 0.002 | 0.005 | 0.008 | 0.010 | 0.009 | 0.007 |
| 14.38 | 0.002 | 0.007 | 0.011 | 0.011 | 0.009 | 0.007 |
| 14.62 | 0.002 | 0.012 | 0.015 | 0.011 | 0.009 | 0.007 |
| 14.88 | 0.007 | 0.018 | 0.016 | 0.010 | 0.008 | 0.006 |
| 15.12 | 0.020 | 0.021 | 0.013 | 0.009 | 0.007 | 0.005 |
| 15.38 | 0.029 | 0.017 | 0.010 | 0.008 | 0.007 | 0.005 |
| 15.62 | 0.030 | 0.011 | 0.008 | 0.007 | 0.006 | 0.004 |
| 15.88 | 0.018 | 0.006 | 0.007 | 0.006 | 0.005 | 0.004 |
| 16.12 | 0.004 | 0.006 | 0.008 | 0.006 | 0.004 | 0.003 |
| 16.38 | 0.001 | 0.008 | 0.006 | 0.004 | 0.003 | 0.003 |
| 16.62 | 0.005 | 0.008 | 0.004 | 0.004 | 0.003 | 0.003 |
| 16.88 | 0.014 | 0.005 | 0.004 | 0.003 | 0.003 | 0.002 |
| 17.12 | 0.004 | 0.003 | 0.004 | 0.003 | 0.002 | 0.002 |
| 17.38 | 0.000 | 0.003 | 0.003 | 0.003 | 0.002 | 0.002 |
| 17.62 | 0.003 | 0.004 | 0.003 | 0.002 | 0.002 | 0.001 |
| 17.88 | 0.006 | 0.003 | 0.002 | 0.001 | 0.001 | 0.001 |
| 18.12 | 0.005 | 0.002 | 0.001 | 0.001 | 0.001 | 0.001 |
| 18.38 | 0.002 | 0.001 | 0.001 | 0.001 | 0.001 | 0.001 |
| 18.62 | 0.000 | 0.000 | 0.001 | 0.001 | 0.001 | 0.001 |
| 18.88 | 0.000 | 0.000 | 0.000 | 0.001 | 0.001 | 0.001 |
| 19.12 | 0.000 | 0.000 | 0.000 | 0.000 | 0.001 | 0.001 |

The spectrum of Au in 1/THz, smoothed by a Gaussian of σ = 0.15 THz, up to 21.1 THz and without the empty rows:

| THz | Harmonic | 300 K | 550 K | 775 K | 1000 K | 1250 K |
| --- | --- | --- | --- | --- | --- | --- |
| 0.12 | 0.015 | 0.002 | 0.003 | 0.004 | 0.007 | 0.008 |
| 0.38 | 0.008 | 0.015 | 0.022 | 0.028 | 0.039 | 0.036 |
| 0.62 | 0.051 | 0.065 | 0.068 | 0.078 | 0.094 | 0.092 |
| 0.88 | 0.127 | 0.152 | 0.148 | 0.170 | 0.186 | 0.201 |
| 1.12 | 0.269 | 0.274 | 0.285 | 0.291 | 0.314 | 0.354 |
| 1.38 | 0.384 | 0.400 | 0.427 | 0.395 | 0.409 | 0.457 |
| 1.62 | 0.518 | 0.484 | 0.511 | 0.474 | 0.460 | 0.472 |
| 1.88 | 0.531 | 0.477 | 0.495 | 0.465 | 0.449 | 0.420 |
| 2.12 | 0.374 | 0.395 | 0.396 | 0.377 | 0.379 | 0.341 |
| 2.38 | 0.304 | 0.296 | 0.294 | 0.293 | 0.289 | 0.278 |
| 2.62 | 0.213 | 0.228 | 0.222 | 0.234 | 0.229 | 0.245 |
| 2.88 | 0.170 | 0.227 | 0.189 | 0.216 | 0.212 | 0.220 |
| 3.12 | 0.195 | 0.210 | 0.171 | 0.200 | 0.188 | 0.172 |
| 3.38 | 0.163 | 0.155 | 0.154 | 0.164 | 0.148 | 0.124 |
| 3.62 | 0.160 | 0.114 | 0.117 | 0.115 | 0.105 | 0.090 |
| 3.88 | 0.093 | 0.073 | 0.071 | 0.070 | 0.074 | 0.067 |
| 4.12 | 0.039 | 0.049 | 0.056 | 0.057 | 0.056 | 0.056 |
| 4.38 | 0.045 | 0.054 | 0.053 | 0.052 | 0.043 | 0.045 |
| 4.62 | 0.064 | 0.050 | 0.041 | 0.037 | 0.031 | 0.032 |
| 4.88 | 0.031 | 0.027 | 0.025 | 0.022 | 0.020 | 0.020 |
| 5.12 | 0.006 | 0.011 | 0.012 | 0.013 | 0.013 | 0.016 |
| 5.38 | 0.002 | 0.006 | 0.008 | 0.010 | 0.011 | 0.013 |
| 5.62 | 0.002 | 0.005 | 0.007 | 0.008 | 0.010 | 0.011 |
| 5.88 | 0.004 | 0.006 | 0.007 | 0.007 | 0.009 | 0.010 |
| 6.12 | 0.006 | 0.007 | 0.006 | 0.007 | 0.008 | 0.008 |
| 6.38 | 0.006 | 0.006 | 0.006 | 0.006 | 0.007 | 0.007 |
| 6.62 | 0.003 | 0.005 | 0.005 | 0.006 | 0.006 | 0.006 |
| 6.88 | 0.003 | 0.004 | 0.005 | 0.005 | 0.006 | 0.006 |
| 7.12 | 0.002 | 0.004 | 0.005 | 0.005 | 0.005 | 0.005 |
| 7.38 | 0.003 | 0.004 | 0.005 | 0.004 | 0.005 | 0.005 |
| 7.62 | 0.005 | 0.004 | 0.004 | 0.004 | 0.004 | 0.004 |
| 7.88 | 0.007 | 0.004 | 0.004 | 0.004 | 0.004 | 0.004 |
| 8.12 | 0.007 | 0.004 | 0.004 | 0.003 | 0.004 | 0.004 |
| 8.38 | 0.005 | 0.003 | 0.003 | 0.003 | 0.003 | 0.003 |
| 8.62 | 0.003 | 0.003 | 0.003 | 0.003 | 0.003 | 0.003 |
| 8.88 | 0.001 | 0.003 | 0.003 | 0.003 | 0.003 | 0.003 |
| 9.12 | 0.001 | 0.003 | 0.003 | 0.003 | 0.003 | 0.003 |
| 9.38 | 0.003 | 0.003 | 0.003 | 0.003 | 0.003 | 0.003 |
| 9.62 | 0.002 | 0.003 | 0.003 | 0.002 | 0.003 | 0.003 |
| 9.88 | 0.001 | 0.003 | 0.003 | 0.002 | 0.003 | 0.003 |
| 10.12 | 0.002 | 0.002 | 0.002 | 0.002 | 0.003 | 0.003 |
| 10.38 | 0.002 | 0.002 | 0.002 | 0.002 | 0.003 | 0.003 |
| 10.62 | 0.003 | 0.002 | 0.002 | 0.002 | 0.003 | 0.003 |
| 10.88 | 0.001 | 0.002 | 0.002 | 0.002 | 0.003 | 0.003 |
| 11.12 | 0.001 | 0.002 | 0.002 | 0.003 | 0.003 | 0.003 |
| 11.38 | 0.002 | 0.002 | 0.003 | 0.003 | 0.003 | 0.003 |
| 11.62 | 0.002 | 0.002 | 0.003 | 0.003 | 0.003 | 0.003 |
| 11.88 | 0.001 | 0.003 | 0.003 | 0.003 | 0.003 | 0.003 |
| 12.12 | 0.002 | 0.003 | 0.003 | 0.003 | 0.003 | 0.003 |
| 12.38 | 0.002 | 0.004 | 0.003 | 0.003 | 0.003 | 0.003 |
| 12.62 | 0.004 | 0.005 | 0.003 | 0.003 | 0.003 | 0.003 |
| 12.88 | 0.008 | 0.004 | 0.003 | 0.003 | 0.003 | 0.003 |
| 13.12 | 0.006 | 0.003 | 0.003 | 0.003 | 0.003 | 0.003 |
| 13.38 | 0.001 | 0.002 | 0.003 | 0.003 | 0.003 | 0.003 |
| 13.62 | 0.002 | 0.002 | 0.003 | 0.003 | 0.003 | 0.003 |
| 13.88 | 0.003 | 0.002 | 0.003 | 0.004 | 0.003 | 0.003 |
| 14.12 | 0.002 | 0.003 | 0.003 | 0.004 | 0.003 | 0.003 |
| 14.38 | 0.002 | 0.004 | 0.004 | 0.004 | 0.003 | 0.003 |
| 14.62 | 0.004 | 0.006 | 0.004 | 0.004 | 0.004 | 0.004 |
| 14.88 | 0.004 | 0.005 | 0.003 | 0.004 | 0.004 | 0.004 |
| 15.12 | 0.006 | 0.004 | 0.003 | 0.003 | 0.004 | 0.005 |
| 15.38 | 0.006 | 0.003 | 0.003 | 0.003 | 0.005 | 0.006 |
| 15.62 | 0.003 | 0.002 | 0.003 | 0.004 | 0.005 | 0.007 |
| 15.88 | 0.002 | 0.003 | 0.005 | 0.005 | 0.006 | 0.007 |
| 16.12 | 0.001 | 0.005 | 0.006 | 0.006 | 0.008 | 0.008 |
| 16.38 | 0.004 | 0.006 | 0.006 | 0.007 | 0.009 | 0.009 |
| 16.62 | 0.010 | 0.005 | 0.006 | 0.009 | 0.009 | 0.008 |
| 16.88 | 0.005 | 0.005 | 0.009 | 0.010 | 0.009 | 0.007 |
| 17.12 | 0.001 | 0.009 | 0.012 | 0.010 | 0.008 | 0.005 |
| 17.38 | 0.002 | 0.015 | 0.013 | 0.009 | 0.006 | 0.004 |
| 17.62 | 0.018 | 0.016 | 0.010 | 0.006 | 0.004 | 0.003 |
| 17.88 | 0.024 | 0.011 | 0.005 | 0.004 | 0.003 | 0.002 |
| 18.12 | 0.017 | 0.006 | 0.003 | 0.002 | 0.002 | 0.002 |
| 18.38 | 0.009 | 0.003 | 0.002 | 0.002 | 0.002 | 0.001 |
| 18.62 | 0.001 | 0.001 | 0.001 | 0.001 | 0.001 | 0.001 |
| 18.88 | 0.000 | 0.001 | 0.001 | 0.001 | 0.001 | 0.001 |
| 19.12 | 0.000 | 0.000 | 0.001 | 0.001 | 0.001 | 0.001 |
| 19.38 | 0.000 | 0.000 | 0.000 | 0.001 | 0.001 | 0.001 |
| 19.62 | 0.000 | 0.000 | 0.000 | 0.001 | 0.001 | 0.001 |
| 19.88 | 0.000 | 0.000 | 0.000 | 0.000 | 0.000 | 0.001 |

The spectrum of Pb in 1/THz, smoothed by a Gaussian of σ = 0.15 THz, up to 21.1 THz and without the empty rows:

| THz | Harmonic | 300 K | 550 K | 775 K | 1000 K | 1250 K |
| --- | --- | --- | --- | --- | --- | --- |
| 0.12 | 0.015 | 0.002 | 0.003 | 0.005 | 0.008 | 0.009 |
| 0.38 | 0.008 | 0.016 | 0.028 | 0.034 | 0.043 | 0.043 |
| 0.62 | 0.066 | 0.085 | 0.103 | 0.098 | 0.115 | 0.121 |
| 0.88 | 0.184 | 0.193 | 0.203 | 0.188 | 0.218 | 0.240 |
| 1.12 | 0.254 | 0.288 | 0.293 | 0.283 | 0.325 | 0.354 |
| 1.38 | 0.332 | 0.344 | 0.353 | 0.358 | 0.374 | 0.401 |
| 1.62 | 0.365 | 0.361 | 0.378 | 0.393 | 0.370 | 0.390 |
| 1.88 | 0.380 | 0.367 | 0.372 | 0.380 | 0.347 | 0.345 |
| 2.12 | 0.350 | 0.335 | 0.316 | 0.320 | 0.293 | 0.275 |
| 2.38 | 0.255 | 0.250 | 0.230 | 0.239 | 0.220 | 0.216 |
| 2.62 | 0.171 | 0.171 | 0.168 | 0.185 | 0.183 | 0.186 |
| 2.88 | 0.127 | 0.170 | 0.167 | 0.181 | 0.180 | 0.169 |
| 3.12 | 0.247 | 0.190 | 0.166 | 0.175 | 0.161 | 0.150 |
| 3.38 | 0.148 | 0.150 | 0.140 | 0.150 | 0.144 | 0.135 |
| 3.62 | 0.107 | 0.116 | 0.140 | 0.137 | 0.147 | 0.132 |
| 3.88 | 0.120 | 0.126 | 0.160 | 0.133 | 0.152 | 0.131 |
| 4.12 | 0.159 | 0.159 | 0.169 | 0.134 | 0.139 | 0.123 |
| 4.38 | 0.176 | 0.159 | 0.142 | 0.125 | 0.111 | 0.105 |
| 4.62 | 0.126 | 0.117 | 0.098 | 0.094 | 0.079 | 0.076 |
| 4.88 | 0.089 | 0.077 | 0.062 | 0.056 | 0.050 | 0.049 |
| 5.12 | 0.054 | 0.042 | 0.034 | 0.031 | 0.032 | 0.034 |
| 5.38 | 0.021 | 0.018 | 0.018 | 0.020 | 0.025 | 0.026 |
| 5.62 | 0.003 | 0.009 | 0.013 | 0.017 | 0.022 | 0.021 |
| 5.88 | 0.002 | 0.010 | 0.014 | 0.016 | 0.019 | 0.018 |
| 6.12 | 0.009 | 0.015 | 0.015 | 0.015 | 0.015 | 0.015 |
| 6.38 | 0.020 | 0.015 | 0.012 | 0.012 | 0.011 | 0.011 |
| 6.62 | 0.012 | 0.010 | 0.008 | 0.008 | 0.009 | 0.009 |
| 6.88 | 0.003 | 0.005 | 0.005 | 0.006 | 0.007 | 0.008 |
| 7.12 | 0.002 | 0.004 | 0.004 | 0.006 | 0.006 | 0.007 |
| 7.38 | 0.001 | 0.003 | 0.004 | 0.005 | 0.006 | 0.007 |
| 7.62 | 0.001 | 0.003 | 0.004 | 0.005 | 0.006 | 0.007 |
| 7.88 | 0.002 | 0.003 | 0.004 | 0.005 | 0.006 | 0.006 |
| 8.12 | 0.002 | 0.003 | 0.004 | 0.005 | 0.006 | 0.006 |
| 8.38 | 0.002 | 0.003 | 0.004 | 0.006 | 0.006 | 0.006 |
| 8.62 | 0.001 | 0.004 | 0.005 | 0.006 | 0.007 | 0.006 |
| 8.88 | 0.002 | 0.006 | 0.006 | 0.007 | 0.007 | 0.007 |
| 9.12 | 0.006 | 0.008 | 0.006 | 0.007 | 0.007 | 0.007 |
| 9.38 | 0.012 | 0.008 | 0.007 | 0.007 | 0.007 | 0.007 |
| 9.62 | 0.008 | 0.007 | 0.007 | 0.007 | 0.007 | 0.007 |
| 9.88 | 0.005 | 0.007 | 0.007 | 0.007 | 0.006 | 0.006 |
| 10.12 | 0.005 | 0.007 | 0.007 | 0.007 | 0.007 | 0.006 |
| 10.38 | 0.007 | 0.007 | 0.007 | 0.007 | 0.007 | 0.006 |
| 10.62 | 0.008 | 0.007 | 0.007 | 0.008 | 0.007 | 0.006 |
| 10.88 | 0.004 | 0.008 | 0.008 | 0.008 | 0.007 | 0.007 |
| 11.12 | 0.007 | 0.010 | 0.008 | 0.008 | 0.007 | 0.007 |
| 11.38 | 0.015 | 0.011 | 0.008 | 0.007 | 0.007 | 0.006 |
| 11.62 | 0.016 | 0.010 | 0.007 | 0.007 | 0.007 | 0.006 |
| 11.88 | 0.012 | 0.008 | 0.007 | 0.007 | 0.006 | 0.006 |
| 12.12 | 0.008 | 0.007 | 0.006 | 0.006 | 0.006 | 0.006 |
| 12.38 | 0.005 | 0.007 | 0.006 | 0.006 | 0.006 | 0.005 |
| 12.62 | 0.007 | 0.007 | 0.006 | 0.006 | 0.005 | 0.005 |
| 12.88 | 0.010 | 0.006 | 0.005 | 0.005 | 0.005 | 0.005 |
| 13.12 | 0.007 | 0.005 | 0.005 | 0.005 | 0.005 | 0.005 |
| 13.38 | 0.002 | 0.004 | 0.004 | 0.004 | 0.004 | 0.004 |
| 13.62 | 0.003 | 0.004 | 0.004 | 0.004 | 0.004 | 0.004 |
| 13.88 | 0.004 | 0.003 | 0.003 | 0.003 | 0.003 | 0.004 |
| 14.12 | 0.003 | 0.003 | 0.003 | 0.003 | 0.003 | 0.003 |
| 14.38 | 0.001 | 0.003 | 0.002 | 0.003 | 0.003 | 0.003 |
| 14.62 | 0.001 | 0.003 | 0.002 | 0.002 | 0.002 | 0.002 |
| 14.88 | 0.002 | 0.002 | 0.002 | 0.002 | 0.002 | 0.002 |
| 15.12 | 0.001 | 0.002 | 0.002 | 0.002 | 0.002 | 0.002 |
| 15.38 | 0.001 | 0.001 | 0.001 | 0.002 | 0.002 | 0.002 |
| 15.62 | 0.001 | 0.001 | 0.001 | 0.001 | 0.001 | 0.001 |
| 15.88 | 0.001 | 0.001 | 0.001 | 0.001 | 0.001 | 0.001 |
| 16.12 | 0.000 | 0.001 | 0.001 | 0.001 | 0.001 | 0.001 |
| 16.38 | 0.000 | 0.001 | 0.001 | 0.001 | 0.001 | 0.001 |
| 16.62 | 0.000 | 0.001 | 0.001 | 0.001 | 0.001 | 0.001 |
| 16.88 | 0.000 | 0.000 | 0.001 | 0.001 | 0.001 | 0.001 |
| 17.12 | 0.000 | 0.000 | 0.001 | 0.001 | 0.001 | 0.001 |
| 17.38 | 0.000 | 0.001 | 0.001 | 0.001 | 0.001 | 0.001 |
| 17.62 | 0.000 | 0.001 | 0.001 | 0.001 | 0.001 | 0.001 |
| 17.88 | 0.001 | 0.001 | 0.000 | 0.000 | 0.001 | 0.001 |
| 18.12 | 0.001 | 0.000 | 0.000 | 0.000 | 0.000 | 0.000 |

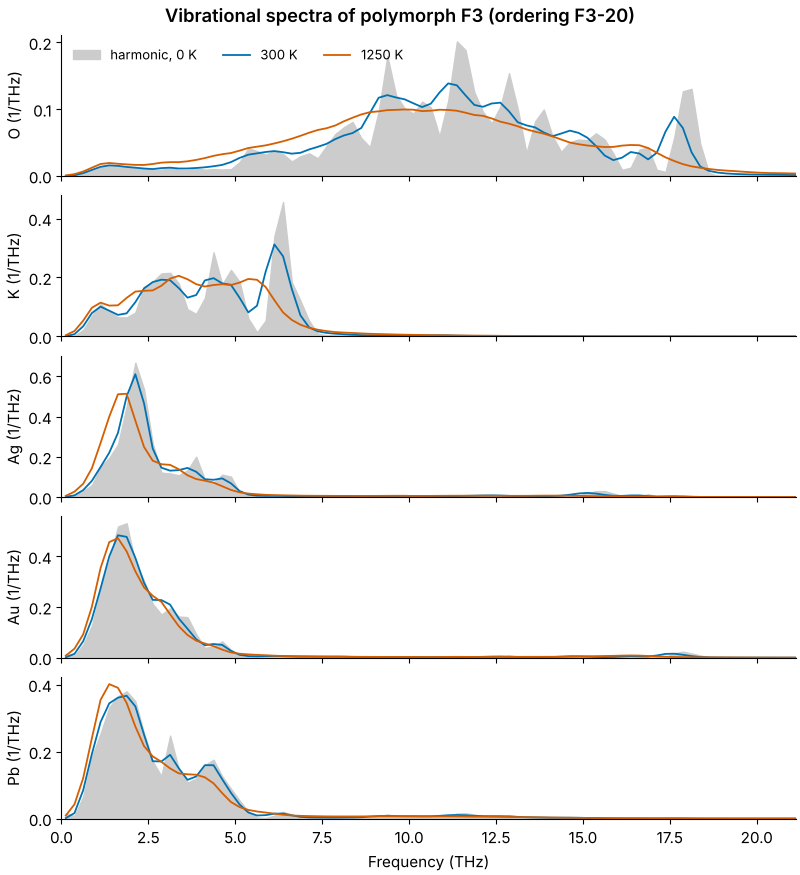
Each element's vibrational spectrum in polymorph F3 (ordering F3-20), from its velocities at 300 and 1250 K, over the harmonic spectrum of the same box at 0 K (grey). Each curve has an area of 1.

Each element's mean frequency is the first moment of its spectrum before smoothing, from 0.2 THz to a quarter above the highest harmonic mode. Broad tails count in it, so it can rise while the peaks fall. The table has it in THz, with the error from the scatter between parts of the run, and its change from the harmonic one.

| Element | Harmonic | 300 K | 550 K | 775 K | 1000 K | 1250 K |
| --- | --- | --- | --- | --- | --- | --- |
| O | 11.40 | 11.20 ± 0.06 (−1.8%) | 11.02 ± 0.02 (−3.3%) | 10.84 ± 0.03 (−4.9%) | 10.67 ± 0.03 (−6.4%) | 10.49 ± 0.04 (−8.0%) |
| K | 4.42 | 4.34 ± 0.05 (−1.7%) | 4.25 ± 0.02 (−3.7%) | 4.21 ± 0.01 (−4.7%) | 4.14 ± 0.03 (−6.2%) | 4.08 ± 0.03 (−7.7%) |
| Ag | 3.28 | 3.23 ± 0.04 (−1.4%) | 3.12 ± 0.03 (−4.8%) | 3.05 ± 0.04 (−7.0%) | 2.97 ± 0.02 (−9.4%) | 2.87 ± 0.03 (−12.4%) |
| Au | 2.84 | 2.82 ± 0.04 (−0.7%) | 2.75 ± 0.02 (−3.2%) | 2.76 ± 0.02 (−2.9%) | 2.72 ± 0.01 (−4.2%) | 2.66 ± 0.03 (−6.2%) |
| Pb | 2.95 | 2.93 ± 0.02 (−0.4%) | 2.86 ± 0.01 (−2.7%) | 2.87 ± 0.03 (−2.6%) | 2.83 ± 0.03 (−3.9%) | 2.78 ± 0.02 (−5.7%) |

### Ordering F3-1

#### The box

Relaxed again in the learned potential, the cell has 13 atoms, with a = 5.936, b = 6.566 and c = 6.882 Å, α = 62.4°, β = 85.1° and γ = 80.0°. Its volume is 18.013 Å³ per atom, 0.9% less than in r²SCAN+rVV10. This is the smallest cell with its shortest edges, and all directions below refer to it.

| Atom | Element | x | y | z |
| --- | --- | --- | --- | --- |
| 1 | O | 0.1993 | 0.9057 | 0.2698 |
| 2 | O | 0.8007 | 0.0943 | 0.7302 |
| 3 | O | 0.1853 | 0.6744 | 0.7350 |
| 4 | O | 0.8147 | 0.3256 | 0.2650 |
| 5 | O | 0.6952 | 0.8434 | 0.4954 |
| 6 | O | 0.3048 | 0.1566 | 0.5046 |
| 7 | K | 0.5000 | 0.5000 | 0.5000 |
| 8 | K | 0.0000 | 0.5000 | 0.5000 |
| 9 | Ag | 0.0000 | 0.0000 | 1.0000 |
| 10 | Au | 0.0000 | 0.5000 | 0.0000 |
| 11 | Pb | 0.5099 | 0.8579 | 0.7914 |
| 12 | Pb | 0.4901 | 0.1421 | 0.2086 |
| 13 | Pb | 0.0000 | 0.0000 | 0.5000 |

It was repeated 3×3×2 times, which gives 234 atoms and a box 12.2 Å wide at its narrowest. The time step was 2 fs, set by the lightest atom.

#### Heating until it flows

Three independent runs began at 100 K and were heated at 20 K/ps at zero pressure, with the cell free to change size and shape. The first run's table has every element. Each row is a mean over 2 ps. An element's order is the projection of its 20 strongest Bragg amplitudes on those of the crystal at rest, Re Σ F(hkl) F₀(hkl)* / Σ |F₀(hkl)|². Vibration lowers it gently, and melting takes it to 0. Its move is the mean squared shift, in Å², of its atoms' mean positions since two rows before. The order counts as lost from where its mean over the atoms stays under 0.25, which sliding layers or turning groups can bring about too. The box flows from where every element's move stays over 1.5 Å².

| T (K) | Enthalpy (meV/atom) | V (Å³/atom) | O order | K order | Ag order | Au order | Pb order | Mean order | O move | K move | Ag move | Au move | Pb move |
| --- | --- | --- | --- | --- | --- | --- | --- | --- | --- | --- | --- | --- | --- |
| 120 | 0.0 | 18.140 | 0.99 | 0.98 | 0.99 | 0.99 | 0.99 | 0.99 | 0.00 | 0.00 | 0.00 | 0.00 | 0.00 |
| 160 | 9.5 | 18.088 | 0.98 | 0.98 | 0.99 | 0.99 | 0.99 | 0.98 | 0.00 | 0.00 | 0.00 | 0.00 | 0.00 |
| 200 | 20.5 | 18.203 | 0.98 | 0.97 | 0.99 | 0.99 | 0.98 | 0.98 | 0.00 | 0.00 | 0.00 | 0.00 | 0.00 |
| 240 | 33.8 | 18.187 | 0.97 | 0.96 | 0.98 | 0.99 | 0.98 | 0.97 | 0.00 | 0.00 | 0.00 | 0.00 | 0.00 |
| 280 | 40.1 | 18.219 | 0.97 | 0.96 | 0.98 | 0.99 | 0.98 | 0.97 | 0.00 | 0.00 | 0.00 | 0.00 | 0.00 |
| 320 | 51.3 | 18.223 | 0.97 | 0.95 | 0.98 | 0.99 | 0.97 | 0.97 | 0.00 | 0.00 | 0.00 | 0.00 | 0.00 |
| 360 | 62.3 | 18.323 | 0.96 | 0.93 | 0.97 | 0.99 | 0.97 | 0.96 | 0.00 | 0.00 | 0.00 | 0.00 | 0.00 |
| 400 | 73.1 | 18.389 | 0.96 | 0.93 | 0.97 | 0.98 | 0.97 | 0.96 | 0.00 | 0.00 | 0.00 | 0.00 | 0.00 |
| 440 | 86.8 | 18.432 | 0.95 | 0.92 | 0.97 | 0.98 | 0.96 | 0.95 | 0.00 | 0.00 | 0.00 | 0.00 | 0.00 |
| 480 | 93.3 | 18.421 | 0.94 | 0.92 | 0.97 | 0.98 | 0.96 | 0.95 | 0.00 | 0.01 | 0.00 | 0.00 | 0.00 |
| 520 | 115.1 | 18.570 | 0.93 | 0.90 | 0.96 | 0.97 | 0.95 | 0.94 | 0.00 | 0.01 | 0.00 | 0.00 | 0.00 |
| 560 | 123.5 | 18.561 | 0.93 | 0.91 | 0.96 | 0.97 | 0.94 | 0.93 | 0.00 | 0.01 | 0.00 | 0.00 | 0.00 |
| 600 | 125.5 | 18.600 | 0.93 | 0.91 | 0.96 | 0.97 | 0.94 | 0.94 | 0.00 | 0.01 | 0.00 | 0.00 | 0.00 |
| 640 | 138.4 | 18.690 | 0.92 | 0.89 | 0.95 | 0.97 | 0.93 | 0.92 | 0.00 | 0.01 | 0.00 | 0.00 | 0.00 |
| 680 | 156.1 | 18.793 | 0.91 | 0.86 | 0.93 | 0.96 | 0.93 | 0.91 | 0.00 | 0.02 | 0.00 | 0.00 | 0.00 |
| 720 | 165.6 | 18.756 | 0.90 | 0.86 | 0.94 | 0.96 | 0.92 | 0.91 | 0.00 | 0.01 | 0.00 | 0.00 | 0.00 |
| 760 | 169.7 | 18.736 | 0.89 | 0.86 | 0.93 | 0.96 | 0.91 | 0.89 | 0.00 | 0.02 | 0.01 | 0.01 | 0.00 |
| 800 | 185.0 | 18.717 | 0.89 | 0.86 | 0.93 | 0.95 | 0.92 | 0.90 | 0.00 | 0.02 | 0.01 | 0.00 | 0.01 |
| 840 | 194.6 | 18.936 | 0.89 | 0.84 | 0.93 | 0.96 | 0.91 | 0.90 | 0.01 | 0.03 | 0.01 | 0.01 | 0.01 |
| 880 | 206.0 | 18.961 | 0.88 | 0.82 | 0.93 | 0.95 | 0.91 | 0.89 | 0.01 | 0.03 | 0.01 | 0.01 | 0.01 |
| 920 | 219.5 | 19.044 | 0.88 | 0.83 | 0.93 | 0.95 | 0.91 | 0.89 | 0.01 | 0.02 | 0.01 | 0.01 | 0.01 |
| 960 | 231.8 | 19.051 | 0.87 | 0.81 | 0.91 | 0.95 | 0.90 | 0.88 | 0.01 | 0.03 | 0.01 | 0.01 | 0.01 |
| 1000 | 240.2 | 18.959 | 0.86 | 0.84 | 0.91 | 0.95 | 0.90 | 0.88 | 0.01 | 0.03 | 0.01 | 0.01 | 0.01 |
| 1040 | 257.0 | 18.984 | 0.85 | 0.83 | 0.91 | 0.95 | 0.90 | 0.87 | 0.01 | 0.02 | 0.01 | 0.01 | 0.01 |
| 1080 | 268.7 | 19.093 | 0.84 | 0.81 | 0.90 | 0.94 | 0.89 | 0.86 | 0.01 | 0.04 | 0.01 | 0.01 | 0.01 |
| 1120 | 273.9 | 19.137 | 0.82 | 0.76 | 0.89 | 0.92 | 0.87 | 0.84 | 0.01 | 0.03 | 0.01 | 0.01 | 0.01 |
| 1160 | 281.8 | 19.260 | 0.83 | 0.78 | 0.90 | 0.93 | 0.87 | 0.84 | 0.01 | 0.04 | 0.01 | 0.01 | 0.01 |
| 1200 | 300.3 | 19.103 | 0.82 | 0.78 | 0.88 | 0.93 | 0.87 | 0.84 | 0.01 | 0.06 | 0.01 | 0.01 | 0.01 |
| 1240 | 302.6 | 19.412 | 0.83 | 0.78 | 0.89 | 0.93 | 0.88 | 0.85 | 0.01 | 0.06 | 0.02 | 0.01 | 0.01 |
| 1280 | 314.5 | 19.605 | 0.81 | 0.75 | 0.88 | 0.93 | 0.85 | 0.83 | 0.01 | 0.05 | 0.03 | 0.02 | 0.01 |
| 1320 | 333.5 | 19.568 | 0.79 | 0.73 | 0.87 | 0.92 | 0.85 | 0.81 | 0.02 | 0.07 | 0.03 | 0.02 | 0.02 |
| 1360 | 352.8 | 19.455 | 0.78 | 0.76 | 0.88 | 0.93 | 0.83 | 0.81 | 0.01 | 0.07 | 0.02 | 0.02 | 0.01 |
| 1400 | 373.9 | 19.762 | 0.77 | 0.70 | 0.85 | 0.91 | 0.83 | 0.79 | 0.02 | 0.10 | 0.03 | 0.04 | 0.02 |
| 1440 | 391.9 | 19.858 | 0.75 | 0.69 | 0.83 | 0.89 | 0.82 | 0.78 | 0.02 | 0.12 | 0.04 | 0.05 | 0.02 |
| 1480 | 416.3 | 19.886 | 0.71 | 0.62 | 0.79 | 0.88 | 0.79 | 0.73 | 0.06 | 0.57 | 0.17 | 0.05 | 0.04 |
| 1520 | 460.8 | 20.386 | 0.58 | 0.46 | 0.72 | 0.82 | 0.70 | 0.62 | 0.24 | 1.43 | 0.26 | 0.15 | 0.13 |
| 1560 | 462.9 | 20.900 | 0.43 | 0.37 | 0.63 | 0.75 | 0.55 | 0.49 | 0.53 | 1.79 | 0.89 | 0.32 | 0.47 |
| 1600 | 504.4 | 21.204 | 0.32 | 0.28 | 0.60 | 0.70 | 0.48 | 0.40 | 1.23 | 2.60 | 0.73 | 0.64 | 0.62 |
| 1640 | 553.9 | 21.646 | 0.18 | 0.17 | 0.38 | 0.52 | 0.33 | 0.25 | 2.93 | 3.93 | 3.25 | 1.21 | 1.20 |
| 1680 | 571.0 | 21.937 | 0.09 | 0.14 | 0.15 | 0.44 | 0.27 | 0.17 | 4.80 | 4.99 | 7.19 | 1.97 | 1.83 |
| 1720 | 598.2 | 21.872 | 0.04 | 0.09 | 0.04 | 0.27 | 0.12 | 0.09 | 6.76 | 8.86 | 7.42 | 3.28 | 3.75 |
| 1760 | 623.0 | 22.170 | 0.02 | 0.04 | 0.03 | 0.11 | 0.04 | 0.04 | 9.51 | 10.03 | 6.88 | 4.47 | 6.68 |
| 1800 | 659.9 | 22.927 | 0.00 | 0.03 | 0.04 | 0.06 | 0.01 | 0.01 | 8.36 | 12.49 | 8.44 | 3.64 | 7.26 |
| 1840 | 675.4 | 23.644 | 0.00 | 0.02 | -0.01 | 0.04 | 0.02 | 0.01 | 11.89 | 15.35 | 10.72 | 8.74 | 8.71 |
| 1880 | 683.3 | 23.782 | 0.00 | 0.02 | 0.02 | 0.01 | -0.02 | 0.00 | 14.69 | 12.38 | 11.50 | 11.41 | 8.55 |
| 1920 | 706.4 | 24.153 | 0.00 | 0.01 | 0.00 | 0.02 | -0.01 | 0.00 | 14.83 | 12.40 | 13.13 | 9.07 | 8.65 |

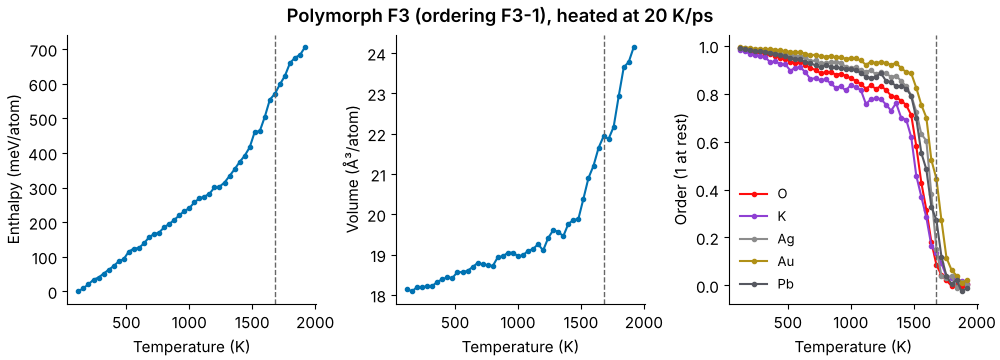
The enthalpy (from the first point), volume and each element's order as polymorph F3 (ordering F3-1) is heated at 20 K/ps in the learned potential. The dashed line, at 1680 K, is where the order's mean over the atoms falls under 0.25 for good.

Heated at 20 K/ps, the crystal lost its order at about 1680 K and flowed from there. A perfect crystal with no surface superheats at this rate, so it would melt below where it flowed.

Another run, with the order's mean over the atoms, and the least move among the elements:

| T (K) | Enthalpy (meV/atom) | V (Å³/atom) | Mean order | Move |
| --- | --- | --- | --- | --- |
| 120 | 0.0 | 18.078 | 0.99 | 0.00 |
| 160 | 10.2 | 18.142 | 0.99 | 0.00 |
| 200 | 20.2 | 18.168 | 0.98 | 0.00 |
| 240 | 31.7 | 18.295 | 0.98 | 0.00 |
| 280 | 40.2 | 18.199 | 0.97 | 0.00 |
| 320 | 52.3 | 18.289 | 0.97 | 0.00 |
| 360 | 62.2 | 18.307 | 0.96 | 0.00 |
| 400 | 72.1 | 18.362 | 0.96 | 0.00 |
| 440 | 79.3 | 18.343 | 0.96 | 0.00 |
| 480 | 94.6 | 18.512 | 0.95 | 0.00 |
| 520 | 103.4 | 18.483 | 0.94 | 0.00 |
| 560 | 116.3 | 18.457 | 0.93 | 0.00 |
| 600 | 130.6 | 18.630 | 0.93 | 0.00 |
| 640 | 140.5 | 18.704 | 0.92 | 0.00 |
| 680 | 153.9 | 18.845 | 0.91 | 0.00 |
| 720 | 157.4 | 18.770 | 0.91 | 0.00 |
| 760 | 172.6 | 18.805 | 0.90 | 0.00 |
| 800 | 178.7 | 18.764 | 0.90 | 0.00 |
| 840 | 199.2 | 19.047 | 0.90 | 0.00 |
| 880 | 208.7 | 18.818 | 0.89 | 0.00 |
| 920 | 212.6 | 18.975 | 0.89 | 0.01 |
| 960 | 219.5 | 18.987 | 0.90 | 0.01 |
| 1000 | 230.5 | 18.998 | 0.89 | 0.01 |
| 1040 | 254.5 | 19.133 | 0.86 | 0.01 |
| 1080 | 274.0 | 19.398 | 0.85 | 0.01 |
| 1120 | 274.6 | 19.207 | 0.83 | 0.01 |
| 1160 | 291.5 | 19.279 | 0.83 | 0.01 |
| 1200 | 286.7 | 19.225 | 0.84 | 0.02 |
| 1240 | 311.9 | 19.277 | 0.82 | 0.01 |
| 1280 | 332.5 | 19.487 | 0.82 | 0.01 |
| 1320 | 346.4 | 19.410 | 0.80 | 0.02 |
| 1360 | 360.1 | 19.656 | 0.78 | 0.01 |
| 1400 | 372.3 | 19.799 | 0.78 | 0.02 |
| 1440 | 386.8 | 19.752 | 0.76 | 0.03 |
| 1480 | 392.9 | 19.601 | 0.77 | 0.03 |
| 1520 | 409.7 | 19.745 | 0.74 | 0.03 |
| 1560 | 415.8 | 19.972 | 0.74 | 0.05 |
| 1600 | 442.4 | 20.257 | 0.74 | 0.04 |
| 1640 | 478.6 | 20.653 | 0.65 | 0.13 |
| 1680 | 555.5 | 21.040 | 0.34 | 0.80 |
| 1720 | 593.5 | 22.199 | 0.09 | 3.16 |
| 1760 | 617.7 | 23.045 | 0.02 | 5.59 |
| 1800 | 634.9 | 23.264 | 0.00 | 5.02 |
| 1840 | 669.3 | 23.287 | -0.01 | 9.58 |
| 1880 | 688.6 | 23.689 | 0.00 | 12.84 |
| 1920 | 707.6 | 24.894 | -0.02 | 11.28 |

Another run, with the order's mean over the atoms, and the least move among the elements:

| T (K) | Enthalpy (meV/atom) | V (Å³/atom) | Mean order | Move |
| --- | --- | --- | --- | --- |
| 120 | 0.0 | 18.116 | 0.99 | 0.00 |
| 160 | 8.3 | 18.102 | 0.98 | 0.00 |
| 200 | 20.4 | 18.197 | 0.98 | 0.00 |
| 240 | 30.1 | 18.202 | 0.97 | 0.00 |
| 280 | 41.3 | 18.209 | 0.97 | 0.00 |
| 320 | 51.2 | 18.364 | 0.96 | 0.00 |
| 360 | 65.2 | 18.297 | 0.96 | 0.00 |
| 400 | 72.6 | 18.416 | 0.95 | 0.00 |
| 440 | 85.2 | 18.406 | 0.95 | 0.00 |
| 480 | 91.7 | 18.513 | 0.95 | 0.00 |
| 520 | 108.1 | 18.584 | 0.94 | 0.00 |
| 560 | 124.9 | 18.667 | 0.93 | 0.00 |
| 600 | 127.6 | 18.637 | 0.93 | 0.00 |
| 640 | 135.8 | 18.608 | 0.91 | 0.00 |
| 680 | 154.1 | 18.616 | 0.91 | 0.00 |
| 720 | 161.4 | 18.723 | 0.91 | 0.00 |
| 760 | 177.4 | 18.864 | 0.90 | 0.00 |
| 800 | 185.2 | 18.925 | 0.89 | 0.00 |
| 840 | 193.4 | 19.048 | 0.89 | 0.00 |
| 880 | 209.9 | 19.017 | 0.89 | 0.01 |
| 920 | 208.2 | 18.900 | 0.89 | 0.01 |
| 960 | 226.9 | 19.006 | 0.87 | 0.01 |
| 1000 | 240.0 | 18.903 | 0.86 | 0.01 |
| 1040 | 253.4 | 19.059 | 0.86 | 0.00 |
| 1080 | 263.7 | 19.159 | 0.86 | 0.01 |
| 1120 | 281.5 | 19.256 | 0.86 | 0.01 |
| 1160 | 286.3 | 19.382 | 0.85 | 0.01 |
| 1200 | 293.4 | 19.231 | 0.85 | 0.01 |
| 1240 | 315.5 | 19.405 | 0.81 | 0.02 |
| 1280 | 336.3 | 19.604 | 0.82 | 0.01 |
| 1320 | 336.5 | 19.385 | 0.80 | 0.03 |
| 1360 | 354.7 | 19.541 | 0.81 | 0.02 |
| 1400 | 382.6 | 19.317 | 0.78 | 0.04 |
| 1440 | 399.2 | 19.530 | 0.74 | 0.02 |
| 1480 | 402.1 | 20.229 | 0.72 | 0.05 |
| 1520 | 423.2 | 20.222 | 0.72 | 0.07 |
| 1560 | 440.0 | 19.759 | 0.71 | 0.07 |
| 1600 | 469.0 | 20.099 | 0.58 | 0.23 |
| 1640 | 497.2 | 20.575 | 0.50 | 0.22 |
| 1680 | 540.1 | 21.182 | 0.28 | 0.91 |
| 1720 | 609.2 | 22.568 | 0.09 | 2.59 |
| 1760 | 631.3 | 23.304 | 0.03 | 2.89 |
| 1800 | 671.8 | 24.449 | 0.02 | 7.70 |
| 1840 | 670.2 | 24.495 | 0.01 | 9.12 |
| 1880 | 675.2 | 23.712 | 0.00 | 6.15 |
| 1920 | 719.6 | 23.068 | 0.00 | 5.18 |
| 1960 | 719.4 | 23.461 | 0.00 | 7.72 |

Read in the same way, the runs give:

| Run | Order lost (K) | Flows (K) |
| --- | --- | --- |
| 1 | 1680 | 1680 |
| 2 | 1720 | 1720 |
| 3 | 1720 | 1720 |

Over 3 independent heating runs the order was lost at 1707 ± 20 K. That error is the runs' scatter, and leaves out the potential's own. It is the standard error of the mean, or half the step between rows if that is larger.

#### The crystal beside its own melt

A second copy of the box was melted, and cooled to 1240 K. That melt and the crystal were each followed there for 8 ps at zero pressure. The enthalpy is from the crystal at rest. Errors are from five blocks, and are doubled, since blocks so short are correlated.

|  | Enthalpy (meV/atom) | V (Å³/atom) |
| --- | --- | --- |
| Crystal | 353.3 ± 3.7 | 19.432 ± 0.052 |
| Melt | 476.8 ± 5.5 | 22.396 ± 0.183 |

So the heat of melting at that temperature is 476.8 − 353.3 = 123 ± 7 meV per atom, and the volume changes by 22.396/19.432 − 1 = 15%. A melt that is thick at that temperature may not have had time to settle, which those errors leave out.

A surface takes away the barrier to melting, so such a melt was stacked on a slab of the crystal 24.8 Å thick, cut across the c axis where that leaves the least dipole. That gave 702 atoms, 40.6 Å long, with two interfaces of 366 Å². Copies settled for 4 ps at each temperature and then ran for 40 ps at zero pressure. Melting takes up heat and freezing gives it out, so the enthalpy shows which side grows. The table has it in meV per atom, from the mean of each run's first three values.

| Time (ps) | 990 K | 1110 K | 1230 K | 1360 K | 1480 K | 1600 K |
| --- | --- | --- | --- | --- | --- | --- |
| 1 | 1.4 | -1.9 | 2.6 | -1.0 | -14.0 | -15.1 |
| 3 | 0.1 | 0.4 | -0.5 | 1.3 | 3.7 | 5.0 |
| 5 | -1.4 | 1.5 | -2.1 | -0.3 | 10.3 | 10.1 |
| 7 | -5.7 | 4.4 | -8.4 | 1.9 | 27.9 | 22.5 |
| 9 | -1.7 | -2.5 | -1.9 | 10.7 | 28.4 | 19.8 |
| 11 | -2.0 | 8.1 | -6.0 | 19.1 | 35.2 | 33.0 |
| 13 | -4.1 | 10.6 | -2.9 | 18.3 | 44.4 | 30.0 |
| 15 | -3.8 | 8.7 | 6.1 | 33.5 | 38.8 | 22.1 |
| 17 | -4.9 | 2.2 | 14.0 | 42.6 | 40.2 | 25.7 |
| 19 | 2.5 | 7.6 | 23.6 | 38.9 | 43.4 | 41.3 |
| 21 | 2.0 | 6.9 | 4.1 | 48.6 | 36.1 | 34.7 |
| 23 | -7.4 | 5.3 | 2.3 | 47.9 | 34.3 | 35.1 |
| 25 | -0.1 | 7.2 | 6.4 | 61.1 | 33.9 | 36.7 |
| 27 | -2.5 | 10.4 | 5.2 | 54.1 | 39.7 | 35.2 |
| 29 | -2.6 | 9.7 | 6.1 | 53.7 | 41.1 | 36.7 |
| 31 | -11.3 | 5.0 | 8.8 | 53.3 | 54.8 | 16.5 |
| 33 | -4.3 | 2.2 | 9.3 | 70.0 | 44.4 | 17.0 |
| 35 | -11.9 | 7.9 | 12.1 | 57.8 | 46.6 | 37.1 |
| 37 | -12.8 | 12.1 | 7.4 | 59.5 | 44.8 | 44.8 |
| 39 | -9.9 | 7.9 | 20.6 | 60.3 | 42.0 | 35.0 |

The mean of the last three values, over the heat of melting of 123 meV per atom, is the run's rise, which is about the share of the box that melted between those times. It misses what melted sooner, so it can be small in a hot run whose slab has gone. Its error is from the scatter between successive values, taken 1.6 times since they are correlated. The table also gives the share of each element's atoms in the slab that ended within 1.5 Å of where they began, and the share of the melt's atoms within 0.7 Å of the crystal's lattice, carried on beyond its faces, at the start and at the end. A run melts if its rise is over 6% and over twice its error. If instead no element kept 30% of its places, its slab counts as gone, by melting while it settled, provided that a colder run melted. Otherwise it has only left its places, as sliding would do too. It grows if half the melt ends on the lattice, or if the enthalpy fell by 6% and the share on the lattice rose by 10 points, since a cold melt also gives out heat by relaxing.

| T (K) | Rise (%) | O kept (%) | K kept (%) | Ag kept (%) | Au kept (%) | Pb kept (%) | Melt on the lattice (%) | Verdict |
| --- | --- | --- | --- | --- | --- | --- | --- | --- |
| 990 | -9 ± 4 | 87 | 62 | 86 | 94 | 93 | 6 to 3 | steady |
| 1110 | 8 ± 3 | 78 | 50 | 72 | 83 | 87 | 3 to 3 | melts |
| 1230 | 11 ± 5 | 50 | 21 | 36 | 47 | 56 | 2 to 2 | melts |
| 1360 | 48 ± 6 | 6 | 3 | 6 | 8 | 8 | 3 to 5 | melts |
| 1480 | 36 ± 6 | 1 | 0 | 0 | 3 | 4 | 5 to 3 | melts |
| 1600 | 32 ± 8 | 0 | 0 | 3 | 3 | 4 | 2 to 3 | melts |

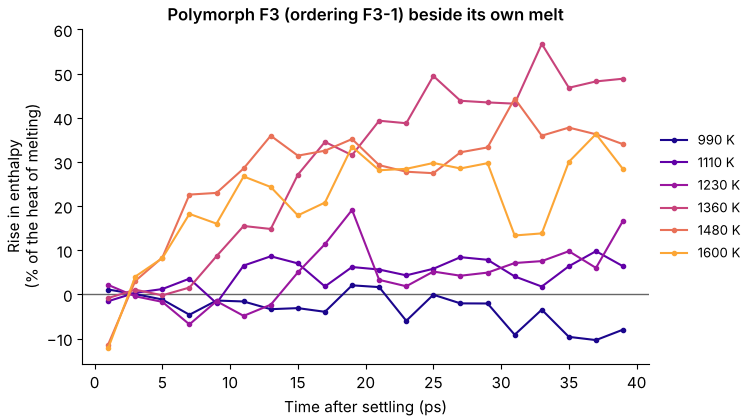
The enthalpy of a box of polymorph F3 (ordering F3-1) and its melt against time, at 6 temperatures, from each run's start and as a share of the heat of melting. A rising line is melting, and a falling one is growth or a relaxing melt. A level line is a slab that neither melts nor grows, or one that has already gone.

Beside its own melt it melted from 1110 K, and at 990 K did not clearly melt in 40 ps. It was never seen to grow, so the melting point may be well below 1110 K, and below runs in which the slab stood. A complex crystal grows far more slowly than it melts, and a slab this thin can melt a little below the bulk. This is melting to a liquid of the same composition, and a real sample may first split into other compounds, which takes longer than any of these runs.

#### Runs at fixed temperatures

Independent runs began from the crystal at rest. Each settled for 10 ps and was measured for 20 ps at zero pressure, and then ran for 20 ps in its mean cell with a weak thermostat, so that the vibrations are undisturbed. The temperatures were chosen from the runs above. The enthalpy is measured from the crystal at rest, and errors are from five blocks.

| T set (K) | T found (K) | Enthalpy (meV/atom) | V (Å³/atom) | a (Å) | b (Å) | c (Å) | α (°) | β (°) | γ (°) |
| --- | --- | --- | --- | --- | --- | --- | --- | --- | --- |
| 300 | 300 | 78.7 ± 0.7 | 18.319 ± 0.011 | 5.975 ± 0.003 | 6.617 ± 0.002 | 6.898 ± 0.007 | 62.49 ± 0.11 | 85.01 ± 0.10 | 79.96 ± 0.06 |
| 475 | 468 | 123.6 ± 1.0 | 18.453 ± 0.017 | 5.992 ± 0.004 | 6.644 ± 0.010 | 6.907 ± 0.013 | 62.41 ± 0.17 | 84.87 ± 0.11 | 79.90 ± 0.10 |
| 650 | 643 | 171.1 ± 1.6 | 18.641 ± 0.048 | 6.006 ± 0.004 | 6.659 ± 0.016 | 6.950 ± 0.008 | 62.34 ± 0.18 | 84.85 ± 0.12 | 79.92 ± 0.17 |
| 850 | 861 | 232.4 ± 1.7 | 18.874 ± 0.033 | 6.054 ± 0.005 | 6.725 ± 0.005 | 6.913 ± 0.007 | 62.34 ± 0.06 | 84.81 ± 0.45 | 79.97 ± 0.15 |
| 1025 | 1025 | 281.1 ± 2.4 | 19.139 ± 0.028 | 6.062 ± 0.008 | 6.786 ± 0.009 | 6.966 ± 0.029 | 61.94 ± 0.29 | 84.86 ± 0.11 | 79.85 ± 0.25 |

A run that is still changing shows a drift. These are successive tenths of each measured stretch, as the enthalpy in meV per atom and V in Å³ per atom.

| Tenth | 300 K | 475 K | 650 K | 850 K | 1025 K |
| --- | --- | --- | --- | --- | --- |
| 1 | 80.4, 18.357 | 130.3, 18.538 | 170.0, 18.799 | 242.5, 18.890 | 284.5, 19.057 |
| 2 | 75.5, 18.320 | 123.5, 18.450 | 171.3, 18.766 | 230.5, 18.783 | 282.0, 19.015 |
| 3 | 76.9, 18.263 | 121.1, 18.353 | 168.2, 18.620 | 226.3, 18.867 | 285.7, 19.185 |
| 4 | 79.0, 18.296 | 124.3, 18.518 | 168.4, 18.694 | 229.9, 18.891 | 280.9, 19.188 |
| 5 | 78.8, 18.286 | 123.1, 18.485 | 170.7, 18.613 | 242.3, 18.911 | 284.5, 19.213 |
| 6 | 75.7, 18.363 | 123.8, 18.409 | 164.3, 18.384 | 227.7, 18.956 | 270.7, 19.091 |
| 7 | 80.4, 18.285 | 123.7, 18.462 | 172.5, 18.493 | 222.7, 18.944 | 272.9, 19.166 |
| 8 | 82.5, 18.341 | 123.7, 18.517 | 172.6, 18.671 | 234.3, 18.957 | 274.8, 19.217 |
| 9 | 78.3, 18.332 | 124.5, 18.413 | 178.2, 18.656 | 238.5, 18.737 | 283.0, 19.044 |
| 10 | 79.1, 18.352 | 117.7, 18.389 | 175.0, 18.716 | 229.6, 18.803 | 292.1, 19.209 |

Straight lines were put through the runs at 300, 475, 650, 850 and 1025 K. They take the two coldest runs, and further ones for as long as the framework stands, no element diffuses and the relaxed frame stays within 3 meV per atom of the coldest's (below). A line's slope is Σ (T − T̄) y / Σ (T − T̄)², where T is the temperature found and Σ (T − T̄)² = 340377 K². With y = ln V, the volume's expansion is 20.325/340377 = 60 ± 4 × 10⁻⁶/K. The same for a, b and c gives 21 ± 2, 34 ± 5 and 11 ± 6 × 10⁻⁶/K. With y the enthalpy in meV, the heat capacity is 94900/340377 = 0.2788 meV/K per atom, or 3.24 ± 0.04 k. The errors are from the blocks' errors, or from the points' scatter about the line where that is larger. These are means over that range with classical nuclei, and a classical harmonic crystal has exactly 3 k.

#### Whether it survives

The last frame of each run was relaxed at 0 K, cell and all. A crystal that only vibrated returns to its starting energy, one that gathered defects ends above it, and an end below it is a lower structure or distortion that this box can hold. The framework counts as standing if the order's mean over the atoms is over 0.2 and some element's is over 0.3.

| T (K) | O order | K order | Ag order | Au order | Pb order | Mean order | Relaxed energy (meV/atom) | Relaxed V (Å³/atom) | Atoms off their sites |
| --- | --- | --- | --- | --- | --- | --- | --- | --- | --- |
| 300 | 0.96 | 0.94 | 0.98 | 0.98 | 0.97 | 0.96 | 0.0 | 18.013 | 0 |
| 475 | 0.95 | 0.93 | 0.97 | 0.98 | 0.96 | 0.95 | 0.0 | 18.013 | 0 |
| 650 | 0.91 | 0.88 | 0.95 | 0.96 | 0.93 | 0.92 | 0.0 | 18.013 | 0 |
| 850 | 0.88 | 0.85 | 0.93 | 0.96 | 0.91 | 0.89 | 0.0 | 18.015 | 0 |
| 1025 | 0.85 | 0.81 | 0.91 | 0.94 | 0.88 | 0.86 | 0.0 | 18.013 | 0 |

The framework stood for 50 ps at 300, 475, 650, 850 and 1025 K. Relaxed at 0 K, the last frame from 300, 475, 650, 850 and 1025 K returned to the starting structure. No element's own diffusion was resolved while the framework stood.

#### Thermal motion

The atoms' paths were followed over the last 40 ps of each run.

The mean squared displacement of O, in Å²:

| Time (ps) | 300 K | 475 K | 650 K | 850 K | 1025 K |
| --- | --- | --- | --- | --- | --- |
| 0.05 | 0.041 | 0.064 | 0.092 | 0.126 | 0.159 |
| 0.10 | 0.038 | 0.061 | 0.089 | 0.130 | 0.171 |
| 0.15 | 0.052 | 0.083 | 0.119 | 0.168 | 0.217 |
| 0.25 | 0.067 | 0.108 | 0.152 | 0.217 | 0.280 |
| 0.45 | 0.072 | 0.116 | 0.167 | 0.249 | 0.325 |
| 0.75 | 0.058 | 0.096 | 0.142 | 0.221 | 0.291 |
| 1.35 | 0.058 | 0.093 | 0.135 | 0.206 | 0.271 |
| 2.30 | 0.057 | 0.093 | 0.138 | 0.215 | 0.283 |
| 4.00 | 0.058 | 0.100 | 0.146 | 0.215 | 0.278 |
| 6.00 | 0.060 | 0.096 | 0.140 | 0.205 | 0.266 |
| 8.00 | 0.060 | 0.097 | 0.138 | 0.220 | 0.277 |
| 10.00 | 0.057 | 0.097 | 0.137 | 0.214 | 0.287 |
| 12.00 | 0.060 | 0.099 | 0.142 | 0.209 | 0.275 |
| 14.00 | 0.059 | 0.099 | 0.147 | 0.213 | 0.287 |
| 16.00 | 0.055 | 0.097 | 0.134 | 0.217 | 0.277 |

The mean squared displacement of K, in Å²:

| Time (ps) | 300 K | 475 K | 650 K | 850 K | 1025 K |
| --- | --- | --- | --- | --- | --- |
| 0.05 | 0.040 | 0.061 | 0.089 | 0.117 | 0.143 |
| 0.10 | 0.101 | 0.153 | 0.223 | 0.300 | 0.373 |
| 0.15 | 0.127 | 0.194 | 0.284 | 0.390 | 0.497 |
| 0.25 | 0.159 | 0.247 | 0.359 | 0.496 | 0.633 |
| 0.45 | 0.183 | 0.292 | 0.425 | 0.602 | 0.775 |
| 0.75 | 0.151 | 0.235 | 0.370 | 0.538 | 0.730 |
| 1.35 | 0.155 | 0.240 | 0.342 | 0.491 | 0.639 |
| 2.30 | 0.146 | 0.228 | 0.334 | 0.492 | 0.653 |
| 4.00 | 0.136 | 0.225 | 0.343 | 0.478 | 0.664 |
| 6.00 | 0.146 | 0.231 | 0.357 | 0.476 | 0.664 |
| 8.00 | 0.162 | 0.227 | 0.341 | 0.473 | 0.691 |
| 10.00 | 0.149 | 0.238 | 0.376 | 0.498 | 0.659 |
| 12.00 | 0.150 | 0.231 | 0.370 | 0.496 | 0.655 |
| 14.00 | 0.145 | 0.233 | 0.358 | 0.483 | 0.680 |
| 16.00 | 0.139 | 0.237 | 0.334 | 0.508 | 0.676 |

The mean squared displacement of Ag, in Å²:

| Time (ps) | 300 K | 475 K | 650 K | 850 K | 1025 K |
| --- | --- | --- | --- | --- | --- |
| 0.05 | 0.014 | 0.025 | 0.034 | 0.047 | 0.055 |
| 0.10 | 0.047 | 0.083 | 0.111 | 0.158 | 0.186 |
| 0.15 | 0.082 | 0.146 | 0.196 | 0.285 | 0.334 |
| 0.25 | 0.118 | 0.215 | 0.294 | 0.453 | 0.538 |
| 0.45 | 0.082 | 0.147 | 0.214 | 0.370 | 0.482 |
| 0.75 | 0.085 | 0.159 | 0.232 | 0.362 | 0.439 |
| 1.35 | 0.077 | 0.140 | 0.207 | 0.343 | 0.434 |
| 2.30 | 0.082 | 0.145 | 0.208 | 0.340 | 0.424 |
| 4.00 | 0.075 | 0.152 | 0.233 | 0.340 | 0.402 |
| 6.00 | 0.083 | 0.149 | 0.219 | 0.313 | 0.397 |
| 8.00 | 0.078 | 0.155 | 0.225 | 0.339 | 0.424 |
| 10.00 | 0.078 | 0.141 | 0.207 | 0.332 | 0.444 |
| 12.00 | 0.079 | 0.168 | 0.219 | 0.334 | 0.419 |
| 14.00 | 0.083 | 0.165 | 0.218 | 0.321 | 0.406 |
| 16.00 | 0.072 | 0.149 | 0.208 | 0.312 | 0.450 |

The mean squared displacement of Au, in Å²:

| Time (ps) | 300 K | 475 K | 650 K | 850 K | 1025 K |
| --- | --- | --- | --- | --- | --- |
| 0.05 | 0.009 | 0.014 | 0.019 | 0.026 | 0.032 |
| 0.10 | 0.029 | 0.049 | 0.066 | 0.087 | 0.107 |
| 0.15 | 0.053 | 0.090 | 0.120 | 0.159 | 0.197 |
| 0.25 | 0.085 | 0.146 | 0.194 | 0.259 | 0.327 |
| 0.45 | 0.079 | 0.134 | 0.183 | 0.259 | 0.337 |
| 0.75 | 0.060 | 0.104 | 0.148 | 0.213 | 0.272 |
| 1.35 | 0.067 | 0.114 | 0.154 | 0.218 | 0.274 |
| 2.30 | 0.063 | 0.108 | 0.152 | 0.210 | 0.270 |
| 4.00 | 0.061 | 0.117 | 0.158 | 0.200 | 0.266 |
| 6.00 | 0.067 | 0.109 | 0.146 | 0.201 | 0.254 |
| 8.00 | 0.066 | 0.118 | 0.142 | 0.211 | 0.290 |
| 10.00 | 0.061 | 0.116 | 0.152 | 0.194 | 0.286 |
| 12.00 | 0.059 | 0.109 | 0.152 | 0.203 | 0.260 |
| 14.00 | 0.068 | 0.106 | 0.156 | 0.203 | 0.270 |
| 16.00 | 0.061 | 0.109 | 0.139 | 0.194 | 0.277 |

The mean squared displacement of Pb, in Å²:

| Time (ps) | 300 K | 475 K | 650 K | 850 K | 1025 K |
| --- | --- | --- | --- | --- | --- |
| 0.05 | 0.008 | 0.013 | 0.018 | 0.025 | 0.030 |
| 0.10 | 0.026 | 0.042 | 0.058 | 0.081 | 0.097 |
| 0.15 | 0.046 | 0.073 | 0.102 | 0.143 | 0.172 |
| 0.25 | 0.072 | 0.114 | 0.162 | 0.235 | 0.287 |
| 0.45 | 0.076 | 0.121 | 0.173 | 0.266 | 0.339 |
| 0.75 | 0.059 | 0.097 | 0.140 | 0.220 | 0.279 |
| 1.35 | 0.056 | 0.086 | 0.124 | 0.196 | 0.248 |
| 2.30 | 0.056 | 0.088 | 0.132 | 0.215 | 0.272 |
| 4.00 | 0.053 | 0.096 | 0.140 | 0.220 | 0.261 |
| 6.00 | 0.058 | 0.095 | 0.131 | 0.196 | 0.246 |
| 8.00 | 0.059 | 0.092 | 0.134 | 0.222 | 0.265 |
| 10.00 | 0.058 | 0.094 | 0.131 | 0.214 | 0.275 |
| 12.00 | 0.059 | 0.091 | 0.134 | 0.212 | 0.255 |
| 14.00 | 0.058 | 0.095 | 0.141 | 0.198 | 0.271 |
| 16.00 | 0.055 | 0.094 | 0.130 | 0.222 | 0.250 |

U is the variance of an atom's position along one direction, for the atoms that kept to one site, with their mean position over each picosecond within 1 Å of it, and B = 8π²U is the thermal factor that diffraction would measure. Their errors are from the scatter among copies of one site, and from how far the run was off its temperature, and are doubled, since the copies don't move independently. The counts and the furthest move compare an atom's mean position in the last picosecond with that in the first, so they leave out vibration and fast turning. D is a sixth of the slope of the mean squared displacement, between a tenth and four tenths of the run. It is resolved if it's over three times its error, from resampling the atoms, and ten atoms went beyond 2 Å, or if it's over twice its error and five went beyond 6 Å. The element then diffuses if two went beyond 6 Å, and otherwise D is an upper limit. Short of that, it changes place if any atom went beyond 2 Å, and strays if over a quarter of its atoms didn't keep to one site. Otherwise it vibrates, off its site if half its atoms ended over 0.5 Å from any.

| T (K) | Element | Atoms | Kept one site | Median from a site (Å) | U (Å²) | B (Å²) | Over 2 Å | Over 6 Å | Furthest (Å) | D (cm²/s) | Verdict |
| --- | --- | --- | --- | --- | --- | --- | --- | --- | --- | --- | --- |
| 300 | O | 108 | 108 | 0.02 | 0.0097 ± 0.0001 | 0.77 ± 0.01 | 0 | 0 | 0.1 | not resolved | vibrates |
| 300 | K | 36 | 36 | 0.04 | 0.0240 ± 0.0009 | 1.89 ± 0.07 | 0 | 0 | 0.2 | not resolved | vibrates |
| 300 | Ag | 18 | 18 | 0.03 | 0.0134 ± 0.0005 | 1.06 ± 0.04 | 0 | 0 | 0.1 | not resolved | vibrates |
| 300 | Au | 18 | 18 | 0.03 | 0.0104 ± 0.0005 | 0.82 ± 0.04 | 0 | 0 | 0.1 | not resolved | vibrates |
| 300 | Pb | 54 | 54 | 0.03 | 0.0095 ± 0.0002 | 0.75 ± 0.01 | 0 | 0 | 0.1 | not resolved | vibrates |
| 475 | O | 108 | 108 | 0.04 | 0.0159 ± 0.0005 | 1.26 ± 0.04 | 0 | 0 | 0.2 | not resolved | vibrates |
| 475 | K | 36 | 36 | 0.05 | 0.0378 ± 0.0018 | 2.98 ± 0.14 | 0 | 0 | 0.3 | not resolved | vibrates |
| 475 | Ag | 18 | 18 | 0.03 | 0.0243 ± 0.0012 | 1.92 ± 0.09 | 0 | 0 | 0.2 | not resolved | vibrates |
| 475 | Au | 18 | 18 | 0.04 | 0.0178 ± 0.0009 | 1.41 ± 0.07 | 0 | 0 | 0.2 | not resolved | vibrates |
| 475 | Pb | 54 | 54 | 0.04 | 0.0154 ± 0.0005 | 1.21 ± 0.04 | 0 | 0 | 0.1 | not resolved | vibrates |
| 650 | O | 108 | 108 | 0.06 | 0.0232 ± 0.0006 | 1.83 ± 0.04 | 0 | 0 | 0.1 | not resolved | vibrates |
| 650 | K | 36 | 36 | 0.08 | 0.0575 ± 0.0019 | 4.54 ± 0.15 | 0 | 0 | 0.7 | not resolved | vibrates |
| 650 | Ag | 18 | 18 | 0.07 | 0.0345 ± 0.0014 | 2.73 ± 0.11 | 0 | 0 | 0.2 | not resolved | vibrates |
| 650 | Au | 18 | 18 | 0.06 | 0.0245 ± 0.0010 | 1.94 ± 0.08 | 0 | 0 | 0.2 | not resolved | vibrates |
| 650 | Pb | 54 | 54 | 0.07 | 0.0222 ± 0.0007 | 1.75 ± 0.06 | 0 | 0 | 0.2 | not resolved | vibrates |
| 850 | O | 108 | 108 | 0.07 | 0.0349 ± 0.0009 | 2.76 ± 0.07 | 0 | 0 | 0.3 | not resolved | vibrates |
| 850 | K | 36 | 36 | 0.07 | 0.0818 ± 0.0033 | 6.46 ± 0.26 | 0 | 0 | 0.7 | not resolved | vibrates |
| 850 | Ag | 18 | 18 | 0.09 | 0.0555 ± 0.0022 | 4.38 ± 0.17 | 0 | 0 | 0.3 | not resolved | vibrates |
| 850 | Au | 18 | 18 | 0.07 | 0.0348 ± 0.0016 | 2.75 ± 0.12 | 0 | 0 | 0.2 | not resolved | vibrates |
| 850 | Pb | 54 | 54 | 0.07 | 0.0342 ± 0.0010 | 2.70 ± 0.08 | 0 | 0 | 0.4 | not resolved | vibrates |
| 1025 | O | 108 | 108 | 0.10 | 0.0461 ± 0.0005 | 3.64 ± 0.04 | 0 | 0 | 0.3 | not resolved | vibrates |
| 1025 | K | 36 | 35 | 0.18 | 0.1096 ± 0.0035 | 8.66 ± 0.27 | 0 | 0 | 0.7 | not resolved | vibrates |
| 1025 | Ag | 18 | 18 | 0.12 | 0.0697 ± 0.0023 | 5.50 ± 0.18 | 0 | 0 | 0.4 | not resolved | vibrates |
| 1025 | Au | 18 | 18 | 0.08 | 0.0450 ± 0.0013 | 3.55 ± 0.10 | 0 | 0 | 0.2 | not resolved | vibrates |
| 1025 | Pb | 54 | 54 | 0.10 | 0.0433 ± 0.0008 | 3.42 ± 0.07 | 0 | 0 | 0.3 | not resolved | vibrates |

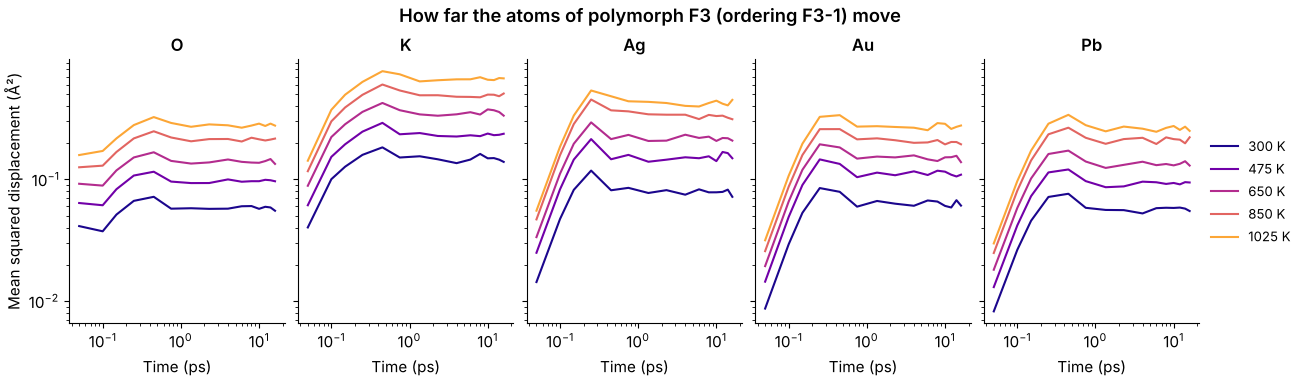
Each element's mean squared displacement against time in polymorph F3 (ordering F3-1), with no defects put in. A level line is bounded motion, such as vibration or a group's turning, and one that keeps rising is hopping, diffusion or the sliding of layers or chains.

#### Radial distributions

g(r) is the density of one element's atoms at a distance r from another's, over their mean density. It was gathered in the mean cell in steps of 0.05 Å, and is printed in steps of 0.1 Å from the first that isn't empty.

At 300 K:

| r (Å) | O–O | O–K | O–Ag | O–Au | O–Pb | K–K | K–Ag | K–Au | K–Pb | Ag–Ag | Ag–Au | Ag–Pb | Au–Au | Au–Pb | Pb–Pb |
| --- | --- | --- | --- | --- | --- | --- | --- | --- | --- | --- | --- | --- | --- | --- | --- |
| 1.85 | 0 | 0 | 0 | 0.10 | 0 | 0 | 0 | 0 | 0 | 0 | 0 | 0 | 0 | 0 | 0 |
| 1.95 | 0 | 0 | 0.81 | 6.68 | 0.01 | 0 | 0 | 0 | 0 | 0 | 0 | 0 | 0 | 0 | 0 |
| 2.05 | 0 | 0 | 8.76 | 8.55 | 1.36 | 0 | 0 | 0 | 0 | 0 | 0 | 0 | 0 | 0 | 0 |
| 2.15 | 0 | 0 | 4.80 | 0.33 | 7.60 | 0 | 0 | 0 | 0 | 0 | 0 | 0 | 0 | 0 | 0 |
| 2.25 | 0 | 0 | 0.20 | 0 | 8.77 | 0 | 0 | 0 | 0 | 0 | 0 | 0 | 0 | 0 | 0 |
| 2.35 | 0 | 0.02 | 0.01 | 0 | 4.98 | 0 | 0 | 0 | 0 | 0 | 0 | 0 | 0 | 0 | 0 |
| 2.45 | 0 | 0.45 | 0 | 0 | 2.21 | 0 | 0 | 0 | 0 | 0 | 0 | 0 | 0 | 0 | 0 |
| 2.55 | 0 | 2.81 | 0 | 0 | 1.37 | 0 | 0 | 0 | 0 | 0 | 0 | 0 | 0 | 0 | 0 |
| 2.65 | 0.12 | 5.96 | 0 | 0 | 0.85 | 0.04 | 0 | 0 | 0 | 0 | 0 | 0 | 0 | 0 | 0 |
| 2.75 | 0.99 | 6.66 | 0 | 0 | 0.49 | 0.36 | 0 | 0 | 0 | 0 | 0.03 | 0 | 0 | 0 | 0 |
| 2.85 | 2.51 | 4.63 | 0 | 0 | 0.22 | 3.04 | 0 | 0 | 0 | 0 | 0.21 | 0.01 | 0 | 0 | 0 |
| 2.95 | 2.77 | 2.45 | 0.05 | 0 | 0.07 | 6.96 | 0 | 0.01 | 0 | 0 | 0.74 | 0 | 0 | 0.03 | 0 |
| 3.05 | 2.01 | 1.13 | 0.13 | 0 | 0.03 | 6.92 | 0.07 | 0.12 | 0.03 | 0 | 3.14 | 0.08 | 0 | 0.15 | 0 |
| 3.15 | 2.27 | 0.40 | 0.49 | 0.03 | 0.01 | 2.80 | 0.40 | 0.81 | 0.57 | 0 | 6.18 | 0.49 | 0 | 0.84 | 0.01 |
| 3.25 | 2.92 | 0.18 | 1.08 | 0.26 | 0 | 0.76 | 1.47 | 2.26 | 2.03 | 0 | 7.82 | 2.00 | 0 | 2.18 | 0.49 |
| 3.35 | 2.50 | 0.06 | 2.18 | 1.03 | 0 | 0.09 | 2.61 | 3.38 | 2.27 | 0 | 7.31 | 5.39 | 0 | 3.95 | 3.05 |
| 3.45 | 1.32 | 0.02 | 2.58 | 2.31 | 0.03 | 0 | 3.37 | 3.82 | 1.04 | 0 | 5.20 | 7.46 | 0 | 6.54 | 5.83 |
| 3.55 | 0.57 | 0.01 | 2.31 | 3.02 | 0.18 | 0 | 3.46 | 3.12 | 1.03 | 0 | 2.78 | 5.09 | 0 | 5.85 | 5.23 |
| 3.65 | 0.17 | 0 | 1.24 | 2.12 | 0.49 | 0 | 2.18 | 1.61 | 2.11 | 0 | 1.06 | 2.61 | 0 | 2.02 | 2.33 |
| 3.75 | 0.05 | 0 | 0.45 | 0.98 | 0.87 | 0 | 1.19 | 0.59 | 2.48 | 0 | 0.24 | 2.64 | 0 | 1.20 | 0.38 |
| 3.85 | 0.02 | 0 | 0.14 | 0.25 | 1.16 | 0 | 0.63 | 0.30 | 2.27 | 0 | 0.09 | 2.33 | 0 | 1.81 | 0.29 |
| 3.95 | 0.29 | 0.01 | 0.14 | 0.13 | 1.61 | 0 | 0.22 | 0.22 | 2.09 | 0 | 0 | 1.37 | 0 | 1.97 | 0.51 |
| 4.05 | 0.52 | 0.06 | 0.33 | 0.35 | 1.98 | 0 | 0.41 | 0.74 | 1.99 | 0 | 0 | 0.48 | 0 | 1.63 | 0.81 |
| 4.15 | 0.62 | 0.22 | 0.62 | 0.74 | 1.63 | 0 | 0.89 | 1.48 | 1.77 | 0 | 0 | 0.15 | 0 | 0.87 | 0.96 |
| 4.25 | 1.00 | 0.46 | 0.78 | 0.90 | 0.82 | 0 | 1.61 | 1.95 | 1.72 | 0 | 0 | 0.02 | 0 | 0.28 | 0.94 |
| 4.35 | 1.25 | 0.55 | 0.77 | 0.84 | 0.31 | 0 | 2.20 | 2.32 | 2.06 | 0 | 0 | 0 | 0 | 0.09 | 0.67 |
| 4.45 | 1.10 | 0.35 | 0.87 | 0.69 | 0.08 | 0 | 2.15 | 2.13 | 2.18 | 0 | 0 | 0 | 0 | 0.01 | 0.38 |
| 4.55 | 1.11 | 0.25 | 1.59 | 1.50 | 0.03 | 0 | 2.44 | 2.18 | 1.52 | 0 | 0 | 0 | 0 | 0 | 0.15 |
| 4.65 | 1.27 | 0.60 | 2.30 | 2.32 | 0.01 | 0 | 2.19 | 2.05 | 1.03 | 0 | 0 | 0 | 0 | 0 | 0.05 |
| 4.75 | 1.48 | 1.36 | 1.59 | 1.65 | 0.03 | 0 | 1.91 | 1.84 | 1.19 | 0 | 0 | 0 | 0 | 0 | 0.01 |
| 4.85 | 1.56 | 2.37 | 0.92 | 1.08 | 0.14 | 0 | 1.63 | 1.37 | 1.38 | 0 | 0 | 0 | 0 | 0 | 0 |
| 4.95 | 1.22 | 3.07 | 1.03 | 1.20 | 0.36 | 0 | 1.20 | 0.89 | 1.46 | 0 | 0 | 0.01 | 0 | 0.01 | 0 |
| 5.05 | 0.67 | 3.23 | 1.39 | 1.34 | 0.79 | 0 | 0.69 | 0.68 | 1.66 | 0 | 0 | 0.03 | 0 | 0.07 | 0 |
| 5.15 | 0.31 | 2.45 | 1.78 | 1.37 | 1.54 | 0 | 0.35 | 0.33 | 1.90 | 0 | 0 | 0.17 | 0 | 0.19 | 0 |
| 5.25 | 0.27 | 1.54 | 2.05 | 1.33 | 2.10 | 0 | 0.14 | 0.11 | 1.87 | 0 | 0 | 0.33 | 0 | 0.51 | 0 |
| 5.35 | 0.35 | 1.28 | 2.11 | 1.56 | 2.03 | 0 | 0.06 | 0.07 | 1.38 | 0 | 0 | 0.68 | 0 | 0.83 | 0 |
| 5.45 | 0.60 | 1.26 | 1.55 | 1.96 | 1.62 | 0 | 0.22 | 0.03 | 0.80 | 0.03 | 0 | 1.07 | 0 | 1.12 | 0 |
| 5.55 | 0.92 | 1.09 | 0.87 | 1.72 | 1.30 | 0.01 | 0.54 | 0.14 | 0.38 | 0.05 | 0 | 1.54 | 0.07 | 1.26 | 0.04 |
| 5.65 | 0.92 | 0.85 | 0.58 | 1.15 | 1.08 | 0.06 | 1.24 | 0.45 | 0.16 | 0.46 | 0 | 2.01 | 0.36 | 1.61 | 0.24 |
| 5.75 | 0.73 | 0.71 | 0.57 | 0.83 | 0.84 | 0.34 | 1.77 | 1.04 | 0.12 | 0.84 | 0.01 | 2.20 | 1.07 | 2.38 | 0.77 |
| 5.85 | 0.72 | 0.76 | 0.75 | 0.73 | 0.73 | 0.97 | 1.58 | 1.59 | 0.15 | 1.93 | 0.29 | 1.90 | 2.15 | 2.55 | 1.82 |
| 5.95 | 0.90 | 0.69 | 0.71 | 0.57 | 0.81 | 1.62 | 1.63 | 1.70 | 0.26 | 2.79 | 1.26 | 1.71 | 2.47 | 2.22 | 2.47 |

At 475 K:

| r (Å) | O–O | O–K | O–Ag | O–Au | O–Pb | K–K | K–Ag | K–Au | K–Pb | Ag–Ag | Ag–Au | Ag–Pb | Au–Au | Au–Pb | Pb–Pb |
| --- | --- | --- | --- | --- | --- | --- | --- | --- | --- | --- | --- | --- | --- | --- | --- |
| 1.85 | 0 | 0 | 0.02 | 0.27 | 0 | 0 | 0 | 0 | 0 | 0 | 0 | 0 | 0 | 0 | 0 |
| 1.95 | 0 | 0 | 1.20 | 6.78 | 0.05 | 0 | 0 | 0 | 0 | 0 | 0 | 0 | 0 | 0 | 0 |
| 2.05 | 0 | 0 | 7.31 | 7.74 | 1.90 | 0 | 0 | 0 | 0 | 0 | 0 | 0 | 0 | 0 | 0 |
| 2.15 | 0 | 0 | 5.35 | 0.93 | 7.07 | 0 | 0 | 0 | 0 | 0 | 0 | 0 | 0 | 0 | 0 |
| 2.25 | 0 | 0 | 0.66 | 0.02 | 8.42 | 0 | 0 | 0 | 0 | 0 | 0 | 0 | 0 | 0 | 0 |
| 2.35 | 0 | 0.09 | 0.05 | 0 | 5.01 | 0 | 0 | 0 | 0 | 0 | 0 | 0 | 0 | 0 | 0 |
| 2.45 | 0 | 0.82 | 0 | 0 | 2.43 | 0 | 0 | 0 | 0 | 0 | 0 | 0 | 0 | 0 | 0 |
| 2.55 | 0.01 | 2.97 | 0 | 0 | 1.42 | 0 | 0 | 0 | 0 | 0 | 0 | 0 | 0 | 0 | 0 |
| 2.65 | 0.24 | 5.38 | 0 | 0 | 0.82 | 0.10 | 0 | 0 | 0 | 0 | 0 | 0 | 0 | 0 | 0 |
| 2.75 | 1.13 | 5.69 | 0 | 0 | 0.49 | 0.71 | 0 | 0 | 0 | 0 | 0.22 | 0 | 0 | 0 | 0 |
| 2.85 | 2.24 | 4.41 | 0.08 | 0 | 0.27 | 2.83 | 0.01 | 0 | 0 | 0 | 0.75 | 0.01 | 0 | 0 | 0 |
| 2.95 | 2.59 | 2.55 | 0.11 | 0 | 0.15 | 5.56 | 0.07 | 0.09 | 0 | 0 | 1.70 | 0.11 | 0 | 0.07 | 0 |
| 3.05 | 2.22 | 1.38 | 0.32 | 0.01 | 0.05 | 5.97 | 0.30 | 0.39 | 0.06 | 0 | 3.62 | 0.34 | 0 | 0.35 | 0 |
| 3.15 | 2.42 | 0.72 | 0.73 | 0.09 | 0.01 | 3.47 | 0.92 | 1.16 | 0.60 | 0 | 5.00 | 0.95 | 0 | 1.06 | 0.05 |
| 3.25 | 2.47 | 0.39 | 1.28 | 0.48 | 0.01 | 1.71 | 1.51 | 2.36 | 1.74 | 0 | 6.41 | 2.33 | 0 | 1.90 | 0.73 |
| 3.35 | 2.37 | 0.15 | 1.83 | 1.33 | 0.02 | 0.39 | 2.45 | 3.21 | 2.04 | 0 | 6.13 | 4.88 | 0 | 3.91 | 3.02 |
| 3.45 | 1.46 | 0.08 | 2.16 | 2.01 | 0.07 | 0.08 | 2.73 | 2.87 | 1.61 | 0 | 4.55 | 6.09 | 0 | 5.69 | 5.25 |
| 3.55 | 0.66 | 0.03 | 1.83 | 2.29 | 0.24 | 0.01 | 2.75 | 2.55 | 1.34 | 0 | 3.22 | 4.69 | 0 | 5.26 | 5.09 |
| 3.65 | 0.30 | 0.02 | 1.27 | 2.04 | 0.49 | 0 | 2.30 | 1.97 | 1.88 | 0 | 1.87 | 3.41 | 0 | 3.08 | 2.49 |
| 3.75 | 0.11 | 0.01 | 0.74 | 1.24 | 0.83 | 0 | 1.26 | 0.98 | 2.14 | 0 | 0.92 | 2.57 | 0 | 1.73 | 0.75 |
| 3.85 | 0.09 | 0 | 0.34 | 0.51 | 1.14 | 0 | 0.92 | 0.64 | 2.21 | 0 | 0.30 | 2.04 | 0 | 1.70 | 0.38 |
| 3.95 | 0.29 | 0.03 | 0.27 | 0.30 | 1.50 | 0 | 0.61 | 0.74 | 2.07 | 0 | 0.11 | 1.50 | 0 | 1.75 | 0.52 |
| 4.05 | 0.52 | 0.08 | 0.40 | 0.38 | 1.75 | 0 | 0.87 | 1.05 | 2.01 | 0 | 0.03 | 0.80 | 0 | 1.31 | 0.75 |
| 4.15 | 0.69 | 0.23 | 0.51 | 0.57 | 1.61 | 0 | 1.17 | 1.33 | 1.83 | 0 | 0.01 | 0.30 | 0 | 0.86 | 0.85 |
| 4.25 | 0.91 | 0.38 | 0.62 | 0.74 | 0.93 | 0 | 1.41 | 1.81 | 1.95 | 0 | 0.01 | 0.13 | 0 | 0.51 | 0.75 |
| 4.35 | 1.14 | 0.47 | 0.73 | 0.80 | 0.44 | 0 | 2.03 | 1.97 | 1.91 | 0 | 0 | 0.06 | 0 | 0.18 | 0.74 |
| 4.45 | 1.16 | 0.41 | 1.06 | 0.95 | 0.15 | 0 | 2.09 | 1.97 | 1.81 | 0 | 0 | 0.01 | 0 | 0.08 | 0.43 |
| 4.55 | 1.23 | 0.51 | 1.55 | 1.56 | 0.06 | 0 | 1.96 | 2.05 | 1.47 | 0 | 0 | 0.01 | 0 | 0.03 | 0.22 |
| 4.65 | 1.25 | 0.80 | 1.88 | 1.91 | 0.02 | 0 | 1.93 | 1.75 | 1.26 | 0 | 0 | 0 | 0 | 0.01 | 0.10 |
| 4.75 | 1.36 | 1.40 | 1.73 | 1.78 | 0.05 | 0 | 1.83 | 1.57 | 1.32 | 0 | 0 | 0 | 0 | 0.01 | 0.04 |
| 4.85 | 1.38 | 2.17 | 1.23 | 1.37 | 0.17 | 0 | 1.34 | 1.36 | 1.45 | 0 | 0 | 0.01 | 0 | 0.01 | 0.01 |
| 4.95 | 1.10 | 2.74 | 1.15 | 1.15 | 0.41 | 0 | 1.13 | 1.04 | 1.53 | 0 | 0 | 0.03 | 0 | 0.05 | 0 |
| 5.05 | 0.79 | 2.72 | 1.25 | 1.20 | 0.86 | 0 | 0.83 | 0.64 | 1.62 | 0 | 0 | 0.08 | 0 | 0.11 | 0 |
| 5.15 | 0.46 | 2.36 | 1.58 | 1.29 | 1.41 | 0 | 0.58 | 0.53 | 1.80 | 0 | 0 | 0.21 | 0 | 0.28 | 0 |
| 5.25 | 0.36 | 1.87 | 1.95 | 1.33 | 1.83 | 0 | 0.40 | 0.33 | 1.62 | 0.02 | 0 | 0.41 | 0.02 | 0.50 | 0 |
| 5.35 | 0.41 | 1.39 | 2.01 | 1.66 | 1.93 | 0 | 0.22 | 0.14 | 1.29 | 0.03 | 0 | 0.67 | 0 | 0.75 | 0 |
| 5.45 | 0.60 | 1.23 | 1.56 | 1.81 | 1.64 | 0 | 0.41 | 0.11 | 0.92 | 0.04 | 0 | 1.08 | 0.04 | 0.96 | 0.02 |
| 5.55 | 0.77 | 1.15 | 1.07 | 1.66 | 1.36 | 0.04 | 0.75 | 0.22 | 0.56 | 0.29 | 0 | 1.45 | 0.32 | 1.30 | 0.08 |
| 5.65 | 0.83 | 0.94 | 0.78 | 1.25 | 1.10 | 0.13 | 0.96 | 0.56 | 0.31 | 0.40 | 0.02 | 1.76 | 0.56 | 1.63 | 0.33 |
| 5.75 | 0.82 | 0.85 | 0.64 | 0.86 | 0.91 | 0.43 | 1.50 | 0.91 | 0.24 | 1.14 | 0.22 | 1.99 | 1.05 | 2.08 | 0.88 |
| 5.85 | 0.78 | 0.79 | 0.63 | 0.74 | 0.84 | 0.86 | 1.58 | 1.42 | 0.22 | 1.66 | 0.61 | 1.85 | 1.62 | 2.51 | 1.53 |
| 5.95 | 0.85 | 0.70 | 0.65 | 0.58 | 0.90 | 1.30 | 1.52 | 1.62 | 0.26 | 2.15 | 1.65 | 1.77 | 2.11 | 2.31 | 2.05 |

At 650 K:

| r (Å) | O–O | O–K | O–Ag | O–Au | O–Pb | K–K | K–Ag | K–Au | K–Pb | Ag–Ag | Ag–Au | Ag–Pb | Au–Au | Au–Pb | Pb–Pb |
| --- | --- | --- | --- | --- | --- | --- | --- | --- | --- | --- | --- | --- | --- | --- | --- |
| 1.85 | 0 | 0 | 0.03 | 0.44 | 0 | 0 | 0 | 0 | 0 | 0 | 0 | 0 | 0 | 0 | 0 |
| 1.95 | 0 | 0 | 1.34 | 6.50 | 0.13 | 0 | 0 | 0 | 0 | 0 | 0 | 0 | 0 | 0 | 0 |
| 2.05 | 0 | 0 | 6.27 | 7.58 | 2.45 | 0 | 0 | 0 | 0 | 0 | 0 | 0 | 0 | 0 | 0 |
| 2.15 | 0 | 0 | 5.13 | 1.30 | 6.79 | 0 | 0 | 0 | 0 | 0 | 0 | 0 | 0 | 0 | 0 |
| 2.25 | 0 | 0.01 | 1.48 | 0.05 | 7.69 | 0 | 0 | 0 | 0 | 0 | 0 | 0 | 0 | 0 | 0 |
| 2.35 | 0 | 0.29 | 0.25 | 0 | 4.98 | 0 | 0 | 0 | 0 | 0 | 0 | 0 | 0 | 0 | 0 |
| 2.45 | 0 | 1.39 | 0.02 | 0 | 2.68 | 0 | 0 | 0 | 0 | 0 | 0 | 0 | 0 | 0 | 0 |
| 2.55 | 0.04 | 3.32 | 0.01 | 0 | 1.52 | 0.02 | 0 | 0 | 0 | 0 | 0 | 0 | 0 | 0 | 0 |
| 2.65 | 0.36 | 4.72 | 0.03 | 0 | 0.87 | 0.24 | 0 | 0 | 0 | 0 | 0.09 | 0 | 0 | 0 | 0 |
| 2.75 | 1.05 | 4.72 | 0.04 | 0 | 0.45 | 1.07 | 0 | 0 | 0 | 0 | 0.56 | 0.01 | 0 | 0.01 | 0 |
| 2.85 | 2.04 | 3.88 | 0.08 | 0 | 0.31 | 2.60 | 0.03 | 0.03 | 0 | 0 | 1.11 | 0.07 | 0 | 0.02 | 0 |
| 2.95 | 2.42 | 2.71 | 0.21 | 0 | 0.18 | 4.63 | 0.16 | 0.16 | 0.02 | 0 | 2.14 | 0.12 | 0 | 0.24 | 0 |
| 3.05 | 2.48 | 1.57 | 0.40 | 0.08 | 0.11 | 5.20 | 0.34 | 0.50 | 0.17 | 0 | 4.13 | 0.57 | 0 | 0.67 | 0.02 |
| 3.15 | 2.55 | 0.96 | 0.80 | 0.24 | 0.05 | 3.42 | 1.01 | 1.28 | 0.72 | 0 | 4.43 | 1.05 | 0 | 1.15 | 0.18 |
| 3.25 | 2.37 | 0.51 | 1.18 | 0.59 | 0.04 | 2.23 | 1.71 | 2.02 | 1.54 | 0 | 5.53 | 2.35 | 0 | 1.92 | 1.01 |
| 3.35 | 2.01 | 0.33 | 1.62 | 1.20 | 0.04 | 0.98 | 2.26 | 2.83 | 1.96 | 0 | 4.91 | 3.94 | 0 | 3.17 | 2.98 |
| 3.45 | 1.44 | 0.16 | 1.80 | 1.88 | 0.12 | 0.25 | 2.42 | 2.92 | 1.80 | 0 | 4.53 | 5.23 | 0 | 4.81 | 4.46 |
| 3.55 | 0.85 | 0.08 | 1.77 | 2.00 | 0.27 | 0.12 | 2.51 | 2.25 | 1.66 | 0 | 3.35 | 4.86 | 0 | 5.29 | 4.56 |
| 3.65 | 0.42 | 0.04 | 1.20 | 1.94 | 0.47 | 0.02 | 2.07 | 1.76 | 1.60 | 0 | 2.09 | 3.76 | 0 | 3.69 | 2.85 |
| 3.75 | 0.20 | 0.03 | 0.93 | 1.28 | 0.75 | 0 | 1.48 | 1.37 | 1.99 | 0 | 1.18 | 2.88 | 0 | 2.21 | 1.24 |
| 3.85 | 0.13 | 0.01 | 0.65 | 0.66 | 1.14 | 0 | 1.14 | 1.03 | 2.04 | 0 | 0.71 | 2.11 | 0 | 1.65 | 0.56 |
| 3.95 | 0.36 | 0.06 | 0.40 | 0.46 | 1.41 | 0 | 0.95 | 0.99 | 2.06 | 0 | 0.21 | 1.46 | 0 | 1.45 | 0.53 |
| 4.05 | 0.57 | 0.13 | 0.43 | 0.46 | 1.58 | 0 | 1.20 | 1.35 | 2.10 | 0 | 0.12 | 0.88 | 0 | 1.30 | 0.67 |
| 4.15 | 0.63 | 0.21 | 0.50 | 0.47 | 1.46 | 0 | 1.22 | 1.39 | 1.84 | 0 | 0.05 | 0.47 | 0 | 0.94 | 0.76 |
| 4.25 | 0.92 | 0.34 | 0.56 | 0.68 | 1.06 | 0 | 1.35 | 1.63 | 1.83 | 0 | 0.02 | 0.25 | 0 | 0.56 | 0.72 |
| 4.35 | 1.08 | 0.41 | 0.69 | 0.83 | 0.54 | 0 | 1.74 | 1.74 | 1.81 | 0 | 0 | 0.13 | 0 | 0.26 | 0.65 |
| 4.45 | 1.11 | 0.50 | 0.93 | 1.01 | 0.27 | 0 | 1.95 | 1.70 | 1.66 | 0 | 0 | 0.05 | 0 | 0.18 | 0.53 |
| 4.55 | 1.18 | 0.62 | 1.39 | 1.40 | 0.11 | 0 | 1.81 | 1.77 | 1.61 | 0 | 0 | 0.03 | 0 | 0.08 | 0.30 |
| 4.65 | 1.26 | 0.95 | 1.73 | 1.85 | 0.07 | 0 | 1.70 | 1.50 | 1.41 | 0 | 0 | 0 | 0 | 0.02 | 0.15 |
| 4.75 | 1.28 | 1.46 | 1.77 | 1.74 | 0.09 | 0 | 1.61 | 1.59 | 1.49 | 0 | 0 | 0.02 | 0 | 0 | 0.05 |
| 4.85 | 1.29 | 2.06 | 1.47 | 1.48 | 0.22 | 0 | 1.36 | 1.35 | 1.52 | 0 | 0 | 0.04 | 0 | 0.02 | 0.04 |
| 4.95 | 1.09 | 2.41 | 1.29 | 1.18 | 0.41 | 0 | 1.18 | 1.03 | 1.61 | 0 | 0 | 0.07 | 0 | 0.05 | 0.01 |
| 5.05 | 0.81 | 2.50 | 1.26 | 1.22 | 0.82 | 0 | 0.85 | 0.85 | 1.57 | 0 | 0 | 0.16 | 0 | 0.18 | 0 |
| 5.15 | 0.61 | 2.19 | 1.41 | 1.27 | 1.24 | 0 | 0.72 | 0.63 | 1.48 | 0 | 0 | 0.24 | 0 | 0.31 | 0 |
| 5.25 | 0.48 | 1.83 | 1.81 | 1.35 | 1.69 | 0 | 0.52 | 0.48 | 1.41 | 0 | 0 | 0.43 | 0.05 | 0.47 | 0 |
| 5.35 | 0.48 | 1.57 | 1.89 | 1.57 | 1.83 | 0.02 | 0.45 | 0.27 | 1.28 | 0.10 | 0 | 0.69 | 0.02 | 0.63 | 0.01 |
| 5.45 | 0.57 | 1.35 | 1.54 | 1.67 | 1.67 | 0.03 | 0.49 | 0.27 | 0.99 | 0.22 | 0.01 | 1.00 | 0.19 | 0.93 | 0.05 |
| 5.55 | 0.72 | 1.18 | 1.25 | 1.63 | 1.40 | 0.08 | 0.73 | 0.34 | 0.69 | 0.22 | 0.03 | 1.34 | 0.26 | 1.20 | 0.13 |
| 5.65 | 0.81 | 1.05 | 0.84 | 1.35 | 1.15 | 0.25 | 1.01 | 0.58 | 0.48 | 0.81 | 0.07 | 1.66 | 0.75 | 1.53 | 0.41 |
| 5.75 | 0.78 | 0.92 | 0.71 | 0.95 | 1.01 | 0.44 | 1.27 | 0.90 | 0.32 | 1.07 | 0.23 | 1.77 | 1.19 | 2.03 | 0.82 |
| 5.85 | 0.80 | 0.80 | 0.71 | 0.75 | 0.90 | 0.77 | 1.53 | 1.37 | 0.27 | 1.36 | 0.63 | 1.83 | 1.49 | 2.32 | 1.25 |
| 5.95 | 0.80 | 0.73 | 0.63 | 0.63 | 0.97 | 1.04 | 1.45 | 1.48 | 0.32 | 1.74 | 1.78 | 1.80 | 1.40 | 2.29 | 1.82 |

At 850 K:

| r (Å) | O–O | O–K | O–Ag | O–Au | O–Pb | K–K | K–Ag | K–Au | K–Pb | Ag–Ag | Ag–Au | Ag–Pb | Au–Au | Au–Pb | Pb–Pb |
| --- | --- | --- | --- | --- | --- | --- | --- | --- | --- | --- | --- | --- | --- | --- | --- |
| 1.85 | 0 | 0 | 0.07 | 0.66 | 0 | 0 | 0 | 0 | 0 | 0 | 0 | 0 | 0 | 0 | 0 |
| 1.95 | 0 | 0 | 1.90 | 6.48 | 0.40 | 0 | 0 | 0 | 0 | 0 | 0 | 0 | 0 | 0 | 0 |
| 2.05 | 0 | 0 | 5.52 | 6.94 | 2.63 | 0 | 0 | 0 | 0 | 0 | 0 | 0 | 0 | 0 | 0 |
| 2.15 | 0 | 0.01 | 4.58 | 1.85 | 6.66 | 0 | 0 | 0 | 0 | 0 | 0 | 0 | 0 | 0 | 0 |
| 2.25 | 0 | 0.07 | 2.01 | 0.11 | 7.13 | 0 | 0 | 0 | 0 | 0 | 0 | 0 | 0 | 0 | 0 |
| 2.35 | 0 | 0.45 | 0.40 | 0 | 4.83 | 0 | 0 | 0 | 0 | 0 | 0 | 0 | 0 | 0 | 0 |
| 2.45 | 0.01 | 1.56 | 0.15 | 0 | 2.76 | 0 | 0 | 0 | 0 | 0 | 0 | 0 | 0 | 0 | 0 |
| 2.55 | 0.08 | 3.06 | 0.07 | 0 | 1.55 | 0.03 | 0 | 0 | 0 | 0 | 0.10 | 0.01 | 0 | 0 | 0 |
| 2.65 | 0.42 | 4.04 | 0.08 | 0 | 0.92 | 0.23 | 0 | 0 | 0 | 0 | 0.24 | 0.01 | 0 | 0.01 | 0 |
| 2.75 | 1.09 | 4.22 | 0.14 | 0 | 0.57 | 1.14 | 0.03 | 0.01 | 0 | 0 | 1.03 | 0.03 | 0 | 0.05 | 0 |
| 2.85 | 1.86 | 3.41 | 0.25 | 0.03 | 0.39 | 2.41 | 0.07 | 0.16 | 0.01 | 0 | 1.81 | 0.16 | 0 | 0.11 | 0 |
| 2.95 | 2.46 | 2.73 | 0.47 | 0.03 | 0.24 | 3.53 | 0.33 | 0.31 | 0.02 | 0 | 2.84 | 0.34 | 0 | 0.26 | 0.01 |
| 3.05 | 2.39 | 1.87 | 0.62 | 0.12 | 0.13 | 4.15 | 0.73 | 0.95 | 0.24 | 0 | 3.83 | 0.78 | 0 | 0.53 | 0.05 |
| 3.15 | 2.35 | 1.22 | 0.91 | 0.27 | 0.10 | 3.71 | 1.05 | 1.61 | 0.66 | 0 | 3.58 | 1.43 | 0 | 1.16 | 0.32 |
| 3.25 | 2.26 | 0.72 | 1.25 | 0.67 | 0.08 | 2.45 | 1.41 | 2.15 | 1.25 | 0 | 4.19 | 2.47 | 0 | 2.14 | 1.17 |
| 3.35 | 1.94 | 0.48 | 1.40 | 1.09 | 0.12 | 1.58 | 1.93 | 2.50 | 1.58 | 0 | 4.45 | 4.12 | 0 | 3.17 | 2.72 |
| 3.45 | 1.42 | 0.27 | 1.50 | 1.66 | 0.18 | 0.80 | 2.36 | 2.65 | 1.99 | 0 | 3.30 | 4.62 | 0 | 4.30 | 4.10 |
| 3.55 | 1.01 | 0.17 | 1.33 | 1.81 | 0.29 | 0.27 | 2.20 | 2.15 | 1.76 | 0 | 2.70 | 4.08 | 0 | 4.47 | 4.21 |
| 3.65 | 0.53 | 0.10 | 1.18 | 1.75 | 0.57 | 0.15 | 2.22 | 1.73 | 1.84 | 0 | 2.36 | 3.60 | 0 | 3.68 | 2.85 |
| 3.75 | 0.30 | 0.08 | 0.93 | 1.30 | 0.72 | 0.04 | 1.68 | 1.43 | 1.93 | 0 | 1.67 | 2.73 | 0 | 2.57 | 1.65 |
| 3.85 | 0.28 | 0.05 | 0.61 | 0.88 | 0.99 | 0.01 | 1.45 | 1.16 | 1.98 | 0 | 1.43 | 1.93 | 0 | 1.85 | 0.91 |
| 3.95 | 0.41 | 0.07 | 0.55 | 0.62 | 1.23 | 0 | 1.09 | 1.40 | 2.07 | 0 | 0.65 | 1.56 | 0 | 1.52 | 0.63 |
| 4.05 | 0.59 | 0.15 | 0.44 | 0.53 | 1.39 | 0 | 1.18 | 1.30 | 1.98 | 0 | 0.53 | 1.04 | 0 | 1.20 | 0.58 |
| 4.15 | 0.73 | 0.25 | 0.55 | 0.58 | 1.30 | 0 | 1.37 | 1.43 | 1.87 | 0 | 0.24 | 0.69 | 0 | 0.92 | 0.67 |
| 4.25 | 0.86 | 0.33 | 0.53 | 0.69 | 1.09 | 0 | 1.40 | 1.61 | 1.76 | 0 | 0.06 | 0.49 | 0 | 0.68 | 0.66 |
| 4.35 | 1.02 | 0.48 | 0.71 | 0.84 | 0.73 | 0 | 1.57 | 1.66 | 1.76 | 0 | 0.05 | 0.20 | 0 | 0.41 | 0.57 |
| 4.45 | 1.15 | 0.57 | 0.96 | 1.11 | 0.38 | 0 | 1.58 | 1.62 | 1.67 | 0 | 0.06 | 0.12 | 0 | 0.33 | 0.40 |
| 4.55 | 1.15 | 0.78 | 1.41 | 1.37 | 0.22 | 0 | 1.55 | 1.48 | 1.63 | 0 | 0 | 0.08 | 0 | 0.16 | 0.32 |
| 4.65 | 1.17 | 1.01 | 1.61 | 1.72 | 0.15 | 0 | 1.65 | 1.56 | 1.57 | 0 | 0 | 0.07 | 0 | 0.11 | 0.20 |
| 4.75 | 1.18 | 1.40 | 1.67 | 1.66 | 0.17 | 0 | 1.45 | 1.30 | 1.31 | 0 | 0 | 0.03 | 0 | 0.07 | 0.19 |
| 4.85 | 1.11 | 1.74 | 1.46 | 1.48 | 0.28 | 0 | 1.30 | 1.21 | 1.58 | 0 | 0 | 0.08 | 0 | 0.07 | 0.09 |
| 4.95 | 1.02 | 2.07 | 1.39 | 1.24 | 0.48 | 0 | 1.15 | 1.03 | 1.63 | 0 | 0 | 0.13 | 0 | 0.07 | 0.04 |
| 5.05 | 0.82 | 2.17 | 1.39 | 1.23 | 0.80 | 0 | 0.93 | 0.84 | 1.53 | 0 | 0 | 0.22 | 0.02 | 0.18 | 0.02 |
| 5.15 | 0.70 | 2.02 | 1.48 | 1.16 | 1.09 | 0 | 0.83 | 0.62 | 1.60 | 0 | 0 | 0.30 | 0 | 0.32 | 0.01 |
| 5.25 | 0.57 | 1.92 | 1.60 | 1.30 | 1.47 | 0.01 | 0.72 | 0.50 | 1.37 | 0.09 | 0.01 | 0.46 | 0.02 | 0.47 | 0.02 |
| 5.35 | 0.53 | 1.67 | 1.68 | 1.51 | 1.58 | 0.03 | 0.78 | 0.41 | 1.17 | 0.12 | 0.01 | 0.70 | 0.05 | 0.62 | 0.04 |
| 5.45 | 0.61 | 1.48 | 1.53 | 1.59 | 1.57 | 0.04 | 0.72 | 0.37 | 0.94 | 0.23 | 0.05 | 0.95 | 0.12 | 0.74 | 0.12 |
| 5.55 | 0.67 | 1.32 | 1.23 | 1.58 | 1.40 | 0.10 | 0.85 | 0.45 | 0.81 | 0.52 | 0.08 | 1.15 | 0.38 | 1.19 | 0.24 |
| 5.65 | 0.75 | 1.13 | 0.95 | 1.36 | 1.24 | 0.27 | 0.98 | 0.57 | 0.63 | 0.80 | 0.22 | 1.45 | 0.58 | 1.68 | 0.50 |
| 5.75 | 0.78 | 1.09 | 0.82 | 1.07 | 1.11 | 0.44 | 1.17 | 0.85 | 0.50 | 0.94 | 0.50 | 1.55 | 1.00 | 2.00 | 0.76 |
| 5.85 | 0.81 | 0.91 | 0.73 | 0.83 | 1.04 | 0.67 | 1.20 | 1.11 | 0.41 | 1.00 | 1.04 | 1.61 | 1.12 | 2.16 | 1.10 |
| 5.95 | 0.80 | 0.80 | 0.70 | 0.75 | 1.03 | 0.94 | 1.24 | 1.31 | 0.45 | 1.52 | 1.95 | 1.68 | 1.51 | 2.14 | 1.42 |

At 1025 K:

| r (Å) | O–O | O–K | O–Ag | O–Au | O–Pb | K–K | K–Ag | K–Au | K–Pb | Ag–Ag | Ag–Au | Ag–Pb | Au–Au | Au–Pb | Pb–Pb |
| --- | --- | --- | --- | --- | --- | --- | --- | --- | --- | --- | --- | --- | --- | --- | --- |
| 1.85 | 0 | 0 | 0.13 | 1.17 | 0 | 0 | 0 | 0 | 0 | 0 | 0 | 0 | 0 | 0 | 0 |
| 1.95 | 0 | 0 | 1.75 | 5.97 | 0.48 | 0 | 0 | 0 | 0 | 0 | 0 | 0 | 0 | 0 | 0 |
| 2.05 | 0 | 0 | 4.72 | 6.46 | 3.13 | 0 | 0 | 0 | 0 | 0 | 0 | 0 | 0 | 0 | 0 |
| 2.15 | 0 | 0.01 | 4.56 | 2.19 | 6.49 | 0 | 0 | 0 | 0 | 0 | 0 | 0 | 0 | 0 | 0 |
| 2.25 | 0 | 0.14 | 2.32 | 0.41 | 6.64 | 0 | 0 | 0 | 0 | 0 | 0 | 0 | 0 | 0 | 0 |
| 2.35 | 0 | 0.68 | 0.84 | 0.01 | 4.68 | 0 | 0 | 0 | 0 | 0 | 0 | 0 | 0 | 0 | 0 |
| 2.45 | 0.03 | 1.76 | 0.31 | 0 | 2.81 | 0.02 | 0 | 0 | 0 | 0 | 0 | 0 | 0 | 0 | 0 |
| 2.55 | 0.14 | 2.84 | 0.08 | 0 | 1.69 | 0.13 | 0 | 0 | 0 | 0 | 0.24 | 0 | 0 | 0 | 0 |
| 2.65 | 0.49 | 3.50 | 0.14 | 0.01 | 1.01 | 0.38 | 0 | 0.02 | 0 | 0 | 0.41 | 0.02 | 0 | 0 | 0 |
| 2.75 | 1.06 | 3.69 | 0.18 | 0.02 | 0.61 | 1.10 | 0.06 | 0.09 | 0 | 0 | 1.20 | 0.15 | 0 | 0.06 | 0 |
| 2.85 | 1.72 | 3.24 | 0.31 | 0.01 | 0.38 | 2.16 | 0.15 | 0.35 | 0.01 | 0 | 2.00 | 0.21 | 0 | 0.17 | 0 |
| 2.95 | 2.36 | 2.54 | 0.52 | 0.11 | 0.28 | 2.92 | 0.68 | 0.50 | 0.05 | 0 | 2.93 | 0.48 | 0 | 0.45 | 0.01 |
| 3.05 | 2.40 | 1.93 | 0.64 | 0.23 | 0.18 | 3.64 | 0.97 | 1.10 | 0.20 | 0 | 3.07 | 0.80 | 0 | 0.87 | 0.09 |
| 3.15 | 2.47 | 1.25 | 0.88 | 0.43 | 0.13 | 3.19 | 1.21 | 1.54 | 0.60 | 0 | 3.86 | 1.47 | 0 | 1.35 | 0.39 |
| 3.25 | 2.19 | 0.99 | 1.12 | 0.67 | 0.13 | 2.74 | 1.77 | 2.05 | 1.15 | 0 | 3.58 | 2.48 | 0 | 1.84 | 1.23 |
| 3.35 | 1.81 | 0.65 | 1.20 | 1.14 | 0.16 | 1.86 | 1.72 | 2.35 | 1.60 | 0 | 3.32 | 3.39 | 0 | 2.92 | 2.87 |
| 3.45 | 1.42 | 0.40 | 1.32 | 1.52 | 0.23 | 1.09 | 1.85 | 2.15 | 1.93 | 0 | 3.35 | 3.96 | 0 | 4.24 | 3.93 |
| 3.55 | 0.99 | 0.28 | 1.28 | 1.54 | 0.34 | 0.58 | 1.82 | 1.87 | 1.96 | 0 | 3.04 | 4.11 | 0 | 4.10 | 3.76 |
| 3.65 | 0.67 | 0.21 | 1.10 | 1.52 | 0.52 | 0.29 | 1.83 | 1.69 | 1.84 | 0 | 2.10 | 3.36 | 0 | 3.55 | 2.88 |
| 3.75 | 0.39 | 0.15 | 1.01 | 1.39 | 0.71 | 0.10 | 1.86 | 1.70 | 1.87 | 0 | 1.96 | 3.05 | 0 | 2.85 | 1.78 |
| 3.85 | 0.34 | 0.12 | 0.73 | 0.96 | 0.94 | 0.10 | 1.57 | 1.60 | 1.86 | 0 | 1.44 | 2.21 | 0 | 1.87 | 1.02 |
| 3.95 | 0.47 | 0.11 | 0.67 | 0.66 | 1.14 | 0.01 | 1.45 | 1.52 | 1.85 | 0 | 0.92 | 1.65 | 0 | 1.43 | 0.69 |
| 4.05 | 0.58 | 0.16 | 0.56 | 0.55 | 1.33 | 0.03 | 1.30 | 1.50 | 1.93 | 0 | 0.86 | 1.22 | 0 | 1.18 | 0.62 |
| 4.15 | 0.71 | 0.25 | 0.46 | 0.53 | 1.25 | 0.01 | 1.40 | 1.47 | 1.85 | 0 | 0.31 | 0.79 | 0 | 1.00 | 0.60 |
| 4.25 | 0.86 | 0.39 | 0.66 | 0.62 | 1.08 | 0.01 | 1.45 | 1.43 | 1.81 | 0 | 0.22 | 0.51 | 0 | 0.67 | 0.63 |
| 4.35 | 1.00 | 0.48 | 0.71 | 0.81 | 0.75 | 0 | 1.59 | 1.28 | 1.82 | 0 | 0.11 | 0.40 | 0 | 0.54 | 0.49 |
| 4.45 | 1.07 | 0.68 | 0.97 | 1.13 | 0.49 | 0 | 1.65 | 1.51 | 1.73 | 0 | 0.06 | 0.19 | 0 | 0.41 | 0.52 |
| 4.55 | 1.09 | 0.80 | 1.25 | 1.44 | 0.28 | 0 | 1.53 | 1.51 | 1.61 | 0 | 0.06 | 0.11 | 0 | 0.22 | 0.35 |
| 4.65 | 1.12 | 1.03 | 1.48 | 1.66 | 0.22 | 0 | 1.39 | 1.39 | 1.51 | 0 | 0.03 | 0.08 | 0 | 0.14 | 0.27 |
| 4.75 | 1.08 | 1.40 | 1.65 | 1.60 | 0.19 | 0 | 1.33 | 1.26 | 1.68 | 0 | 0.03 | 0.09 | 0 | 0.09 | 0.20 |
| 4.85 | 1.12 | 1.64 | 1.52 | 1.56 | 0.31 | 0 | 1.16 | 1.06 | 1.55 | 0 | 0.02 | 0.11 | 0.02 | 0.11 | 0.10 |
| 4.95 | 1.01 | 1.87 | 1.49 | 1.28 | 0.47 | 0.01 | 0.98 | 1.09 | 1.50 | 0 | 0.02 | 0.16 | 0 | 0.12 | 0.06 |
| 5.05 | 0.86 | 1.90 | 1.42 | 1.17 | 0.73 | 0 | 0.90 | 0.79 | 1.47 | 0.07 | 0 | 0.23 | 0 | 0.16 | 0.06 |
| 5.15 | 0.77 | 1.95 | 1.48 | 1.19 | 1.08 | 0.01 | 0.87 | 0.69 | 1.40 | 0.08 | 0.02 | 0.32 | 0.05 | 0.28 | 0.02 |
| 5.25 | 0.64 | 1.86 | 1.60 | 1.36 | 1.32 | 0.06 | 0.74 | 0.59 | 1.36 | 0.18 | 0.01 | 0.49 | 0.13 | 0.43 | 0.04 |
| 5.35 | 0.60 | 1.70 | 1.58 | 1.52 | 1.53 | 0.07 | 0.80 | 0.58 | 1.15 | 0.23 | 0.05 | 0.58 | 0.18 | 0.59 | 0.08 |
| 5.45 | 0.64 | 1.53 | 1.45 | 1.56 | 1.48 | 0.09 | 0.89 | 0.50 | 1.00 | 0.43 | 0.10 | 0.98 | 0.33 | 0.83 | 0.11 |
| 5.55 | 0.68 | 1.40 | 1.22 | 1.51 | 1.35 | 0.15 | 0.87 | 0.55 | 0.92 | 0.46 | 0.16 | 1.00 | 0.41 | 1.09 | 0.29 |
| 5.65 | 0.74 | 1.22 | 1.02 | 1.32 | 1.25 | 0.28 | 1.02 | 0.70 | 0.75 | 0.72 | 0.33 | 1.35 | 0.61 | 1.51 | 0.44 |
| 5.75 | 0.78 | 1.08 | 0.87 | 1.05 | 1.14 | 0.51 | 1.09 | 0.88 | 0.58 | 0.89 | 0.65 | 1.47 | 0.97 | 1.74 | 0.75 |
| 5.85 | 0.81 | 0.99 | 0.85 | 0.85 | 1.07 | 0.61 | 1.06 | 0.97 | 0.50 | 1.10 | 1.14 | 1.58 | 1.08 | 1.95 | 1.09 |
| 5.95 | 0.81 | 0.84 | 0.73 | 0.77 | 1.07 | 0.89 | 1.15 | 1.15 | 0.50 | 1.14 | 1.85 | 1.55 | 1.32 | 2.04 | 1.23 |

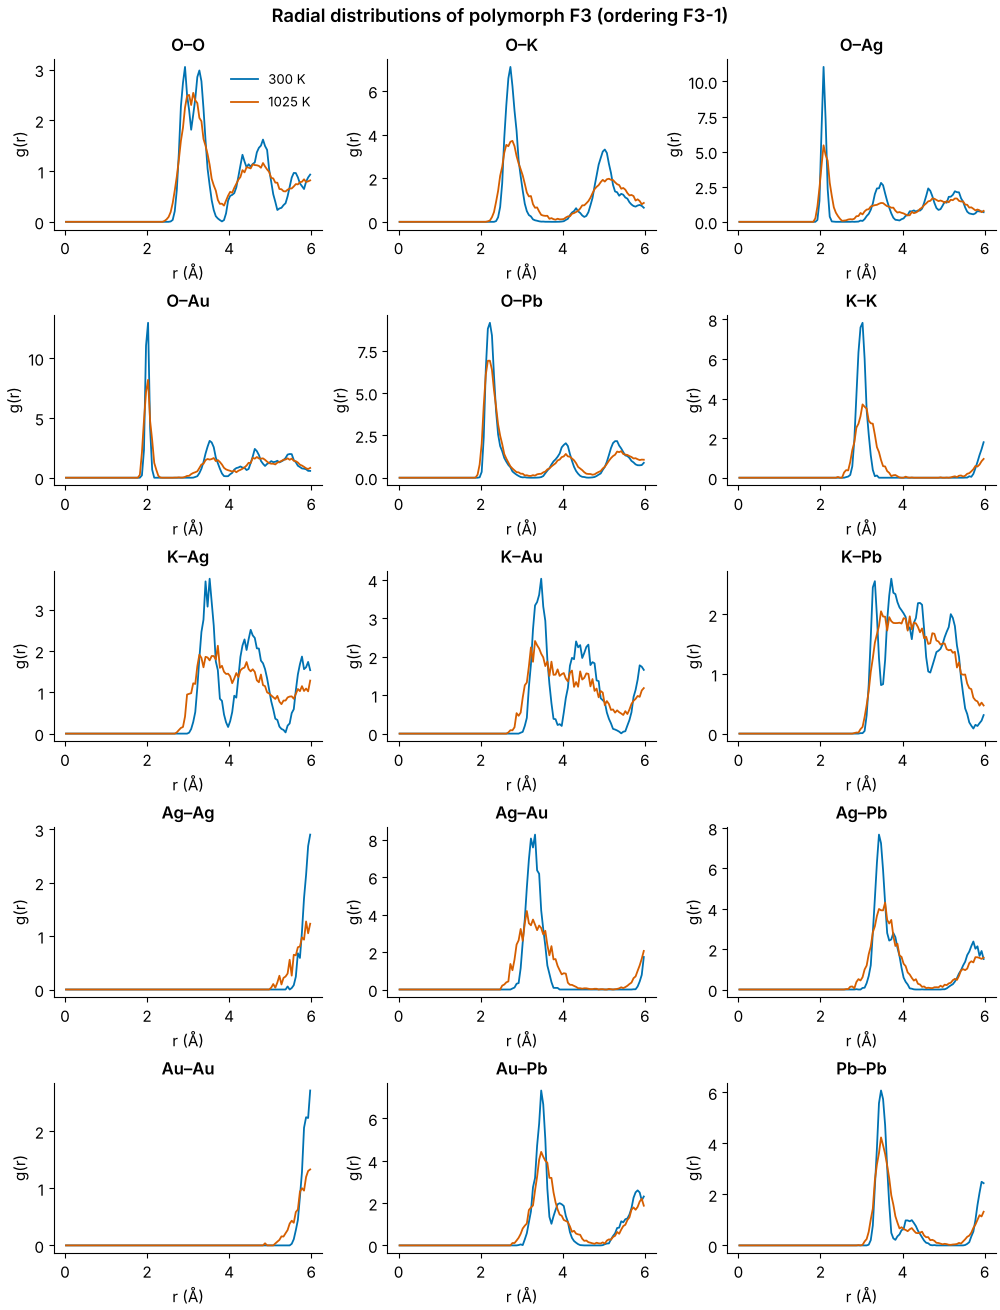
The radial distribution of each pair of elements in polymorph F3 (ordering F3-1), at 300 and 1025 K.

The number of neighbours is the integral of 4πr²ρ g(r) out to the minimum after the first peak, on the finer steps. A peak under 0.8 doesn't count, and a pair is left out unless g(r), smoothed, then falls to under 1 and under 0.6 of the peak within the range gathered.

| T (K) | Pair | Peak (Å) | Height | Minimum (Å) | Of the second round the first | Of the first round the second |
| --- | --- | --- | --- | --- | --- | --- |
| 475 | O–O | 2.93 | 2.7 | 3.85 | 5.66 | 5.66 |
| 650 | O–O | 3.12 | 2.7 | 3.85 | 5.64 | 5.64 |
| 850 | O–O | 2.98 | 2.6 | 3.85 | 5.61 | 5.61 |
| 1025 | O–O | 3.12 | 2.5 | 3.85 | 5.57 | 5.57 |
| 300 | O–K | 2.73 | 7.1 | 3.80 | 2.00 | 6.00 |
| 475 | O–K | 2.68 | 5.8 | 3.85 | 2.00 | 6.00 |
| 650 | O–K | 2.68 | 5.0 | 3.85 | 2.00 | 6.00 |
| 850 | O–K | 2.73 | 4.3 | 3.90 | 2.00 | 5.99 |
| 1025 | O–K | 2.78 | 3.7 | 3.95 | 2.00 | 6.01 |
| 300 | O–Ag | 2.08 | 11.0 | 2.50 | 0.33 | 2.00 |
| 475 | O–Ag | 2.08 | 8.1 | 2.50 | 0.33 | 2.00 |
| 650 | O–Ag | 2.08 | 7.2 | 2.55 | 0.33 | 2.00 |
| 850 | O–Ag | 2.08 | 5.9 | 2.60 | 0.34 | 2.01 |
| 1025 | O–Ag | 2.08 | 5.5 | 2.60 | 0.34 | 2.02 |
| 300 | O–Au | 2.02 | 13.0 | 2.30 | 0.33 | 2.00 |
| 475 | O–Au | 2.02 | 10.5 | 2.40 | 0.33 | 2.00 |
| 650 | O–Au | 2.02 | 9.9 | 2.45 | 0.33 | 2.00 |
| 850 | O–Au | 2.02 | 8.4 | 2.45 | 0.33 | 2.00 |
| 1025 | O–Au | 2.02 | 8.2 | 2.50 | 0.33 | 2.00 |
| 300 | O–Pb | 2.23 | 9.1 | 3.30 | 2.33 | 4.67 |
| 475 | O–Pb | 2.23 | 9.0 | 3.25 | 2.33 | 4.66 |
| 650 | O–Pb | 2.23 | 8.2 | 3.30 | 2.33 | 4.67 |
| 850 | O–Pb | 2.23 | 7.6 | 3.25 | 2.33 | 4.65 |
| 1025 | O–Pb | 2.23 | 6.9 | 3.25 | 2.32 | 4.64 |
| 300 | K–K | 3.03 | 7.8 | 3.55 | 2.00 | 2.00 |
| 475 | K–K | 3.03 | 6.2 | 3.75 | 2.00 | 2.00 |
| 650 | K–K | 3.03 | 5.6 | 3.80 | 2.00 | 2.00 |
| 850 | K–K | 3.08 | 4.2 | 4.05 | 2.00 | 2.00 |
| 1025 | K–K | 3.03 | 3.7 | 4.40 | 2.00 | 2.00 |
| 300 | K–Ag | 3.53 | 3.7 | 4.00 | 1.01 | 2.02 |
| 475 | K–Ag | 3.53 | 3.0 | 4.00 | 1.02 | 2.04 |
| 1025 | K–Ag | 3.73 | 2.1 | 5.30 | 2.79 | 5.57 |
| 300 | K–Au | 3.48 | 4.0 | 3.90 | 1.00 | 2.00 |
| 475 | K–Au | 3.38 | 3.4 | 3.90 | 1.01 | 2.02 |
| 1025 | K–Au | 3.33 | 2.4 | 5.50 | 2.94 | 5.88 |
| 300 | Ag–Au | 3.33 | 8.3 | 4.05 | 2.00 | 2.00 |
| 475 | Ag–Au | 3.23 | 6.4 | 4.40 | 2.00 | 2.00 |
| 650 | Ag–Au | 3.28 | 6.1 | 4.45 | 2.00 | 2.00 |
| 850 | Ag–Au | 3.33 | 4.9 | 4.60 | 2.00 | 2.00 |
| 1025 | Ag–Au | 3.12 | 4.2 | 5.05 | 2.00 | 2.00 |
| 300 | Ag–Pb | 3.43 | 7.7 | 4.65 | 6.00 | 2.00 |
| 475 | Ag–Pb | 3.48 | 6.6 | 4.70 | 6.00 | 2.00 |
| 650 | Ag–Pb | 3.48 | 5.3 | 4.70 | 6.00 | 2.00 |
| 850 | Ag–Pb | 3.48 | 4.9 | 4.75 | 6.01 | 2.00 |
| 1025 | Ag–Pb | 3.58 | 4.3 | 4.70 | 6.01 | 2.00 |
| 300 | Au–Pb | 3.48 | 7.3 | 4.65 | 6.00 | 2.00 |
| 475 | Au–Pb | 3.48 | 6.2 | 4.75 | 6.00 | 2.00 |
| 650 | Au–Pb | 3.53 | 5.4 | 4.75 | 6.00 | 2.00 |
| 850 | Au–Pb | 3.53 | 4.6 | 4.90 | 6.03 | 2.01 |
| 1025 | Au–Pb | 3.48 | 4.4 | 4.80 | 5.99 | 2.00 |
| 300 | Pb–Pb | 3.48 | 6.1 | 3.85 | 3.37 | 3.37 |
| 475 | Pb–Pb | 3.48 | 5.7 | 5.10 | 4.67 | 4.67 |
| 650 | Pb–Pb | 3.53 | 5.1 | 5.20 | 4.67 | 4.67 |
| 850 | Pb–Pb | 3.53 | 4.5 | 5.20 | 4.67 | 4.67 |
| 1025 | Pb–Pb | 3.48 | 4.2 | 5.20 | 4.66 | 4.66 |

#### Vibrational spectra

Each element's spectrum is the power of the Fourier transform of its velocities, in overlapping windows of 4 ps, with the frequencies corrected for the time step. For comparison the 702 harmonic modes of the same box were found at 0 K by finite displacements, up to 18.3 THz, and none is imaginary beyond 0.3i THz. The difference between the two is from expansion and anharmonic motion.

The spectrum of O in 1/THz, smoothed by a Gaussian of σ = 0.15 THz, up to 20.9 THz and without the empty rows:

| THz | Harmonic | 300 K | 475 K | 650 K | 850 K | 1025 K |
| --- | --- | --- | --- | --- | --- | --- |
| 0.12 | 0.002 | 0.000 | 0.000 | 0.000 | 0.000 | 0.000 |
| 0.38 | 0.001 | 0.001 | 0.001 | 0.001 | 0.002 | 0.002 |
| 0.62 | 0.003 | 0.003 | 0.004 | 0.004 | 0.005 | 0.005 |
| 0.88 | 0.009 | 0.009 | 0.009 | 0.009 | 0.010 | 0.011 |
| 1.12 | 0.013 | 0.014 | 0.012 | 0.013 | 0.015 | 0.016 |
| 1.38 | 0.015 | 0.015 | 0.015 | 0.016 | 0.017 | 0.018 |
| 1.62 | 0.015 | 0.015 | 0.016 | 0.015 | 0.017 | 0.018 |
| 1.88 | 0.014 | 0.014 | 0.014 | 0.014 | 0.016 | 0.017 |
| 2.12 | 0.012 | 0.012 | 0.013 | 0.012 | 0.014 | 0.016 |
| 2.38 | 0.010 | 0.011 | 0.012 | 0.012 | 0.014 | 0.015 |
| 2.62 | 0.010 | 0.011 | 0.011 | 0.012 | 0.013 | 0.015 |
| 2.88 | 0.009 | 0.011 | 0.011 | 0.012 | 0.015 | 0.017 |
| 3.12 | 0.012 | 0.012 | 0.013 | 0.013 | 0.015 | 0.019 |
| 3.38 | 0.008 | 0.012 | 0.013 | 0.014 | 0.016 | 0.020 |
| 3.62 | 0.009 | 0.012 | 0.014 | 0.015 | 0.018 | 0.021 |
| 3.88 | 0.013 | 0.013 | 0.014 | 0.015 | 0.019 | 0.021 |
| 4.12 | 0.010 | 0.013 | 0.014 | 0.016 | 0.021 | 0.024 |
| 4.38 | 0.010 | 0.014 | 0.016 | 0.018 | 0.025 | 0.027 |
| 4.62 | 0.009 | 0.016 | 0.020 | 0.022 | 0.028 | 0.030 |
| 4.88 | 0.009 | 0.020 | 0.025 | 0.024 | 0.030 | 0.033 |
| 5.12 | 0.021 | 0.026 | 0.030 | 0.027 | 0.031 | 0.036 |
| 5.38 | 0.045 | 0.031 | 0.032 | 0.031 | 0.034 | 0.037 |
| 5.62 | 0.030 | 0.033 | 0.033 | 0.033 | 0.036 | 0.038 |
| 5.88 | 0.031 | 0.034 | 0.033 | 0.034 | 0.040 | 0.041 |
| 6.12 | 0.034 | 0.034 | 0.032 | 0.036 | 0.042 | 0.045 |
| 6.38 | 0.028 | 0.036 | 0.032 | 0.038 | 0.045 | 0.049 |
| 6.62 | 0.026 | 0.035 | 0.035 | 0.041 | 0.050 | 0.053 |
| 6.88 | 0.030 | 0.035 | 0.041 | 0.044 | 0.055 | 0.056 |
| 7.12 | 0.015 | 0.040 | 0.046 | 0.049 | 0.058 | 0.061 |
| 7.38 | 0.038 | 0.048 | 0.052 | 0.057 | 0.062 | 0.066 |
| 7.62 | 0.043 | 0.057 | 0.059 | 0.063 | 0.067 | 0.072 |
| 7.88 | 0.070 | 0.067 | 0.064 | 0.067 | 0.071 | 0.078 |
| 8.12 | 0.106 | 0.070 | 0.066 | 0.072 | 0.079 | 0.084 |
| 8.38 | 0.082 | 0.066 | 0.069 | 0.081 | 0.088 | 0.089 |
| 8.62 | 0.040 | 0.074 | 0.081 | 0.092 | 0.097 | 0.093 |
| 8.88 | 0.030 | 0.096 | 0.099 | 0.101 | 0.104 | 0.097 |
| 9.12 | 0.100 | 0.115 | 0.114 | 0.108 | 0.107 | 0.098 |
| 9.38 | 0.194 | 0.121 | 0.120 | 0.113 | 0.107 | 0.100 |
| 9.62 | 0.096 | 0.123 | 0.116 | 0.115 | 0.104 | 0.101 |
| 9.88 | 0.109 | 0.126 | 0.109 | 0.114 | 0.104 | 0.103 |
| 10.12 | 0.097 | 0.121 | 0.109 | 0.109 | 0.108 | 0.102 |
| 10.38 | 0.114 | 0.110 | 0.114 | 0.109 | 0.108 | 0.099 |
| 10.62 | 0.115 | 0.107 | 0.119 | 0.114 | 0.105 | 0.100 |
| 10.88 | 0.055 | 0.118 | 0.121 | 0.115 | 0.105 | 0.101 |
| 11.12 | 0.108 | 0.136 | 0.121 | 0.115 | 0.103 | 0.101 |
| 11.38 | 0.202 | 0.142 | 0.115 | 0.113 | 0.099 | 0.099 |
| 11.62 | 0.188 | 0.127 | 0.108 | 0.107 | 0.097 | 0.098 |
| 11.88 | 0.112 | 0.111 | 0.103 | 0.101 | 0.097 | 0.095 |
| 12.12 | 0.103 | 0.104 | 0.101 | 0.100 | 0.094 | 0.092 |
| 12.38 | 0.079 | 0.104 | 0.101 | 0.099 | 0.091 | 0.091 |
| 12.62 | 0.103 | 0.100 | 0.094 | 0.095 | 0.087 | 0.087 |
| 12.88 | 0.175 | 0.086 | 0.083 | 0.090 | 0.085 | 0.082 |
| 13.12 | 0.088 | 0.074 | 0.079 | 0.085 | 0.082 | 0.078 |
| 13.38 | 0.032 | 0.071 | 0.078 | 0.079 | 0.076 | 0.074 |
| 13.62 | 0.084 | 0.072 | 0.074 | 0.074 | 0.072 | 0.070 |
| 13.88 | 0.096 | 0.065 | 0.068 | 0.071 | 0.069 | 0.066 |
| 14.12 | 0.044 | 0.061 | 0.066 | 0.070 | 0.065 | 0.061 |
| 14.38 | 0.037 | 0.060 | 0.064 | 0.068 | 0.059 | 0.055 |
| 14.62 | 0.077 | 0.057 | 0.060 | 0.062 | 0.051 | 0.049 |
| 14.88 | 0.068 | 0.055 | 0.058 | 0.054 | 0.043 | 0.042 |
| 15.12 | 0.035 | 0.055 | 0.054 | 0.044 | 0.036 | 0.037 |
| 15.38 | 0.052 | 0.048 | 0.041 | 0.034 | 0.031 | 0.034 |
| 15.62 | 0.082 | 0.033 | 0.028 | 0.027 | 0.029 | 0.034 |
| 15.88 | 0.055 | 0.019 | 0.021 | 0.022 | 0.029 | 0.036 |
| 16.12 | 0.011 | 0.013 | 0.017 | 0.022 | 0.030 | 0.039 |
| 16.38 | 0.000 | 0.011 | 0.017 | 0.026 | 0.034 | 0.046 |
| 16.62 | 0.000 | 0.012 | 0.022 | 0.035 | 0.044 | 0.052 |
| 16.88 | 0.000 | 0.017 | 0.035 | 0.051 | 0.055 | 0.052 |
| 17.12 | 0.000 | 0.037 | 0.062 | 0.066 | 0.058 | 0.047 |
| 17.38 | 0.015 | 0.072 | 0.093 | 0.067 | 0.050 | 0.037 |
| 17.62 | 0.071 | 0.107 | 0.093 | 0.050 | 0.038 | 0.029 |
| 17.88 | 0.128 | 0.092 | 0.056 | 0.030 | 0.027 | 0.022 |
| 18.12 | 0.172 | 0.041 | 0.026 | 0.019 | 0.020 | 0.016 |
| 18.38 | 0.038 | 0.013 | 0.014 | 0.013 | 0.015 | 0.013 |
| 18.62 | 0.002 | 0.007 | 0.009 | 0.010 | 0.011 | 0.011 |
| 18.88 | 0.000 | 0.005 | 0.007 | 0.007 | 0.009 | 0.009 |
| 19.12 | 0.000 | 0.004 | 0.005 | 0.006 | 0.007 | 0.007 |
| 19.38 | 0.000 | 0.003 | 0.004 | 0.005 | 0.006 | 0.007 |
| 19.62 | 0.000 | 0.003 | 0.004 | 0.005 | 0.005 | 0.006 |
| 19.88 | 0.000 | 0.002 | 0.003 | 0.004 | 0.005 | 0.005 |
| 20.12 | 0.000 | 0.002 | 0.003 | 0.004 | 0.004 | 0.005 |
| 20.38 | 0.000 | 0.002 | 0.003 | 0.003 | 0.004 | 0.004 |
| 20.62 | 0.000 | 0.002 | 0.002 | 0.003 | 0.003 | 0.004 |
| 20.88 | 0.000 | 0.001 | 0.002 | 0.003 | 0.003 | 0.004 |

The spectrum of K in 1/THz, smoothed by a Gaussian of σ = 0.15 THz, up to 20.9 THz and without the empty rows:

| THz | Harmonic | 300 K | 475 K | 650 K | 850 K | 1025 K |
| --- | --- | --- | --- | --- | --- | --- |
| 0.12 | 0.004 | 0.001 | 0.001 | 0.002 | 0.003 | 0.004 |
| 0.38 | 0.003 | 0.006 | 0.008 | 0.010 | 0.012 | 0.016 |
| 0.62 | 0.017 | 0.029 | 0.036 | 0.037 | 0.041 | 0.047 |
| 0.88 | 0.081 | 0.079 | 0.082 | 0.076 | 0.085 | 0.085 |
| 1.12 | 0.107 | 0.098 | 0.098 | 0.093 | 0.103 | 0.101 |
| 1.38 | 0.072 | 0.076 | 0.081 | 0.087 | 0.092 | 0.096 |
| 1.62 | 0.060 | 0.074 | 0.075 | 0.083 | 0.091 | 0.104 |
| 1.88 | 0.074 | 0.087 | 0.084 | 0.089 | 0.111 | 0.130 |
| 2.12 | 0.080 | 0.112 | 0.109 | 0.118 | 0.146 | 0.163 |
| 2.38 | 0.163 | 0.152 | 0.148 | 0.155 | 0.169 | 0.168 |
| 2.62 | 0.198 | 0.164 | 0.164 | 0.165 | 0.162 | 0.153 |
| 2.88 | 0.205 | 0.177 | 0.174 | 0.168 | 0.158 | 0.162 |
| 3.12 | 0.234 | 0.199 | 0.195 | 0.174 | 0.166 | 0.183 |
| 3.38 | 0.171 | 0.173 | 0.178 | 0.166 | 0.178 | 0.198 |
| 3.62 | 0.088 | 0.127 | 0.142 | 0.160 | 0.193 | 0.200 |
| 3.88 | 0.081 | 0.131 | 0.145 | 0.167 | 0.189 | 0.188 |
| 4.12 | 0.127 | 0.184 | 0.172 | 0.169 | 0.178 | 0.176 |
| 4.38 | 0.284 | 0.204 | 0.189 | 0.171 | 0.178 | 0.170 |
| 4.62 | 0.167 | 0.190 | 0.203 | 0.186 | 0.170 | 0.161 |
| 4.88 | 0.233 | 0.170 | 0.187 | 0.175 | 0.152 | 0.153 |
| 5.12 | 0.188 | 0.121 | 0.132 | 0.134 | 0.151 | 0.166 |
| 5.38 | 0.068 | 0.079 | 0.106 | 0.138 | 0.178 | 0.199 |
| 5.62 | 0.015 | 0.104 | 0.151 | 0.198 | 0.220 | 0.227 |
| 5.88 | 0.064 | 0.228 | 0.238 | 0.253 | 0.237 | 0.210 |
| 6.12 | 0.298 | 0.334 | 0.281 | 0.255 | 0.195 | 0.148 |
| 6.38 | 0.473 | 0.290 | 0.232 | 0.194 | 0.122 | 0.086 |
| 6.62 | 0.190 | 0.170 | 0.139 | 0.112 | 0.069 | 0.054 |
| 6.88 | 0.132 | 0.079 | 0.070 | 0.057 | 0.043 | 0.039 |
| 7.12 | 0.045 | 0.034 | 0.035 | 0.034 | 0.031 | 0.030 |
| 7.38 | 0.009 | 0.019 | 0.021 | 0.023 | 0.023 | 0.022 |
| 7.62 | 0.005 | 0.012 | 0.015 | 0.018 | 0.018 | 0.017 |
| 7.88 | 0.008 | 0.010 | 0.011 | 0.014 | 0.014 | 0.014 |
| 8.12 | 0.008 | 0.007 | 0.009 | 0.011 | 0.011 | 0.012 |
| 8.38 | 0.003 | 0.006 | 0.007 | 0.008 | 0.009 | 0.010 |
| 8.62 | 0.001 | 0.005 | 0.005 | 0.007 | 0.008 | 0.009 |
| 8.88 | 0.001 | 0.004 | 0.005 | 0.006 | 0.007 | 0.008 |
| 9.12 | 0.002 | 0.004 | 0.005 | 0.006 | 0.006 | 0.007 |
| 9.38 | 0.003 | 0.003 | 0.004 | 0.006 | 0.006 | 0.007 |
| 9.62 | 0.001 | 0.003 | 0.004 | 0.006 | 0.006 | 0.006 |
| 9.88 | 0.001 | 0.004 | 0.004 | 0.005 | 0.006 | 0.005 |
| 10.12 | 0.003 | 0.004 | 0.004 | 0.005 | 0.005 | 0.005 |
| 10.38 | 0.005 | 0.004 | 0.004 | 0.005 | 0.004 | 0.004 |
| 10.62 | 0.003 | 0.004 | 0.004 | 0.004 | 0.004 | 0.004 |
| 10.88 | 0.002 | 0.003 | 0.004 | 0.004 | 0.004 | 0.004 |
| 11.12 | 0.003 | 0.003 | 0.003 | 0.003 | 0.003 | 0.004 |
| 11.38 | 0.005 | 0.003 | 0.003 | 0.003 | 0.003 | 0.003 |
| 11.62 | 0.002 | 0.002 | 0.002 | 0.003 | 0.003 | 0.003 |
| 11.88 | 0.001 | 0.002 | 0.002 | 0.003 | 0.003 | 0.003 |
| 12.12 | 0.001 | 0.002 | 0.002 | 0.002 | 0.002 | 0.002 |
| 12.38 | 0.001 | 0.002 | 0.002 | 0.002 | 0.002 | 0.002 |
| 12.62 | 0.001 | 0.002 | 0.002 | 0.002 | 0.002 | 0.002 |
| 12.88 | 0.002 | 0.001 | 0.002 | 0.002 | 0.002 | 0.002 |
| 13.12 | 0.001 | 0.001 | 0.001 | 0.002 | 0.002 | 0.002 |
| 13.38 | 0.000 | 0.001 | 0.001 | 0.002 | 0.001 | 0.002 |
| 13.62 | 0.001 | 0.001 | 0.001 | 0.001 | 0.001 | 0.001 |
| 13.88 | 0.001 | 0.001 | 0.001 | 0.001 | 0.001 | 0.001 |
| 14.12 | 0.001 | 0.001 | 0.001 | 0.001 | 0.001 | 0.001 |
| 14.38 | 0.000 | 0.001 | 0.001 | 0.001 | 0.001 | 0.001 |
| 14.62 | 0.000 | 0.000 | 0.001 | 0.001 | 0.001 | 0.001 |
| 14.88 | 0.000 | 0.000 | 0.001 | 0.001 | 0.001 | 0.001 |
| 15.12 | 0.000 | 0.000 | 0.001 | 0.001 | 0.001 | 0.001 |
| 15.38 | 0.000 | 0.000 | 0.000 | 0.001 | 0.001 | 0.001 |
| 15.62 | 0.000 | 0.000 | 0.000 | 0.001 | 0.001 | 0.001 |
| 15.88 | 0.000 | 0.000 | 0.000 | 0.000 | 0.001 | 0.001 |
| 16.12 | 0.000 | 0.000 | 0.000 | 0.000 | 0.000 | 0.001 |
| 16.38 | 0.000 | 0.000 | 0.000 | 0.000 | 0.000 | 0.001 |

The spectrum of Ag in 1/THz, smoothed by a Gaussian of σ = 0.15 THz, up to 20.9 THz and without the empty rows:

| THz | Harmonic | 300 K | 475 K | 650 K | 850 K | 1025 K |
| --- | --- | --- | --- | --- | --- | --- |
| 0.12 | 0.011 | 0.001 | 0.001 | 0.002 | 0.003 | 0.005 |
| 0.38 | 0.007 | 0.008 | 0.010 | 0.012 | 0.018 | 0.019 |
| 0.62 | 0.025 | 0.027 | 0.029 | 0.038 | 0.047 | 0.053 |
| 0.88 | 0.051 | 0.073 | 0.069 | 0.085 | 0.108 | 0.124 |
| 1.12 | 0.137 | 0.164 | 0.146 | 0.167 | 0.223 | 0.245 |
| 1.38 | 0.227 | 0.277 | 0.269 | 0.284 | 0.374 | 0.401 |
| 1.62 | 0.324 | 0.375 | 0.411 | 0.429 | 0.531 | 0.534 |
| 1.88 | 0.428 | 0.466 | 0.514 | 0.548 | 0.606 | 0.544 |
| 2.12 | 0.618 | 0.511 | 0.545 | 0.517 | 0.487 | 0.407 |
| 2.38 | 0.547 | 0.422 | 0.412 | 0.340 | 0.280 | 0.241 |
| 2.62 | 0.276 | 0.251 | 0.208 | 0.182 | 0.158 | 0.153 |
| 2.88 | 0.106 | 0.144 | 0.131 | 0.134 | 0.130 | 0.141 |
| 3.12 | 0.101 | 0.128 | 0.133 | 0.138 | 0.133 | 0.161 |
| 3.38 | 0.078 | 0.146 | 0.152 | 0.167 | 0.135 | 0.166 |
| 3.62 | 0.135 | 0.174 | 0.179 | 0.181 | 0.116 | 0.141 |
| 3.88 | 0.266 | 0.151 | 0.147 | 0.129 | 0.082 | 0.099 |
| 4.12 | 0.099 | 0.088 | 0.083 | 0.080 | 0.068 | 0.075 |
| 4.38 | 0.044 | 0.072 | 0.075 | 0.080 | 0.073 | 0.068 |
| 4.62 | 0.090 | 0.090 | 0.088 | 0.081 | 0.065 | 0.054 |
| 4.88 | 0.118 | 0.073 | 0.065 | 0.055 | 0.041 | 0.037 |
| 5.12 | 0.023 | 0.031 | 0.029 | 0.027 | 0.022 | 0.023 |
| 5.38 | 0.005 | 0.012 | 0.012 | 0.014 | 0.014 | 0.016 |
| 5.62 | 0.002 | 0.007 | 0.007 | 0.010 | 0.010 | 0.012 |
| 5.88 | 0.002 | 0.006 | 0.006 | 0.008 | 0.008 | 0.010 |
| 6.12 | 0.003 | 0.007 | 0.006 | 0.007 | 0.007 | 0.009 |
| 6.38 | 0.005 | 0.006 | 0.005 | 0.006 | 0.006 | 0.008 |
| 6.62 | 0.003 | 0.004 | 0.004 | 0.005 | 0.006 | 0.006 |
| 6.88 | 0.003 | 0.003 | 0.003 | 0.004 | 0.005 | 0.006 |
| 7.12 | 0.001 | 0.003 | 0.003 | 0.004 | 0.004 | 0.005 |
| 7.38 | 0.001 | 0.003 | 0.003 | 0.004 | 0.004 | 0.005 |
| 7.62 | 0.001 | 0.003 | 0.003 | 0.003 | 0.003 | 0.005 |
| 7.88 | 0.002 | 0.003 | 0.003 | 0.003 | 0.003 | 0.004 |
| 8.12 | 0.003 | 0.003 | 0.002 | 0.003 | 0.004 | 0.004 |
| 8.38 | 0.003 | 0.002 | 0.002 | 0.003 | 0.004 | 0.005 |
| 8.62 | 0.001 | 0.002 | 0.002 | 0.003 | 0.005 | 0.005 |
| 8.88 | 0.001 | 0.003 | 0.003 | 0.004 | 0.005 | 0.006 |
| 9.12 | 0.002 | 0.004 | 0.004 | 0.005 | 0.005 | 0.006 |
| 9.38 | 0.004 | 0.005 | 0.005 | 0.006 | 0.005 | 0.006 |
| 9.62 | 0.003 | 0.006 | 0.005 | 0.006 | 0.005 | 0.006 |
| 9.88 | 0.005 | 0.006 | 0.005 | 0.006 | 0.005 | 0.006 |
| 10.12 | 0.005 | 0.006 | 0.005 | 0.005 | 0.005 | 0.006 |
| 10.38 | 0.006 | 0.005 | 0.004 | 0.005 | 0.004 | 0.005 |
| 10.62 | 0.005 | 0.004 | 0.004 | 0.005 | 0.004 | 0.005 |
| 10.88 | 0.002 | 0.004 | 0.004 | 0.005 | 0.005 | 0.006 |
| 11.12 | 0.001 | 0.004 | 0.005 | 0.006 | 0.005 | 0.006 |
| 11.38 | 0.004 | 0.005 | 0.005 | 0.007 | 0.006 | 0.006 |
| 11.62 | 0.004 | 0.006 | 0.006 | 0.008 | 0.006 | 0.005 |
| 11.88 | 0.004 | 0.008 | 0.007 | 0.007 | 0.007 | 0.006 |
| 12.12 | 0.009 | 0.009 | 0.007 | 0.007 | 0.006 | 0.006 |
| 12.38 | 0.008 | 0.009 | 0.007 | 0.007 | 0.006 | 0.007 |
| 12.62 | 0.011 | 0.008 | 0.006 | 0.006 | 0.006 | 0.007 |
| 12.88 | 0.010 | 0.005 | 0.005 | 0.005 | 0.006 | 0.006 |
| 13.12 | 0.003 | 0.004 | 0.004 | 0.005 | 0.006 | 0.006 |
| 13.38 | 0.001 | 0.004 | 0.005 | 0.006 | 0.006 | 0.007 |
| 13.62 | 0.004 | 0.005 | 0.005 | 0.006 | 0.007 | 0.007 |
| 13.88 | 0.003 | 0.005 | 0.005 | 0.007 | 0.008 | 0.008 |
| 14.12 | 0.002 | 0.005 | 0.007 | 0.009 | 0.009 | 0.008 |
| 14.38 | 0.000 | 0.006 | 0.010 | 0.013 | 0.010 | 0.008 |
| 14.62 | 0.002 | 0.011 | 0.014 | 0.016 | 0.010 | 0.008 |
| 14.88 | 0.006 | 0.018 | 0.019 | 0.016 | 0.008 | 0.007 |
| 15.12 | 0.014 | 0.024 | 0.020 | 0.013 | 0.007 | 0.006 |
| 15.38 | 0.026 | 0.023 | 0.015 | 0.009 | 0.006 | 0.005 |
| 15.62 | 0.048 | 0.015 | 0.009 | 0.006 | 0.005 | 0.004 |
| 15.88 | 0.030 | 0.008 | 0.006 | 0.004 | 0.004 | 0.003 |
| 16.12 | 0.005 | 0.004 | 0.004 | 0.003 | 0.003 | 0.003 |
| 16.38 | 0.000 | 0.003 | 0.003 | 0.003 | 0.003 | 0.003 |
| 16.62 | 0.000 | 0.002 | 0.002 | 0.003 | 0.002 | 0.003 |
| 16.88 | 0.000 | 0.002 | 0.002 | 0.003 | 0.002 | 0.002 |
| 17.12 | 0.000 | 0.002 | 0.003 | 0.003 | 0.002 | 0.002 |
| 17.38 | 0.001 | 0.003 | 0.003 | 0.003 | 0.002 | 0.001 |
| 17.62 | 0.003 | 0.005 | 0.003 | 0.002 | 0.001 | 0.001 |
| 17.88 | 0.005 | 0.004 | 0.002 | 0.001 | 0.001 | 0.001 |
| 18.12 | 0.007 | 0.002 | 0.001 | 0.001 | 0.001 | 0.001 |
| 18.38 | 0.002 | 0.001 | 0.001 | 0.001 | 0.001 | 0.001 |
| 18.62 | 0.000 | 0.000 | 0.001 | 0.001 | 0.001 | 0.001 |
| 18.88 | 0.000 | 0.000 | 0.000 | 0.000 | 0.001 | 0.001 |

The spectrum of Au in 1/THz, smoothed by a Gaussian of σ = 0.15 THz, up to 20.9 THz and without the empty rows:

| THz | Harmonic | 300 K | 475 K | 650 K | 850 K | 1025 K |
| --- | --- | --- | --- | --- | --- | --- |
| 0.12 | 0.020 | 0.002 | 0.002 | 0.003 | 0.005 | 0.006 |
| 0.38 | 0.010 | 0.012 | 0.016 | 0.016 | 0.026 | 0.026 |
| 0.62 | 0.042 | 0.053 | 0.069 | 0.063 | 0.076 | 0.078 |
| 0.88 | 0.156 | 0.166 | 0.166 | 0.156 | 0.176 | 0.182 |
| 1.12 | 0.276 | 0.298 | 0.279 | 0.284 | 0.308 | 0.325 |
| 1.38 | 0.357 | 0.392 | 0.394 | 0.403 | 0.418 | 0.452 |
| 1.62 | 0.521 | 0.479 | 0.501 | 0.498 | 0.492 | 0.510 |
| 1.88 | 0.560 | 0.495 | 0.490 | 0.507 | 0.475 | 0.454 |
| 2.12 | 0.349 | 0.395 | 0.383 | 0.395 | 0.381 | 0.354 |
| 2.38 | 0.278 | 0.313 | 0.307 | 0.303 | 0.287 | 0.273 |
| 2.62 | 0.259 | 0.244 | 0.229 | 0.248 | 0.223 | 0.217 |
| 2.88 | 0.131 | 0.176 | 0.186 | 0.193 | 0.198 | 0.200 |
| 3.12 | 0.196 | 0.170 | 0.183 | 0.163 | 0.171 | 0.177 |
| 3.38 | 0.158 | 0.164 | 0.157 | 0.139 | 0.141 | 0.138 |
| 3.62 | 0.145 | 0.128 | 0.122 | 0.111 | 0.111 | 0.100 |
| 3.88 | 0.097 | 0.083 | 0.081 | 0.076 | 0.076 | 0.072 |
| 4.12 | 0.043 | 0.058 | 0.056 | 0.059 | 0.060 | 0.057 |
| 4.38 | 0.056 | 0.052 | 0.053 | 0.053 | 0.051 | 0.047 |
| 4.62 | 0.064 | 0.042 | 0.041 | 0.039 | 0.034 | 0.033 |
| 4.88 | 0.024 | 0.023 | 0.022 | 0.022 | 0.021 | 0.021 |
| 5.12 | 0.006 | 0.011 | 0.011 | 0.012 | 0.014 | 0.015 |
| 5.38 | 0.003 | 0.006 | 0.007 | 0.008 | 0.011 | 0.012 |
| 5.62 | 0.002 | 0.005 | 0.006 | 0.008 | 0.009 | 0.010 |
| 5.88 | 0.004 | 0.006 | 0.006 | 0.008 | 0.009 | 0.009 |
| 6.12 | 0.005 | 0.006 | 0.006 | 0.008 | 0.008 | 0.008 |
| 6.38 | 0.003 | 0.006 | 0.006 | 0.007 | 0.007 | 0.008 |
| 6.62 | 0.005 | 0.005 | 0.005 | 0.006 | 0.006 | 0.007 |
| 6.88 | 0.006 | 0.004 | 0.005 | 0.005 | 0.006 | 0.006 |
| 7.12 | 0.002 | 0.005 | 0.005 | 0.005 | 0.006 | 0.005 |
| 7.38 | 0.004 | 0.005 | 0.005 | 0.005 | 0.005 | 0.005 |
| 7.62 | 0.005 | 0.005 | 0.005 | 0.005 | 0.005 | 0.004 |
| 7.88 | 0.008 | 0.006 | 0.004 | 0.004 | 0.004 | 0.004 |
| 8.12 | 0.008 | 0.005 | 0.003 | 0.004 | 0.004 | 0.004 |
| 8.38 | 0.004 | 0.003 | 0.003 | 0.003 | 0.004 | 0.004 |
| 8.62 | 0.001 | 0.003 | 0.003 | 0.003 | 0.004 | 0.003 |
| 8.88 | 0.001 | 0.003 | 0.003 | 0.003 | 0.003 | 0.003 |
| 9.12 | 0.002 | 0.003 | 0.003 | 0.003 | 0.003 | 0.003 |
| 9.38 | 0.003 | 0.003 | 0.003 | 0.003 | 0.003 | 0.003 |
| 9.62 | 0.001 | 0.003 | 0.003 | 0.003 | 0.003 | 0.003 |
| 9.88 | 0.002 | 0.003 | 0.002 | 0.003 | 0.003 | 0.003 |
| 10.12 | 0.002 | 0.002 | 0.002 | 0.003 | 0.003 | 0.003 |
| 10.38 | 0.002 | 0.002 | 0.003 | 0.003 | 0.002 | 0.002 |
| 10.62 | 0.002 | 0.002 | 0.002 | 0.002 | 0.002 | 0.002 |
| 10.88 | 0.001 | 0.002 | 0.002 | 0.002 | 0.002 | 0.003 |
| 11.12 | 0.001 | 0.002 | 0.002 | 0.003 | 0.003 | 0.003 |
| 11.38 | 0.003 | 0.003 | 0.003 | 0.003 | 0.003 | 0.003 |
| 11.62 | 0.002 | 0.003 | 0.003 | 0.003 | 0.003 | 0.003 |
| 11.88 | 0.001 | 0.003 | 0.003 | 0.003 | 0.003 | 0.003 |
| 12.12 | 0.003 | 0.004 | 0.003 | 0.003 | 0.003 | 0.003 |
| 12.38 | 0.002 | 0.004 | 0.003 | 0.003 | 0.003 | 0.003 |
| 12.62 | 0.005 | 0.004 | 0.003 | 0.003 | 0.003 | 0.003 |
| 12.88 | 0.009 | 0.003 | 0.002 | 0.003 | 0.003 | 0.003 |
| 13.12 | 0.003 | 0.002 | 0.002 | 0.003 | 0.003 | 0.003 |
| 13.38 | 0.001 | 0.002 | 0.002 | 0.003 | 0.003 | 0.003 |
| 13.62 | 0.002 | 0.002 | 0.003 | 0.003 | 0.003 | 0.003 |
| 13.88 | 0.002 | 0.003 | 0.004 | 0.004 | 0.004 | 0.003 |
| 14.12 | 0.001 | 0.004 | 0.004 | 0.005 | 0.003 | 0.003 |
| 14.38 | 0.004 | 0.004 | 0.005 | 0.005 | 0.003 | 0.003 |
| 14.62 | 0.007 | 0.005 | 0.004 | 0.004 | 0.003 | 0.003 |
| 14.88 | 0.005 | 0.005 | 0.004 | 0.003 | 0.003 | 0.003 |
| 15.12 | 0.005 | 0.004 | 0.003 | 0.003 | 0.002 | 0.003 |
| 15.38 | 0.006 | 0.003 | 0.002 | 0.002 | 0.002 | 0.004 |
| 15.62 | 0.004 | 0.002 | 0.002 | 0.002 | 0.003 | 0.005 |
| 15.88 | 0.002 | 0.001 | 0.002 | 0.003 | 0.004 | 0.006 |
| 16.12 | 0.001 | 0.001 | 0.002 | 0.004 | 0.005 | 0.008 |
| 16.38 | 0.000 | 0.002 | 0.003 | 0.006 | 0.008 | 0.010 |
| 16.62 | 0.000 | 0.002 | 0.005 | 0.009 | 0.010 | 0.011 |
| 16.88 | 0.000 | 0.005 | 0.010 | 0.013 | 0.013 | 0.010 |
| 17.12 | 0.000 | 0.012 | 0.017 | 0.015 | 0.011 | 0.008 |
| 17.38 | 0.006 | 0.020 | 0.019 | 0.013 | 0.008 | 0.005 |
| 17.62 | 0.027 | 0.019 | 0.015 | 0.009 | 0.005 | 0.004 |
| 17.88 | 0.028 | 0.012 | 0.008 | 0.005 | 0.004 | 0.003 |
| 18.12 | 0.018 | 0.005 | 0.004 | 0.003 | 0.003 | 0.002 |
| 18.38 | 0.005 | 0.002 | 0.002 | 0.002 | 0.002 | 0.001 |
| 18.62 | 0.000 | 0.001 | 0.001 | 0.001 | 0.001 | 0.001 |
| 18.88 | 0.000 | 0.001 | 0.001 | 0.001 | 0.001 | 0.001 |
| 19.12 | 0.000 | 0.000 | 0.001 | 0.001 | 0.001 | 0.001 |
| 19.38 | 0.000 | 0.000 | 0.000 | 0.001 | 0.001 | 0.001 |
| 19.62 | 0.000 | 0.000 | 0.000 | 0.001 | 0.001 | 0.001 |

The spectrum of Pb in 1/THz, smoothed by a Gaussian of σ = 0.15 THz, up to 20.9 THz and without the empty rows:

| THz | Harmonic | 300 K | 475 K | 650 K | 850 K | 1025 K |
| --- | --- | --- | --- | --- | --- | --- |
| 0.12 | 0.020 | 0.001 | 0.002 | 0.003 | 0.005 | 0.006 |
| 0.38 | 0.007 | 0.013 | 0.018 | 0.022 | 0.032 | 0.034 |
| 0.62 | 0.050 | 0.069 | 0.090 | 0.090 | 0.102 | 0.102 |
| 0.88 | 0.194 | 0.178 | 0.190 | 0.184 | 0.202 | 0.206 |
| 1.12 | 0.265 | 0.270 | 0.253 | 0.277 | 0.297 | 0.314 |
| 1.38 | 0.312 | 0.322 | 0.313 | 0.356 | 0.367 | 0.381 |
| 1.62 | 0.364 | 0.363 | 0.373 | 0.388 | 0.399 | 0.398 |
| 1.88 | 0.386 | 0.389 | 0.372 | 0.373 | 0.378 | 0.363 |
| 2.12 | 0.357 | 0.343 | 0.316 | 0.317 | 0.304 | 0.293 |
| 2.38 | 0.234 | 0.252 | 0.248 | 0.239 | 0.222 | 0.226 |
| 2.62 | 0.186 | 0.186 | 0.182 | 0.184 | 0.183 | 0.187 |
| 2.88 | 0.132 | 0.184 | 0.181 | 0.177 | 0.174 | 0.177 |
| 3.12 | 0.236 | 0.202 | 0.201 | 0.169 | 0.161 | 0.162 |
| 3.38 | 0.148 | 0.154 | 0.162 | 0.140 | 0.147 | 0.148 |
| 3.62 | 0.107 | 0.118 | 0.137 | 0.130 | 0.143 | 0.146 |
| 3.88 | 0.124 | 0.140 | 0.144 | 0.144 | 0.147 | 0.137 |
| 4.12 | 0.164 | 0.163 | 0.146 | 0.152 | 0.142 | 0.126 |
| 4.38 | 0.164 | 0.144 | 0.136 | 0.131 | 0.120 | 0.111 |
| 4.62 | 0.130 | 0.105 | 0.114 | 0.104 | 0.087 | 0.082 |
| 4.88 | 0.086 | 0.072 | 0.081 | 0.073 | 0.054 | 0.051 |
| 5.12 | 0.057 | 0.044 | 0.044 | 0.042 | 0.032 | 0.032 |
| 5.38 | 0.022 | 0.020 | 0.019 | 0.021 | 0.022 | 0.024 |
| 5.62 | 0.003 | 0.009 | 0.012 | 0.015 | 0.019 | 0.021 |
| 5.88 | 0.002 | 0.010 | 0.013 | 0.016 | 0.018 | 0.019 |
| 6.12 | 0.008 | 0.016 | 0.016 | 0.017 | 0.015 | 0.015 |
| 6.38 | 0.020 | 0.016 | 0.014 | 0.014 | 0.011 | 0.011 |
| 6.62 | 0.012 | 0.010 | 0.009 | 0.009 | 0.008 | 0.009 |
| 6.88 | 0.003 | 0.005 | 0.006 | 0.006 | 0.007 | 0.007 |
| 7.12 | 0.001 | 0.004 | 0.005 | 0.005 | 0.006 | 0.007 |
| 7.38 | 0.001 | 0.003 | 0.004 | 0.005 | 0.005 | 0.006 |
| 7.62 | 0.001 | 0.003 | 0.004 | 0.005 | 0.005 | 0.006 |
| 7.88 | 0.003 | 0.003 | 0.004 | 0.005 | 0.006 | 0.006 |
| 8.12 | 0.003 | 0.003 | 0.004 | 0.005 | 0.006 | 0.006 |
| 8.38 | 0.002 | 0.003 | 0.004 | 0.005 | 0.006 | 0.006 |
| 8.62 | 0.001 | 0.004 | 0.006 | 0.006 | 0.006 | 0.006 |
| 8.88 | 0.001 | 0.006 | 0.007 | 0.007 | 0.007 | 0.007 |
| 9.12 | 0.006 | 0.007 | 0.008 | 0.007 | 0.007 | 0.007 |
| 9.38 | 0.014 | 0.008 | 0.008 | 0.007 | 0.007 | 0.007 |
| 9.62 | 0.006 | 0.008 | 0.008 | 0.007 | 0.007 | 0.007 |
| 9.88 | 0.006 | 0.008 | 0.008 | 0.007 | 0.007 | 0.007 |
| 10.12 | 0.006 | 0.008 | 0.007 | 0.007 | 0.007 | 0.007 |
| 10.38 | 0.007 | 0.007 | 0.008 | 0.007 | 0.007 | 0.007 |
| 10.62 | 0.009 | 0.007 | 0.008 | 0.008 | 0.007 | 0.007 |
| 10.88 | 0.004 | 0.008 | 0.009 | 0.008 | 0.007 | 0.007 |
| 11.12 | 0.008 | 0.010 | 0.009 | 0.008 | 0.007 | 0.007 |
| 11.38 | 0.015 | 0.011 | 0.009 | 0.008 | 0.007 | 0.007 |
| 11.62 | 0.015 | 0.010 | 0.008 | 0.008 | 0.007 | 0.007 |
| 11.88 | 0.010 | 0.008 | 0.008 | 0.007 | 0.006 | 0.006 |
| 12.12 | 0.008 | 0.007 | 0.007 | 0.007 | 0.006 | 0.006 |
| 12.38 | 0.005 | 0.007 | 0.007 | 0.007 | 0.006 | 0.006 |
| 12.62 | 0.008 | 0.007 | 0.006 | 0.006 | 0.006 | 0.006 |
| 12.88 | 0.012 | 0.006 | 0.005 | 0.005 | 0.005 | 0.005 |
| 13.12 | 0.006 | 0.005 | 0.005 | 0.005 | 0.005 | 0.005 |
| 13.38 | 0.002 | 0.004 | 0.004 | 0.004 | 0.004 | 0.004 |
| 13.62 | 0.003 | 0.003 | 0.004 | 0.004 | 0.004 | 0.004 |
| 13.88 | 0.003 | 0.003 | 0.003 | 0.004 | 0.003 | 0.004 |
| 14.12 | 0.003 | 0.003 | 0.003 | 0.003 | 0.003 | 0.003 |
| 14.38 | 0.001 | 0.002 | 0.003 | 0.003 | 0.003 | 0.003 |
| 14.62 | 0.002 | 0.002 | 0.003 | 0.003 | 0.002 | 0.003 |
| 14.88 | 0.003 | 0.002 | 0.002 | 0.002 | 0.002 | 0.002 |
| 15.12 | 0.001 | 0.002 | 0.002 | 0.002 | 0.002 | 0.002 |
| 15.38 | 0.001 | 0.002 | 0.002 | 0.002 | 0.001 | 0.002 |
| 15.62 | 0.002 | 0.001 | 0.001 | 0.001 | 0.001 | 0.001 |
| 15.88 | 0.001 | 0.001 | 0.001 | 0.001 | 0.001 | 0.001 |
| 16.12 | 0.000 | 0.000 | 0.001 | 0.001 | 0.001 | 0.001 |
| 16.38 | 0.000 | 0.000 | 0.000 | 0.001 | 0.001 | 0.001 |
| 16.62 | 0.000 | 0.000 | 0.000 | 0.001 | 0.001 | 0.001 |
| 16.88 | 0.000 | 0.000 | 0.000 | 0.001 | 0.001 | 0.001 |
| 17.12 | 0.000 | 0.000 | 0.001 | 0.001 | 0.001 | 0.001 |
| 17.38 | 0.000 | 0.001 | 0.001 | 0.001 | 0.001 | 0.001 |
| 17.62 | 0.000 | 0.001 | 0.001 | 0.001 | 0.001 | 0.001 |
| 17.88 | 0.001 | 0.001 | 0.001 | 0.000 | 0.001 | 0.001 |
| 18.12 | 0.001 | 0.000 | 0.000 | 0.000 | 0.000 | 0.000 |

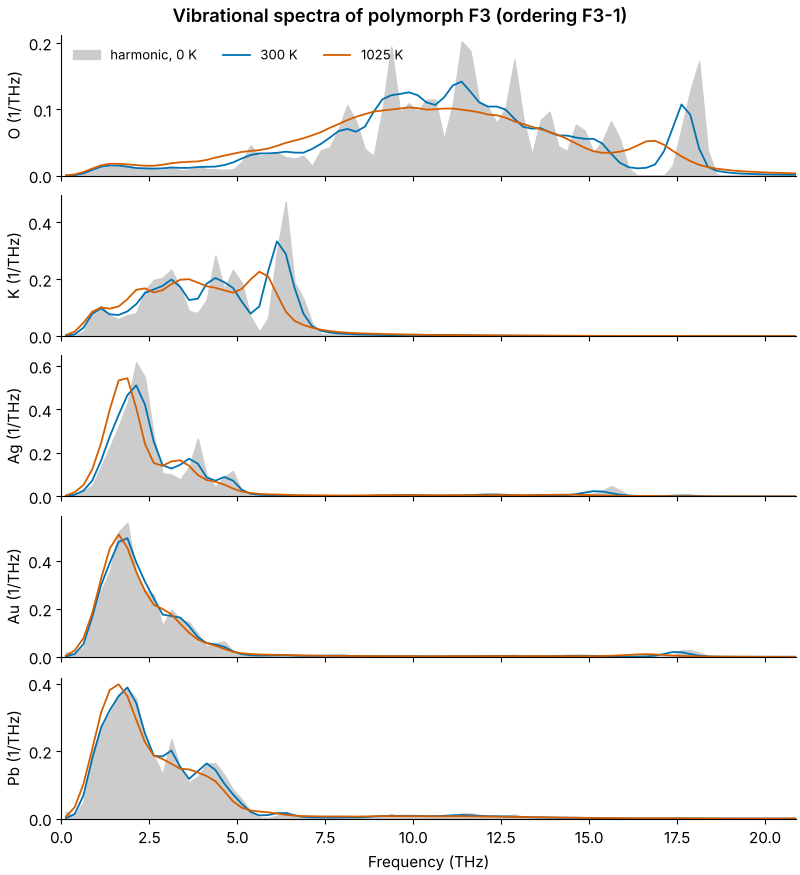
Each element's vibrational spectrum in polymorph F3 (ordering F3-1), from its velocities at 300 and 1025 K, over the harmonic spectrum of the same box at 0 K (grey). Each curve has an area of 1.

Each element's mean frequency is the first moment of its spectrum before smoothing, from 0.2 THz to a quarter above the highest harmonic mode. Broad tails count in it, so it can rise while the peaks fall. The table has it in THz, with the error from the scatter between parts of the run, and its change from the harmonic one.

| Element | Harmonic | 300 K | 475 K | 650 K | 850 K | 1025 K |
| --- | --- | --- | --- | --- | --- | --- |
| O | 11.40 | 11.12 ± 0.04 (−2.4%) | 11.12 ± 0.06 (−2.4%) | 10.97 ± 0.04 (−3.7%) | 10.74 ± 0.03 (−5.7%) | 10.62 ± 0.03 (−6.8%) |
| K | 4.42 | 4.40 ± 0.04 (−0.3%) | 4.37 ± 0.08 (−1.1%) | 4.37 ± 0.03 (−1.2%) | 4.21 ± 0.03 (−4.7%) | 4.13 ± 0.05 (−6.6%) |
| Ag | 3.25 | 3.24 ± 0.04 (−0.3%) | 3.15 ± 0.07 (−3.0%) | 3.12 ± 0.03 (−3.9%) | 2.87 ± 0.06 (−11.8%) | 2.87 ± 0.01 (−11.7%) |
| Au | 2.83 | 2.80 ± 0.05 (−1.0%) | 2.81 ± 0.03 (−0.8%) | 2.79 ± 0.04 (−1.4%) | 2.74 ± 0.05 (−3.2%) | 2.71 ± 0.05 (−4.2%) |
| Pb | 2.95 | 2.95 ± 0.03 (+0.3%) | 2.97 ± 0.04 (+0.8%) | 2.93 ± 0.02 (−0.5%) | 2.85 ± 0.03 (−3.1%) | 2.85 ± 0.03 (−3.4%) |

### Over the orderings

Averaged over these orderings, with their spread and their mean error in quadrature, the volume at 300 K is 18.311 ± 0.011 Å³ per atom, the volume's expansion is 61 ± 4 × 10⁻⁶/K and the heat capacity is 3.28 ± 0.05 k per atom.

## NMR shieldings of K2AgPb3AuO6, polymorph F3

A magnetic field drives currents in the electrons, whose own field at a nucleus is −σB. The shielding tensor σ has principal values σ₁₁ ≤ σ₂₂ ≤ σ₃₃. Their mean is the isotropic shielding, which places a line under fast spinning. The span σ₃₃ − σ₁₁ and the skew, 3(mean − σ₂₂)/span, give the shape of a powder's line at rest. A spectrum shows shifts and not shieldings, δ = σ(reference) − σ, so each reference here is calculated too.

VASP finds the currents by linear response with gauge-including projectors (GIPAW), at a cutoff of 600 eV and with scalar relativity. It has that response neither for hybrids nor with the kinetic-energy density, so the functional is r²SCAN-L, the form of r²SCAN that takes the density's Laplacian in its place, on the structures as r²SCAN+rVV10 relaxed them. Its gaps are too narrow, which tends to stretch the differences between sites. The k-meshes are moved off Γ, which makes them converge faster, and each crystal is run on two. Their difference is the error bar, which leaves out the functional's error, vibrations and spin–orbit coupling. That last omission matters at and beside Au, Pb.

VASP lists each atom's tensor without and with the field of the sample's own magnetisation. The first is used here, and that field is added for a sphere from the valence electrons' susceptibility, since spherical cores add nothing to another nucleus's isotropic shielding. VASP has two approximations to that susceptibility, and this is the one called vGv, whereas its own second column takes pGv. The tensors are then averaged over the crystal's symmetry, of which VASP may use only a part.

Orderings of polymorph F3: F3-20, P1, 52 atoms, standing for orderings with 52% of the polymorph's weight at 300 K; F3-1, P-1, 52 atoms, standing for orderings with 33% of the polymorph's weight at 300 K. Taken as metals: AgAu.

For reference, K2Pb3O7, KPbO2, AgAu and PbO are relaxed in the same way and put through the same calculation. They made up the lowest mixture of competing phases at 0 K in the learned potential of the structure search. DFT may favour another mixture, so a sample that split could hold other phases, with other spectra.

### K2AgPb3AuO6, polymorph F3, ordering F3-20

Within 0.02 Å its space group is P1, and its cell of 52 atoms has these vectors in Å, which fix x, y and z: a₁ = (5.9542, 0.0000, 0.0000); a₂ = (0.5538, 6.9275, 0.0000); a₃ = (2.5271, 1.7064, 22.9026). Each atom's number in VASP's tables for this cell (a supercell has its own), its site and its fractional coordinates are:

```
  1 O1    0.89005 0.43547 0.91890
  2 O2    0.35266 0.07755 0.83397
  3 O3    0.82413 0.78766 0.97754
  4 O4    0.41968 0.72560 0.77535
  5 O5    0.34185 0.58970 0.96155
  6 O6    0.90159 0.92432 0.79095
  7 O7    0.14195 0.92846 0.66822
  8 O8    0.60788 0.57085 0.58378
  9 O9    0.07394 0.28187 0.72630
 10 O10   0.66398 0.22391 0.52358
 11 O11   0.59222 0.08403 0.71094
 12 O12   0.15132 0.42700 0.54033
 13 O13   0.37947 0.44283 0.41867
 14 O14   0.86274 0.07918 0.33295
 15 O15   0.32677 0.79178 0.47724
 16 O16   0.91205 0.72826 0.27505
 17 O17   0.84058 0.58723 0.46102
 18 O18   0.40059 0.93342 0.29151
 19 O19   0.62896 0.94543 0.16974
 20 O20   0.10788 0.58337 0.08329
 21 O21   0.57926 0.29613 0.22782
 22 O22   0.16826 0.22985 0.02559
 23 O23   0.09087 0.09144 0.21139
 24 O24   0.65043 0.42978 0.04197
 25 K1    0.62158 0.75996 0.87699
 26 K2    0.12246 0.75343 0.87579
 27 K3    0.87368 0.24512 0.62439
 28 K4    0.37148 0.25090 0.62516
 29 K5    0.12049 0.75927 0.37568
 30 K6    0.62041 0.76233 0.37635
 31 K7    0.36922 0.26925 0.12776
 32 K8    0.87205 0.26076 0.12640
 33 Ag1   0.99665 0.00954 0.00066
 34 Ag2   0.24710 0.50405 0.75047
 35 Ag3   0.62138 0.26167 0.37567
 36 Ag4   0.86760 0.76173 0.12685
 37 Au1   0.12116 0.25612 0.87647
 38 Au2   0.37450 0.74875 0.62665
 39 Au3   0.49567 0.00835 0.50007
 40 Au4   0.74555 0.51225 0.25143
 41 Pb1   0.71991 0.22754 0.78666
 42 Pb2   0.52380 0.28619 0.96584
 43 Pb3   0.24701 0.00413 0.75101
 44 Pb4   0.95916 0.72787 0.53857
 45 Pb5   0.77368 0.78020 0.71548
 46 Pb6   0.49640 0.50753 0.50042
 47 Pb7   0.20098 0.23191 0.28910
 48 Pb8   0.04056 0.28877 0.46246
 49 Pb9   0.74573 0.01221 0.25140
 50 Pb10  0.46072 0.73025 0.03787
 51 Pb11  0.29039 0.79317 0.21363
 52 Pb12  0.99552 0.50971 0.00190
```

| Site | Atoms in the cell | Neighbours (within 1.2 times either atom's nearest, as they are or scaled by covalent radii, with no atom but hydrogen between; a cation among anions lists only those) |
| --- | --- | --- |
| O1 | 1 | 1 Au at 2.01 Å; 1 Pb at 2.19 Å; 1 Pb at 2.58 Å; 2 K at 2.76–2.83 Å |
| O2 | 1 | 1 Au at 2.01 Å; 1 Pb at 2.19 Å; 1 Pb at 2.59 Å; 2 K at 2.78–2.80 Å |
| O3 | 1 | 1 Ag at 2.06 Å; 2 Pb at 2.17–2.48 Å; 2 K at 2.76–2.80 Å |
| O4 | 1 | 1 Ag at 2.07 Å; 2 Pb at 2.18–2.43 Å; 2 K at 2.77–2.79 Å |
| O5 | 1 | 3 Pb at 2.26–2.29 Å; 2 K at 2.62–2.69 Å |
| O6 | 1 | 3 Pb at 2.25–2.31 Å; 2 K at 2.63–2.69 Å |
| O7 | 1 | 1 Au at 2.01 Å; 1 Pb at 2.19 Å; 1 Pb at 2.59 Å; 2 K at 2.78–2.80 Å |
| O8 | 1 | 1 Au at 2.02 Å; 2 Pb at 2.19–2.52 Å; 2 K at 2.77–2.81 Å |
| O9 | 1 | 1 Ag at 2.07 Å; 2 Pb at 2.18–2.43 Å; 2 K at 2.79–2.79 Å |
| O10 | 1 | 1 Au at 2.01 Å; 1 Pb at 2.19 Å; 1 Pb at 2.57 Å; 2 K at 2.78 Å |
| O11 | 1 | 3 Pb at 2.25–2.31 Å; 2 K at 2.64–2.69 Å |
| O12 | 1 | 3 Pb at 2.25–2.30 Å; 2 K at 2.64–2.71 Å |
| O13 | 1 | 1 Ag at 2.06 Å; 2 Pb at 2.18–2.44 Å; 2 K at 2.76–2.79 Å |
| O14 | 1 | 1 Ag at 2.06 Å; 2 Pb at 2.18–2.43 Å; 2 K at 2.77–2.79 Å |
| O15 | 1 | 1 Au at 2.01 Å; 2 Pb at 2.20–2.52 Å; 2 K at 2.77–2.80 Å |
| O16 | 1 | 1 Au at 2.01 Å; 1 Pb at 2.19 Å; 1 Pb at 2.58 Å; 2 K at 2.77–2.78 Å |
| O17 | 1 | 3 Pb at 2.24–2.31 Å; 2 K at 2.63–2.70 Å |
| O18 | 1 | 3 Pb at 2.25–2.31 Å; 2 K at 2.63–2.69 Å |
| O19 | 1 | 1 Ag at 2.06 Å; 2 Pb at 2.18–2.43 Å; 2 K at 2.78–2.79 Å |
| O20 | 1 | 1 Ag at 2.05 Å; 2 Pb at 2.18–2.50 Å; 2 K at 2.77–2.80 Å |
| O21 | 1 | 1 Au at 2.01 Å; 1 Pb at 2.19 Å; 1 Pb at 2.58 Å; 2 K at 2.77–2.78 Å |
| O22 | 1 | 1 Ag at 2.06 Å; 2 Pb at 2.18–2.44 Å; 2 K at 2.78–2.80 Å |
| O23 | 1 | 3 Pb at 2.25–2.31 Å; 2 K at 2.62–2.69 Å |
| O24 | 1 | 3 Pb at 2.25–2.31 Å; 2 K at 2.62–2.68 Å |
| K1 | 1 | 6 O at 2.69–2.83 Å |
| K2 | 1 | 6 O at 2.62–2.80 Å |
| K3 | 1 | 6 O at 2.69–2.81 Å |
| K4 | 1 | 6 O at 2.64–2.79 Å |
| K5 | 1 | 6 O at 2.69–2.80 Å |
| K6 | 1 | 6 O at 2.63–2.79 Å |
| K7 | 1 | 6 O at 2.68–2.80 Å |
| K8 | 1 | 6 O at 2.62–2.80 Å |
| Ag1 | 1 | 2 O at 2.06 Å |
| Ag2 | 1 | 2 O at 2.07 Å |
| Ag3 | 1 | 2 O at 2.06 Å |
| Ag4 | 1 | 2 O at 2.05–2.06 Å |
| Au1 | 1 | 2 O at 2.01 Å |
| Au2 | 1 | 2 O at 2.01–2.02 Å |
| Au3 | 1 | 2 O at 2.01 Å |
| Au4 | 1 | 2 O at 2.01 Å |
| Pb1 | 1 | 4 O at 2.29–2.59 Å |
| Pb2 | 1 | 4 O at 2.29–2.58 Å |
| Pb3 | 1 | 6 O at 2.18–2.25 Å |
| Pb4 | 1 | 4 O at 2.30–2.52 Å |
| Pb5 | 1 | 4 O at 2.29–2.59 Å |
| Pb6 | 1 | 6 O at 2.18–2.25 Å |
| Pb7 | 1 | 4 O at 2.29–2.58 Å |
| Pb8 | 1 | 4 O at 2.29–2.57 Å |
| Pb9 | 1 | 6 O at 2.18–2.25 Å |
| Pb10 | 1 | 4 O at 2.29–2.50 Å |
| Pb11 | 1 | 4 O at 2.30–2.58 Å |
| Pb12 | 1 | 6 O at 2.17–2.26 Å |

The main mesh makes the crystal repeat after at least 13.9 Å, with 6 k-points. On it r²SCAN-L's least direct gap is 1.94 eV. VASP's susceptibility, in 10⁻⁶ cm³ per mole of cells, and its tensors, in ppm, are:

```
Approximate magnetic susceptibility, vGv (10^-6 cm^3/mole)
     1       -494.166207          8.513827        -21.476261
     2          7.006417       -541.326186        -10.836325
     3        -21.978600        -11.713246       -500.038018

CSA tensor (J. Mason, Solid State Nucl. Magn. Reson. 2, 285 (1993))
  for chemical shielding  (including the isotropic core contribution)
  BDIR labels direction of applied magnetic field (i.e. B0)
  For BDIR==1, B0 along x-axis, etc.
  Induced field listed along cartesian directions for each BDIR
 ------------------------------------------------------------------------------------------
                 EXCLUDING G=0 CONTRIBUTION              INCLUDING G=0 CONTRIBUTION
 ------------------------------------------------------------------------------------------
  ion  BDIR            X           Y           Z                X           Y           Z
          (   iso_shield        span        skew ) (   iso_shield        span        skew )
 ------------------------------------------------------------------------------------------
    1     1     -64.2951    107.8465    180.6190         -53.3060    107.7677    180.8038
          2      90.9774   -109.1097    -16.0870          90.9025    -97.3925    -15.8492
          3     121.3821      0.4581     58.6855         121.5585      0.7163     69.6896
          (     -38.2398    400.6120      0.1129 ) (     -27.0030    400.5276      0.1137 )
    2     1     -59.1380    107.6517    177.4209         -48.1488    107.5729    177.6056
          2      93.8963   -111.8034    -17.7155          93.8214   -100.0862    -17.4777
          3     119.9905      1.3742     60.0051         120.1669      1.6323     71.0093
          (     -36.9787    399.6033      0.1106 ) (     -25.7419    399.4958      0.1116 )
    3     1    -103.0614   -180.6842     26.2503         -92.0723   -180.7630     26.4351
          2    -133.4006    -15.8867    -79.7352        -133.4755     -4.1695    -79.4974
          3       6.6263    -72.1066    -95.7595           6.8026    -71.8485    -84.7554
          (     -71.5692    357.5371      0.3180 ) (     -60.3324    357.6190      0.3206 )
    4     1    -119.2384   -176.6430     29.5214        -108.2492   -176.7218     29.7062
          2    -127.0841      9.9355    -72.8348        -127.1590     21.6526    -72.5970
          3      -5.2799    -71.2058   -101.6370          -5.1035    -70.9477    -90.6329
          (     -70.3133    357.3071      0.3610 ) (     -59.0765    357.4774      0.3634 )
    5     1    -117.8453     70.3661   -139.3001        -106.8561     70.2873   -139.1153
          2      38.6394   -193.0653    -20.4667          38.5645   -181.3481    -20.2289
          3     -80.0986     -2.7567   -174.4950         -79.9223     -2.4985   -163.4909
          (    -161.8019    250.2542      0.4416 ) (    -150.5651    249.8783      0.4359 )
    6     1    -117.0543     65.8009   -133.2886        -106.0651     65.7221   -133.1038
          2      32.7212   -183.6196    -24.3790          32.6463   -171.9025    -24.1412
          3     -86.4208    -13.1923   -177.7997         -86.2444    -12.9341   -166.7956
          (    -159.4912    246.6458      0.4437 ) (    -148.2544    246.2864      0.4377 )
    7     1     -58.1168    103.9218    175.8922         -47.1276    103.8430    176.0769
          2      96.0862   -111.7377    -15.2224          96.0113   -100.0206    -14.9846
          3     118.7495     -0.3800     62.3855         118.9258     -0.1219     73.3896
          (     -35.8230    397.7063      0.1152 ) (     -24.5862    397.5923      0.1163 )
    8     1     -67.3405    107.3889    178.9138         -56.3513    107.3101    179.0986
          2      97.2995   -100.1789     -7.6408          97.2246    -88.4618     -7.4030
          3     106.8276     16.1012     76.3266         107.0039     16.3593     87.3307
          (     -30.3976    397.3689      0.1353 ) (     -19.1608    397.2968      0.1363 )
    9     1    -112.3861   -175.8382     30.4878        -101.3970   -175.9170     30.6726
          2    -127.5350      8.9056    -74.7077        -127.6099     20.6227    -74.4699
          3      -5.3228    -72.0409    -99.8782          -5.1465    -71.7827    -88.8741
          (     -67.7863    355.3868      0.3681 ) (     -56.5494    355.5349      0.3706 )
   10     1     -68.2578   -210.3807     -0.1314         -57.2686   -210.4595      0.0534
          2    -150.7674      4.6930    -77.0522        -150.8423     16.4102    -76.8144
          3     -20.9930    -87.2313    -41.1966         -20.8167    -86.9731    -30.1925
          (     -34.9205    404.0758      0.0218 ) (     -23.6837    404.1279      0.0245 )
   11     1    -114.9741     63.9844   -135.4447        -103.9849     63.9056   -135.2599
          2      30.8747   -185.6078    -23.3606          30.7998   -173.8906    -23.1228
          3     -88.1793    -12.4360   -177.9641         -88.0029    -12.1779   -166.9600
          (    -159.5153    249.3044      0.4473 ) (    -148.2785    248.9433      0.4413 )
   12     1    -112.2321     78.9482   -138.3675        -101.2429     78.8694   -138.1828
          2      51.9165   -202.9860    -19.1303          51.8415   -191.2689    -18.8925
          3     -76.0676    -11.2265   -162.9855         -75.8913    -10.9684   -151.9814
          (    -159.4012    257.1944      0.5284 ) (    -148.1644    256.7574      0.5238 )
   13     1    -111.8523     64.8742    173.5563        -100.8631     64.7954    173.7411
          2      75.7268   -139.8097     27.9417          75.6519   -128.0925     28.1795
          3     102.6562     33.1248     38.9048         102.8325     33.3829     49.9089
          (     -70.9191    357.3637      0.4610 ) (     -59.6822    357.3769      0.4614 )
   14     1    -111.8042     65.7111    174.4946        -100.8150     65.6323    174.6794
          2      74.2703   -134.2596     28.6703          74.1954   -122.5425     28.9081
          3     102.8324     31.1161     38.7524         103.0087     31.3742     49.7565
          (     -69.1038    356.5075      0.4449 ) (     -57.8670    356.5468      0.4450 )
   15     1     -72.9736   -208.3825      4.1544         -61.9845   -208.4613      4.3392
          2    -145.7266     22.0629    -65.4613        -145.8015     33.7801    -65.2235
          3     -21.6177    -83.4294    -39.4318         -21.4414    -83.1713    -28.4277
          (     -30.1142    396.1868      0.0611 ) (     -18.8774    396.2928      0.0637 )
   16     1     -67.9783   -208.9074      2.5167         -56.9891   -208.9862      2.7014
          2    -149.3568      1.7175    -73.9681        -149.4317     13.4347    -73.7303
          3     -13.9798    -88.4035    -37.7462         -13.8035    -88.1454    -26.7420
          (     -34.6690    399.6128      0.0290 ) (     -23.4322    399.6619      0.0316 )
   17     1    -107.5549     68.0970   -126.9923         -96.5657     68.0182   -126.8075
          2      47.9069   -188.7109    -14.8242          47.8320   -176.9938    -14.5864
          3     -84.9204    -20.6225   -169.8699         -84.7441    -20.3644   -158.8658
          (    -155.3785    247.0952      0.5329 ) (    -144.1417    246.7259      0.5273 )
   18     1    -112.2442     72.0452   -131.7203        -101.2550     71.9664   -131.5355
          2      52.7850   -196.2558    -12.0766          52.7101   -184.5386    -11.8388
          3     -75.2382    -10.7099   -163.8020         -75.0618    -10.4518   -152.7979
          (    -157.4340    247.7850      0.4800 ) (    -146.1972    247.3631      0.4750 )
   19     1    -109.8145     72.0694    175.4394         -98.8254     71.9906    175.6242
          2      73.9106   -130.8778     25.6342          73.8357   -119.1607     25.8721
          3     102.0861     34.1929     38.8278         102.2624     34.4510     49.8319
          (     -67.2882    358.4453      0.4227 ) (     -56.0514    358.4849      0.4229 )
   20     1     -92.2342     68.3290    172.2043         -81.2450     68.2501    172.3891
          2      67.3555   -145.8245     16.7055          67.2806   -134.1073     16.9433
          3     119.9691     12.2049     23.0137         120.1454     12.4630     34.0178
          (     -71.6816    355.7697      0.4303 ) (     -60.4448    355.7303      0.4308 )
   21     1     -66.7105   -208.7733      1.8194         -55.7213   -208.8521      2.0042
          2    -149.6697      1.2749    -73.8088        -149.7446     12.9921    -73.5710
          3     -13.0273    -87.6202    -37.5445         -12.8509    -87.3621    -26.5404
          (     -34.3267    399.0915      0.0292 ) (     -23.0899    399.1392      0.0318 )
   22     1    -113.6252   -180.2951     28.3379        -102.6360   -180.3739     28.5227
          2    -129.0736      7.6584    -66.4947        -129.1485     19.3755    -66.2569
          3       2.7052    -71.6705    -94.8057           2.8815    -71.4124    -83.8016
          (     -66.9242    357.3318      0.3468 ) (     -55.6874    357.5082      0.3490 )
   23     1    -115.0151     72.9522   -130.4458        -104.0259     72.8734   -130.2610
          2      54.0464   -194.8694    -13.4888          53.9715   -183.1522    -13.2510
          3     -73.2391    -10.6162   -162.6647         -73.0628    -10.3581   -151.6606
          (    -157.5164    245.3367      0.4717 ) (    -146.2796    244.9110      0.4667 )
   24     1    -118.1528     62.0401   -126.2860        -107.1636     61.9613   -126.1012
          2      36.2099   -178.8737    -15.8136          36.1350   -167.1565    -15.5758
          3     -86.3841    -14.7613   -180.1086         -86.2078    -14.5032   -169.1045
          (    -159.0450    240.7125      0.3870 ) (    -147.8082    240.3571      0.3807 )
   25     1    1142.4678      4.8306      4.7329        1153.4569      4.7518      4.9177
          2       6.7855   1136.3569    -23.8653           6.7106   1148.0741    -23.6275
          3      -4.2853    -18.0635   1177.9868          -4.1090    -17.8054   1188.9909
          (    1152.2705     60.9708      0.3988 ) (    1163.5073     60.1777      0.4117 )
   26     1    1081.9857      0.1046     -0.2283        1092.9748      0.0258     -0.0436
          2       1.3069   1106.1106    -28.5390           1.2320   1117.8278    -28.3012
          3      -6.3199    -19.8186   1142.2840          -6.1436    -19.5605   1153.2881
          (    1110.1268     72.7537      0.6625 ) (    1121.3636     72.6753      0.6413 )
   27     1    1146.9041      1.5929      3.8663        1157.8933      1.5141      4.0511
          2       5.7277   1143.3164    -23.2711           5.6528   1155.0335    -23.0333
          3      -4.0954    -19.1720   1178.5399          -3.9190    -18.9139   1189.5440
          (    1156.2535     55.9695      0.4646 ) (    1167.4903     55.1616      0.4818 )
   28     1    1086.8065     -0.5040      0.5120        1097.7957     -0.5828      0.6967
          2       0.4588   1107.7173    -27.4574           0.3838   1119.4345    -27.2196
          3      -6.1651    -19.4345   1144.2310          -5.9888    -19.1764   1155.2351
          (    1112.9183     69.2327      0.7148 ) (    1124.1551     69.1488      0.6929 )
   29     1    1139.9416     -4.4382      5.0887        1150.9307     -4.5170      5.2735
          2       1.9070   1143.6233    -24.7342           1.8321   1155.3404    -24.4964
          3      -2.0911    -25.2861   1170.0519          -1.9147    -25.0280   1181.0560
          (    1151.2056     56.6644      0.6003 ) (    1162.4424     55.9104      0.6227 )
   30     1    1081.5316      0.1042     -2.3846        1092.5208      0.0254     -2.1998
          2      -1.3717   1104.2495    -26.1749          -1.4466   1115.9667    -25.9371
          3      -7.4279    -18.7393   1143.2582          -7.2516    -18.4812   1154.2623
          (    1109.6798     72.9698      0.6232 ) (    1120.9166     72.8489      0.6028 )
   31     1    1137.0077     -1.0555      4.7431        1147.9969     -1.1343      4.9278
          2       3.2217   1138.6451    -24.9834           3.1467   1150.3623    -24.7456
          3      -3.3732    -24.1489   1170.6141          -3.1969    -23.8908   1181.6182
          (    1148.7556     58.7558      0.5928 ) (    1159.9924     57.9676      0.6130 )
   32     1    1079.2603      0.0776     -2.0738        1090.2495     -0.0012     -1.8890
          2      -0.9789   1103.9908    -28.1125          -1.0538   1115.7080    -27.8747
          3      -6.8834    -19.9318   1143.0341          -6.7070    -19.6736   1154.0382
          (    1108.7617     75.9902      0.6243 ) (    1119.9985     75.8848      0.6046 )
   33     1    2848.6879    874.8714    187.3121        2859.6771    874.7926    187.4969
          2     875.1303   3347.3285    448.0693         875.0554   3359.0457    448.3071
          3     208.7448    270.5057   2399.0020         208.9212    270.7639   2410.0061
          (    2865.0061   1939.9780      0.8339 ) (    2876.2429   1940.1637      0.8343 )
   34     1    2918.2536    821.0497    175.1612        2929.2428    820.9709    175.3459
          2     838.1847   3345.0045    434.9362         838.1098   3356.7217    435.1741
          3     205.7240    254.8008   2443.2520         205.9003    255.0589   2454.2562
          (    2902.1700   1838.3297      0.8471 ) (    2913.4069   1838.5288      0.8475 )
   35     1    2904.9887   -621.6954   -616.8816        2915.9779   -621.7743   -616.6969
          2    -654.7071   2984.2877    494.3894        -654.7820   2996.0048    494.6272
          3    -594.7521    646.1561   2679.0323        -594.5757    646.4143   2690.0364
          (    2856.1029   1906.2092      0.8450 ) (    2867.3397   1906.4477      0.8449 )
   36     1    2842.6188   -655.7845   -641.7993        2853.6080   -655.8633   -641.6145
          2    -675.5304   2987.2087    523.2804        -675.6053   2998.9258    523.5182
          3    -615.1866    665.9087   2683.2810        -615.0103    666.1668   2694.2851
          (    2837.7028   1978.2625      0.8514 ) (    2848.9397   1978.4762      0.8514 )
   37     1    5712.5104  -1682.6445  -1464.0352        5723.4995  -1682.7233  -1463.8504
          2   -1665.9204   6227.2932   1379.4434       -1665.9953   6239.0104   1379.6812
          3   -1369.5714   1635.6174   5611.3576       -1369.3950   1635.8756   5622.3617
          (    5850.3871   4726.9226      0.9288 ) (    5861.6239   4727.0844      0.9289 )
   38     1    5817.0663  -1655.0847  -1439.6780        5828.0554  -1655.1635  -1439.4932
          2   -1657.3985   6181.3798   1358.7533       -1657.4735   6193.0969   1358.9911
          3   -1364.4038   1613.7553   5575.6546       -1364.2274   1614.0134   5586.6587
          (    5858.0335   4630.2249      0.9613 ) (    5869.2703   4630.3973      0.9614 )
   39     1    5861.6985   2108.6365    556.0177        5872.6877   2108.5577    556.2025
          2    2080.2814   7183.6026    965.2084        2080.2065   7195.3197    965.4462
          3     598.1600    652.3667   4667.2604         598.3363    652.6249   4678.2645
          (    5904.1872   4624.4189      0.9511 ) (    5915.4240   4624.5948      0.9513 )
   40     1    5720.3085   2150.4425    575.1488        5731.2977   2150.3637    575.3336
          2    2081.2967   7185.9361   1012.6460        2081.2218   7197.6532   1012.8838
          3     603.6475    671.2281   4700.4170         603.8238    671.4863   4711.4211
          (    5868.8872   4727.6675      0.8993 ) (    5880.1240   4727.8741      0.8995 )
   41     1    6575.5710   -193.8558    178.1964        6586.5602   -193.9346    178.3812
          2    -162.7660   7373.2535    203.2022        -162.8409   7384.9706    203.4401
          3      21.0326    193.9248   7167.2986          21.2089    194.1829   7178.3027
          (    7038.7077    998.9208     -0.1950 ) (    7049.9445    999.7698     -0.1943 )
   42     1    6551.5696   -205.7790    190.5934        6562.5588   -205.8578    190.7782
          2    -164.0605   7360.7463    204.8324        -164.1354   7372.4634    205.0702
          3      40.3306    211.6008   7152.2676          40.5069    211.8590   7163.2718
          (    7021.5278   1027.0865     -0.2042 ) (    7032.7647   1027.9419     -0.2036 )
   43     1    7277.8166    -77.0114     62.5215        7288.8058    -77.0902     62.7063
          2     -19.3445   7261.7739   -130.9329         -19.4194   7273.4911   -130.6951
          3     122.0224   -150.8883   7331.3240         122.1987   -150.6301   7342.3281
          (    7290.3048    343.4497      0.5071 ) (    7301.5417    343.0204      0.5102 )
   44     1    6639.9042   -125.9281    214.5528        6650.8934   -126.0069    214.7376
          2     -47.3312   7517.1926    183.0661         -47.4061   7528.9098    183.3039
          3      57.5929    190.5548   7276.3591          57.7693    190.8129   7287.3632
          (    7144.4853   1024.0762     -0.2189 ) (    7155.7221   1024.9518     -0.2182 )
   45     1    6565.5427   -196.7376    171.2142        6576.5319   -196.8164    171.3990
          2    -165.3470   7351.4884    196.2064        -165.4220   7363.2056    196.4442
          3      19.9180    191.2825   7169.3202          20.0944    191.5406   7180.3244
          (    7028.7838    989.2152     -0.2229 ) (    7040.0206    990.0525     -0.2222 )
   46     1    7340.3098     -7.2987     59.3881        7351.2990     -7.3775     59.5728
          2     -62.6864   7196.0344   -113.4614         -62.7613   7207.7516   -113.2236
          3      75.9812   -101.4038   7450.8900          76.1576   -101.1457   7461.8941
          (    7329.0781    365.4436      0.1622 ) (    7340.3149    364.7314      0.1657 )
   47     1    6578.0989    -43.1302    262.8676        6589.0881    -43.2090    263.0523
          2      54.3363   7415.7013    160.9993          54.2614   7427.4185    161.2372
          3     134.8285    168.0905   7130.7340         135.0048    168.3486   7141.7381
          (    7041.5114    988.2969     -0.2169 ) (    7052.7482    989.1945     -0.2162 )
   48     1    6610.3807    -42.5031    242.0387        6621.3698    -42.5819    242.2235
          2      58.0538   7422.2157    161.2536          57.9789   7433.9329    161.4914
          3     116.7489    151.4362   7155.0959         116.9252    151.6944   7166.1000
          (    7062.5641    947.4788     -0.2147 ) (    7073.8009    948.3687     -0.2139 )
   49     1    7302.6056     -6.6641     89.9418        7313.5948     -6.7429     90.1265
          2     -88.2137   7164.2196    -85.4393         -88.2886   7175.9368    -85.2015
          3      78.0869    -67.1318   7448.8881          78.2633    -66.8736   7459.8922
          (    7305.2378    369.8554      0.3237 ) (    7316.4746    369.1972      0.3271 )
   50     1    6513.4059   -123.6327    244.1730        6524.3951   -123.7115    244.3578
          2     -67.6138   7295.6705    190.3890         -67.6887   7307.3877    190.6268
          3     108.2841    184.3378   7047.9248         108.4604    184.5960   7058.9289
          (    6952.3337    961.4783     -0.2288 ) (    6963.5705    962.3903     -0.2281 )
   51     1    6582.6098    -41.0431    266.2223        6593.5990    -41.1219    266.4071
          2      51.9802   7431.5021    166.3062          51.9053   7443.2193    166.5440
          3     130.5406    168.4772   7131.9757         130.7170    168.7353   7142.9798
          (    7048.6959    998.8975     -0.1996 ) (    7059.9327    999.7985     -0.1989 )
   52     1    7238.4757    -71.1661     94.9823        7249.4649    -71.2449     95.1671
          2     -45.8179   7234.3514   -103.8908         -45.8928   7246.0686   -103.6530
          3     123.4492   -115.0557   7337.0733         123.6255   -114.7975   7348.0774
          (    7269.9668    312.2937      0.8828 ) (    7281.2036    312.0672      0.8838 )
```

The susceptibility's mean is -511.8. For a cell of 944.7 Å³ that is -0.900×10⁻⁶ by volume, so the sample's own field adds −(8π/3) × (-0.900) = 7.54 ppm. Atom 1's tensor without that term has the diagonal -64.30, -109.11, 58.69, whose mean is -38.24. With the term, and averaged over like atoms, O1 has -30.70 ppm. Like atoms differ by at most 0.00 ppm before they are averaged.

| Site | σ₁₁ | σ₂₂ | σ₃₃ | Isotropic |
| --- | --- | --- | --- | --- |
| O1 | -223.5 | -45.9 | 177.3 | -30.7 |
| O2 | -221.9 | -44.3 | 177.9 | -29.4 |
| O3 | -223.8 | -102.3 | 134.0 | -64.0 |
| O4 | -219.9 | -106.1 | 137.7 | -62.8 |
| O5 | -260.9 | -190.7 | -11.3 | -154.3 |
| O6 | -256.9 | -188.0 | -10.9 | -152.0 |
| O7 | -219.5 | -43.7 | 178.3 | -28.3 |
| O8 | -212.6 | -40.9 | 184.9 | -22.9 |
| O9 | -216.1 | -104.2 | 139.6 | -60.2 |
| O10 | -227.8 | -30.7 | 176.4 | -27.4 |
| O11 | -257.9 | -188.7 | -9.3 | -152.0 |
| O12 | -257.6 | -196.8 | -1.2 | -151.9 |
| O13 | -214.7 | -118.4 | 142.9 | -63.4 |
| O14 | -213.5 | -114.5 | 143.3 | -61.6 |
| O15 | -216.5 | -31.0 | 179.9 | -22.6 |
| O16 | -224.9 | -31.4 | 174.9 | -27.1 |
| O17 | -249.3 | -191.3 | -2.9 | -147.8 |
| O18 | -253.8 | -189.1 | -6.7 | -149.9 |
| O19 | -213.8 | -110.3 | 144.9 | -59.8 |
| O20 | -216.6 | -115.3 | 139.4 | -64.1 |
| O21 | -224.3 | -31.1 | 175.0 | -26.8 |
| O22 | -217.4 | -101.0 | 140.2 | -59.4 |
| O23 | -253.2 | -188.2 | -8.6 | -150.0 |
| O24 | -256.2 | -182.1 | -16.2 | -151.5 |
| K1 | 1133.8 | 1151.6 | 1194.1 | 1159.8 |
| K2 | 1089.1 | 1102.0 | 1161.9 | 1117.7 |
| K3 | 1140.5 | 1154.9 | 1195.9 | 1163.8 |
| K4 | 1093.9 | 1104.4 | 1163.1 | 1120.5 |
| K5 | 1136.5 | 1147.1 | 1192.6 | 1158.7 |
| K6 | 1088.1 | 1102.5 | 1161.0 | 1117.2 |
| K7 | 1133.1 | 1144.4 | 1191.3 | 1156.3 |
| K8 | 1086.0 | 1100.9 | 1162.0 | 1116.3 |
| Ag1 | 2172.4 | 2332.9 | 4112.4 | 2872.5 |
| Ag2 | 2250.3 | 2390.2 | 4088.6 | 2909.7 |
| Ag3 | 2179.1 | 2326.6 | 4085.2 | 2863.6 |
| Ag4 | 2136.9 | 2283.7 | 4115.1 | 2845.2 |
| Au1 | 4226.3 | 4394.3 | 8953.2 | 5857.9 |
| Au2 | 4292.4 | 4381.7 | 8922.6 | 5865.6 |
| Au3 | 4332.7 | 4445.3 | 8957.2 | 5911.7 |
| Au4 | 4221.3 | 4458.9 | 8949.1 | 5876.4 |
| Pb1 | 6513.9 | 7111.2 | 7513.7 | 7046.2 |
| Pb2 | 6480.1 | 7099.0 | 7508.1 | 7029.1 |
| Pb3 | 7155.4 | 7239.4 | 7498.7 | 7297.8 |
| Pb4 | 6602.2 | 7226.7 | 7627.1 | 7152.0 |
| Pb5 | 6504.6 | 7109.8 | 7494.6 | 7036.3 |
| Pb6 | 7164.2 | 7316.4 | 7529.2 | 7336.6 |
| Pb7 | 6518.7 | 7120.5 | 7507.9 | 7049.0 |
| Pb8 | 6562.0 | 7137.9 | 7510.4 | 7070.1 |
| Pb9 | 7148.2 | 7272.4 | 7517.7 | 7312.8 |
| Pb10 | 6442.0 | 7033.2 | 7404.4 | 6959.9 |
| Pb11 | 6523.1 | 7122.7 | 7522.9 | 7056.2 |
| Pb12 | 7167.3 | 7185.5 | 7479.7 | 7277.5 |

The coarser mesh makes the crystal repeat after at least 11.9 Å, with 4 k-points. On it r²SCAN-L's least direct gap is 1.99 eV. VASP's susceptibility, in 10⁻⁶ cm³ per mole of cells, and its tensors, in ppm, are:

```
Approximate magnetic susceptibility, vGv (10^-6 cm^3/mole)
     1       -507.319018          4.765727          8.717877
     2          4.322918       -528.428769         22.380167
     3          7.170684         22.103278       -635.719578

CSA tensor (J. Mason, Solid State Nucl. Magn. Reson. 2, 285 (1993))
  for chemical shielding  (including the isotropic core contribution)
  BDIR labels direction of applied magnetic field (i.e. B0)
  For BDIR==1, B0 along x-axis, etc.
  Induced field listed along cartesian directions for each BDIR
 ------------------------------------------------------------------------------------------
                 EXCLUDING G=0 CONTRIBUTION              INCLUDING G=0 CONTRIBUTION
 ------------------------------------------------------------------------------------------
  ion  BDIR            X           Y           Z                X           Y           Z
          (   iso_shield        span        skew ) (   iso_shield        span        skew )
 ------------------------------------------------------------------------------------------
    1     1     -64.5541    109.3800    183.4140         -53.4208    109.3369    183.2429
          2     113.0699   -156.1202    -19.1225         113.0595   -144.3169    -19.2228
          3     110.6583     -5.0527     37.9051         110.5574     -5.1656     50.7880
          (     -60.9231    416.9817      0.0786 ) (     -48.9832    417.3144      0.0773 )
    2     1     -59.5230    109.2294    179.2122         -48.3897    109.1862    179.0411
          2     116.4801   -157.4448    -24.6881         116.4697   -145.6415    -24.7885
          3     109.8199     -5.3876     39.3477         109.7190     -5.5005     52.2305
          (     -59.2067    417.0909      0.0511 ) (     -47.2669    417.4127      0.0498 )
    3     1     -99.4551   -174.0822     23.3455         -88.3218   -174.1253     23.1745
          2    -145.5087    -41.3842   -102.2994        -145.5192    -29.5809   -102.3997
          3     -22.5223   -102.8582   -121.1419         -22.6231   -102.9711   -108.2591
          (     -87.3271    385.6619      0.2152 ) (     -75.3873    385.7898      0.2110 )
    4     1    -115.7088   -172.3790     28.9444        -104.5754   -172.4222     28.7733
          2    -135.2249    -15.3981    -86.6581        -135.2353     -3.5948    -86.7585
          3     -32.1778    -94.5582   -129.2117         -32.2786    -94.6711   -116.3288
          (     -86.7728    372.4796      0.3012 ) (     -74.8330    372.6671      0.2963 )
    5     1    -121.5741     75.5531   -145.9780        -110.4408     75.5099   -146.1490
          2      30.5118   -212.6189    -40.6542          30.5013   -200.8156    -40.7546
          3     -70.6660    -24.5540   -168.8897         -70.7668    -24.6669   -156.0068
          (    -167.6942    243.2376      0.7658 ) (    -155.7544    243.2269      0.7663 )
    6     1    -121.5653     71.5159   -141.8809        -110.4320     71.4727   -142.0519
          2      27.9133   -207.5774    -35.5661          27.9028   -195.7742    -35.6665
          3     -70.9900    -33.6025   -173.4967         -71.0908    -33.7154   -160.6139
          (    -167.5465    238.8344      0.7412 ) (    -155.6067    238.7309      0.7429 )
    7     1     -60.0282    107.1768    176.4577         -48.8949    107.1336    176.2867
          2     113.2309   -155.7945    -20.6785         113.2204   -143.9912    -20.7789
          3     114.4065     -8.5757     41.8270         114.3056     -8.6886     54.7099
          (     -57.9986    415.7366      0.0681 ) (     -46.0587    416.0726      0.0669 )
    8     1     -70.3961    107.8154    181.2400         -59.2628    107.7723    181.0689
          2     119.1239   -145.8095     -9.6783         119.1134   -134.0063     -9.7787
          3      93.4322     10.5055     53.5113          93.3313     10.3926     66.3941
          (     -54.2315    408.6648      0.0902 ) (     -42.2917    409.0929      0.0888 )
    9     1    -109.5620   -171.1492     29.7765         -98.4287   -171.1923     29.6054
          2    -135.5941    -14.9664    -88.1994        -135.6045     -3.1632    -88.2998
          3     -31.1133    -97.4573   -125.6696         -31.2142    -97.5702   -112.7868
          (     -83.3994    372.4576      0.2994 ) (     -71.4596    372.6303      0.2947 )
   10     1     -65.8235   -205.6442     -2.4944         -54.6902   -205.6873     -2.6655
          2    -160.3250    -35.8418    -88.0257        -160.3355    -24.0385    -88.1261
          3     -53.0119   -107.0289    -69.3164         -53.1128   -107.1418    -56.4336
          (     -56.9939    419.5411     -0.0826 ) (     -45.0541    419.6345     -0.0874 )
   11     1    -119.3577     69.0513   -143.6072        -108.2244     69.0082   -143.7783
          2      27.0169   -212.2994    -33.2840          27.0064   -200.4962    -33.3844
          3     -73.4684    -31.9712   -176.5889         -73.5692    -32.0841   -163.7060
          (    -169.4153    242.1864      0.7414 ) (    -157.4755    242.0478      0.7433 )
   12     1    -118.6051     81.9425   -141.8258        -107.4717     81.8994   -141.9968
          2      41.4295   -221.4507    -37.4433          41.4190   -209.6474    -37.5437
          3     -66.1055    -30.0282   -159.9560         -66.2063    -30.1411   -147.0731
          (    -166.6706    246.5749      0.7985 ) (    -154.7308    246.7735      0.7958 )
   13     1    -119.4537     65.4286    169.1939        -108.3204     65.3855    169.0229
          2      92.0677   -191.4893     17.1905          92.0572   -179.6861     17.0901
          3      94.9130     27.0079     27.2279          94.8122     26.8950     40.1108
          (     -94.5717    372.4644      0.4021 ) (     -82.6319    373.0493      0.4009 )
   14     1    -119.9082     65.4994    171.3612        -108.7749     65.4562    171.1901
          2      90.3441   -189.0719     23.0968          90.3336   -177.2687     22.9964
          3      95.2441     26.6728     30.4068          95.1433     26.5599     43.2897
          (     -92.8578    373.8607      0.4255 ) (     -80.9180    374.4570      0.4243 )
   15     1     -70.5655   -204.9245      4.1511         -59.4322   -204.9677      3.9801
          2    -151.5193    -10.5176    -69.6340        -151.5298      1.2857    -69.7344
          3     -53.9838    -95.8232    -65.6050         -54.0846    -95.9361    -52.7222
          (     -48.8960    401.6802     -0.0122 ) (     -36.9562    401.8250     -0.0176 )
   16     1     -65.1131   -204.3200      0.8803         -53.9797   -204.3631      0.7092
          2    -157.3255    -38.3284    -81.4975        -157.3360    -26.5252    -81.5979
          3     -47.9340   -105.9860    -64.4296         -48.0348   -106.0989    -51.5467
          (     -55.9570    410.7856     -0.0777 ) (     -44.0172    410.8954     -0.0827 )
   17     1    -114.6503     71.3891   -133.7766        -103.5169     71.3459   -133.9477
          2      40.1118   -214.3271    -23.2374          40.1013   -202.5239    -23.3378
          3     -68.0636    -37.3712   -175.7374         -68.1644    -37.4841   -162.8545
          (    -168.2383    234.8379      0.8012 ) (    -156.2985    234.7580      0.8011 )
   18     1    -118.2912     74.5101   -137.3452        -107.1578     74.4669   -137.5163
          2      43.1742   -219.8935    -26.7317          43.1637   -208.0902    -26.8320
          3     -62.8127    -27.6341   -167.1577         -62.9136    -27.7470   -154.2748
          (    -168.4474    237.6516      0.7545 ) (    -156.5076    237.7489      0.7524 )
   19     1    -116.2343     70.8774    173.9761        -105.1010     70.8343    173.8050
          2      95.5575   -184.8800     20.7580          95.5470   -173.0767     20.6576
          3      88.8500     30.0445     29.0192          88.7491     29.9316     41.9020
          (     -90.6984    374.3338      0.3855 ) (     -78.7585    374.9110      0.3842 )
   20     1     -97.0523     70.2542    167.4588         -85.9190     70.2110    167.2877
          2      85.5242   -200.3553      6.6791          85.5137   -188.5521      6.5787
          3     118.4063      7.6598     21.2737         118.3055      7.5469     34.1566
          (     -92.0446    385.4096      0.3718 ) (     -80.1048    385.8640      0.3708 )
   21     1     -64.2487   -204.1496      0.6607         -53.1154   -204.1927      0.4897
          2    -159.2486    -39.8686    -82.0044        -159.2591    -28.0653    -82.1048
          3     -46.4350   -105.1873    -65.3912         -46.5358   -105.3002    -52.5084
          (     -56.5028    411.9766     -0.0729 ) (     -44.5630    412.0814     -0.0779 )
   22     1    -110.3956   -175.6797     29.2129         -99.2622   -175.7228     29.0418
          2    -136.3809    -14.7533    -76.9936        -136.3914     -2.9501    -77.0939
          3     -27.1329    -93.2785   -118.4201         -27.2338    -93.3914   -105.5373
          (     -81.1897    368.4358      0.2951 ) (     -69.2499    368.6598      0.2896 )
   23     1    -121.6594     76.1405   -136.0702        -110.5261     76.0974   -136.2412
          2      42.1535   -214.9977    -30.1307          42.1430   -203.1945    -30.2310
          3     -60.5374    -29.2100   -163.5167         -60.6382    -29.3229   -150.6339
          (    -166.7246    233.1779      0.7626 ) (    -154.7848    233.3225      0.7603 )
   24     1    -123.0931     66.8876   -136.6608        -111.9597     66.8445   -136.8318
          2      32.6581   -209.1541    -23.7209          32.6476   -197.3508    -23.8213
          3     -69.7576    -35.0807   -183.8259         -69.8585    -35.1936   -170.9430
          (    -172.0243    234.4258      0.6948 ) (    -160.0845    234.2552      0.6964 )
   25     1    1143.2133      4.3525      4.2178        1154.3466      4.3094      4.0468
          2      10.3416   1126.5702    -28.2547          10.3311   1138.3734    -28.3551
          3     -10.7395    -21.7596   1176.8389         -10.8404    -21.8725   1189.7218
          (    1148.8741     72.7898      0.2189 ) (    1160.8139     73.7137      0.2484 )
   26     1    1081.6407     -0.2668     -2.7873        1092.7740     -0.3099     -2.9584
          2      -9.7858   1072.5245    -43.8340          -9.7963   1084.3278    -43.9344
          3      10.7303    -35.6966   1133.9267          10.6294    -35.8095   1146.8096
          (    1096.0306    101.2049      0.4324 ) (    1107.9705    102.0356      0.4509 )
   27     1    1147.1383      1.2003      3.6739        1158.2717      1.1572      3.5029
          2       8.8067   1137.3894    -26.9308           8.7962   1149.1926    -27.0312
          3     -10.2896    -22.4687   1178.6323         -10.3904    -22.5816   1191.5152
          (    1154.3867     65.4135      0.3390 ) (    1166.3265     66.2739      0.3710 )
   28     1    1085.9458     -1.1695     -1.6271        1097.0792     -1.2127     -1.7982
          2     -10.8882   1075.0635    -43.0697         -10.8987   1086.8668    -43.1700
          3      12.2958    -36.2082   1136.2396          12.1949    -36.3211   1149.1225
          (    1099.0830    101.2347      0.4034 ) (    1111.0228    102.0548      0.4217 )
   29     1    1139.8319     -4.7623      5.0928        1150.9652     -4.8054      4.9217
          2       3.9206   1139.7187    -28.1089           3.9102   1151.5219    -28.2092
          3      -7.3479    -28.5214   1168.3482          -7.4487    -28.6343   1181.2311
          (    1149.2996     63.5190      0.4453 ) (    1161.2394     64.2187      0.4777 )
   30     1    1080.8526     -0.9843     -4.2259        1091.9860     -1.0275     -4.3970
          2     -10.4845   1070.7773    -43.6315         -10.4949   1082.5806    -43.7319
          3      12.5252    -36.4624   1131.5488          12.4243    -36.5753   1144.4317
          (    1094.3929    101.4544      0.4060 ) (    1106.3327    102.2802      0.4245 )
   31     1    1137.3486     -1.2725      4.5572        1148.4820     -1.3157      4.3862
          2       5.1301   1131.3278    -29.1962           5.1196   1143.1310    -29.2965
          3      -9.0695    -28.5207   1167.0721          -9.1704    -28.6336   1179.9549
          (    1145.2495     68.0886      0.3555 ) (    1157.1893     68.8466      0.3872 )
   32     1    1079.1962     -0.6165     -4.4756        1090.3295     -0.6597     -4.6467
          2     -10.1679   1069.5980    -45.1986         -10.1784   1081.4012    -45.2990
          3      11.6311    -36.5456   1131.2828          11.5303    -36.6585   1144.1656
          (    1093.3590    103.1866      0.4142 ) (    1105.2988    104.0147      0.4324 )
   33     1    2841.7768    863.4732    194.7347        2852.9101    863.4300    194.5636
          2     858.6344   3336.8473    474.5852         858.6239   3348.6506    474.4848
          3     140.2415    264.6876   2470.4638         140.1407    264.5747   2483.3466
          (    2883.0293   1924.0967      0.7412 ) (    2894.9691   1924.0138      0.7401 )
   34     1    2911.8260    810.3650    181.2708        2922.9593    810.3219    181.0998
          2     826.2365   3341.4994    450.5077         826.2260   3353.3026    450.4073
          3     137.9454    259.6570   2492.9566         137.8446    259.5441   2505.8394
          (    2915.4273   1830.0241      0.7664 ) (    2927.3671   1829.8062      0.7656 )
   35     1    2905.2087   -634.0932   -595.4367        2916.3420   -634.1364   -595.6078
          2    -586.3474   3019.2992    488.5294        -586.3579   3031.1025    488.4290
          3    -613.6580    667.0058   2654.6105        -613.7589    666.8929   2667.4934
          (    2859.7061   1918.5190      0.7793 ) (    2871.6460   1918.0910      0.7800 )
   36     1    2841.5539   -665.7340   -622.0295        2852.6873   -665.7772   -622.2005
          2    -609.3987   3033.8725    493.1403        -609.4092   3045.6757    493.0399
          3    -636.5669    679.9966   2663.4151        -636.6678    679.8837   2676.2979
          (    2846.2805   1979.9547      0.7841 ) (    2858.2203   1979.7515      0.7843 )
   37     1    5683.0257  -1703.4707  -1440.9677        5694.1590  -1703.5138  -1441.1387
          2   -1521.7636   6331.5056   1251.3132       -1521.7741   6343.3088   1251.2128
          3   -1405.2493   1639.4305   5604.0694       -1405.3502   1639.3176   5616.9523
          (    5872.8669   4690.7863      0.8654 ) (    5884.8067   4691.0652      0.8652 )
   38     1    5793.8638  -1678.3984  -1411.4552        5804.9971  -1678.4415  -1411.6263
          2   -1514.7485   6275.2467   1268.3537       -1514.7590   6287.0500   1268.2533
          3   -1399.0905   1626.6479   5562.0343       -1399.1913   1626.5350   5574.9172
          (    5877.0483   4607.4998      0.9035 ) (    5888.9881   4607.5364      0.9034 )
   39     1    5821.6615   2068.5371    579.3077        5832.7948   2068.4939    579.1366
          2    2026.3682   7157.7708    996.7526        2026.3577   7169.5740    996.6522
          3     458.8478    629.3402   4806.8939         458.7469    629.2273   4819.7767
          (    5928.7754   4547.7774      0.8825 ) (    5940.7152   4547.8541      0.8819 )
   40     1    5679.2288   2112.1530    598.6699        5690.3621   2112.1099    598.4988
          2    2016.8525   7147.0674   1055.2776        2016.8420   7158.8707   1055.1772
          3     456.0196    630.1120   4875.5588         455.9188    629.9991   4888.4416
          (    5900.6183   4636.9098      0.8190 ) (    5912.5581   4637.0549      0.8184 )
   41     1    6620.2035   -184.4779    167.5098        6631.3369   -184.5210    167.3387
          2    -199.8581   7322.2037    130.9639        -199.8686   7334.0069    130.8635
          3     111.0840    130.0705   7162.0485         110.9831    129.9576   7174.9314
          (    7034.8186    884.3098     -0.4502 ) (    7046.7584    884.8478     -0.4520 )
   42     1    6605.6834   -195.0839    179.7831        6616.8167   -195.1270    179.6120
          2    -212.9682   7309.3327    135.3636        -212.9787   7321.1359    135.2633
          3     147.7962    146.1080   7137.2261         147.6954    145.9951   7150.1090
          (    7017.4141    912.3154     -0.4608 ) (    7029.3539    912.8022     -0.4624 )
   43     1    7267.3976    -73.5769     60.3700        7278.5310    -73.6200     60.1989
          2     -20.0446   7282.0231   -110.4051         -20.0551   7293.8264   -110.5055
          3     123.7205   -133.7558   7309.6664         123.6196   -133.8687   7322.5493
          (    7286.3624    306.3474      0.5728 ) (    7298.3022    306.2864      0.5786 )
   44     1    6688.6372   -123.3728    198.2746        6699.7705   -123.4160    198.1035
          2     -89.3142   7438.3250    104.7003         -89.3247   7450.1283    104.5999
          3     122.8935    102.2135   7280.3759         122.7927    102.1006   7293.2587
          (    7135.7794    863.0869     -0.5349 ) (    7147.7192    863.6692     -0.5367 )
   45     1    6611.3701   -187.6854    160.3030        6622.5034   -187.7285    160.1320
          2    -200.3152   7304.5010    127.3961        -200.3257   7316.3043    127.2958
          3     109.2668    127.8529   7163.4168         109.1660    127.7400   7176.2997
          (    7026.4293    876.0333     -0.4748 ) (    7038.3691    876.5935     -0.4765 )
   46     1    7333.5063     -6.5240     53.0217        7344.6396     -6.5671     52.8507
          2     -66.4598   7214.2629    -95.8676         -66.4703   7226.0661    -95.9680
          3      76.6331    -79.7164   7435.4119          76.5322    -79.8293   7448.2948
          (    7327.7270    316.2626      0.2420 ) (    7339.6668    316.8996      0.2453 )
   47     1    6631.7460    -47.5479    230.0475        6642.8793    -47.5911    229.8764
          2       8.2529   7341.4685    108.0324           8.2425   7353.2717    107.9320
          3     193.4695     98.2726   7165.8106         193.3687     98.1597   7178.6935
          (    7046.3417    842.8031     -0.5021 ) (    7058.2815    843.3246     -0.5036 )
   48     1    6656.6065    -46.8011    209.5690        6667.7398    -46.8443    209.3979
          2      19.9468   7351.4648    102.9725          19.9363   7363.2681    102.8721
          3     165.4817     83.9387   7194.0139         165.3808     83.8258   7206.8968
          (    7067.3618    806.7219     -0.5102 ) (    7079.3016    807.2851     -0.5119 )
   49     1    7296.5154     -7.6928     84.3696        7307.6487     -7.7360     84.1986
          2     -91.2136   7184.1395    -65.8161         -91.2241   7195.9427    -65.9164
          3      79.6925    -41.1379   7430.5368          79.5916    -41.2508   7443.4197
          (    7303.7306    322.2567      0.3860 ) (    7315.6704    322.9831      0.3876 )
   50     1    6562.2887   -119.8868    218.2975        6573.4220   -119.9300    218.1264
          2    -113.1625   7248.6496    139.5394        -113.1730   7260.4529    139.4390
          3     197.6938    133.7355   7065.9296         197.5929    133.6226   7078.8124
          (    6958.9559    865.3260     -0.4848 ) (    6970.8958    865.8044     -0.4861 )
   51     1    6634.9556    -45.8370    235.1997        6646.0889    -45.8802    235.0287
          2       3.3103   7357.5974    115.0904           3.2998   7369.4007    114.9900
          3     190.4428     96.4376   7166.0611         190.3419     96.3247   7178.9440
          (    7052.8714    855.1961     -0.4836 ) (    7064.8112    855.6979     -0.4851 )
   52     1    7229.1645    -69.4177     93.5321        7240.2978    -69.4609     93.3610
          2     -47.7574   7256.5138    -80.9800         -47.7678   7268.3170    -81.0804
          3     125.8887    -92.6471   7310.9204         125.7879    -92.7600   7323.8032
          (    7265.5329    292.3065      0.6887 ) (    7277.4727    292.6535      0.6894 )
```

The susceptibility's mean is -557.2. For a cell of 944.7 Å³ that is -0.979×10⁻⁶ by volume, so the sample's own field adds −(8π/3) × (-0.979) = 8.20 ppm. Atom 1's tensor without that term has the diagonal -64.55, -156.12, 37.91, whose mean is -60.92. With the term, and averaged over like atoms, O1 has -52.72 ppm. Like atoms differ by at most 0.00 ppm before they are averaged.

| Site | σ₁₁ | σ₂₂ | σ₃₃ | Isotropic |
| --- | --- | --- | --- | --- |
| O1 | -256.2 | -63.4 | 161.4 | -52.7 |
| O2 | -256.4 | -57.9 | 161.3 | -51.0 |
| O3 | -258.6 | -106.1 | 127.4 | -79.1 |
| O4 | -246.7 | -115.2 | 126.2 | -78.6 |
| O5 | -249.8 | -222.0 | -6.7 | -159.5 |
| O6 | -248.9 | -218.8 | -10.3 | -159.3 |
| O7 | -253.4 | -59.0 | 163.0 | -49.8 |
| O8 | -244.7 | -58.1 | 164.7 | -46.0 |
| O9 | -243.4 | -111.6 | 129.4 | -75.2 |
| O10 | -264.9 | -36.4 | 154.9 | -48.8 |
| O11 | -252.0 | -221.5 | -10.1 | -161.2 |
| O12 | -249.0 | -224.2 | -2.2 | -158.5 |
| O13 | -248.1 | -136.2 | 125.2 | -86.4 |
| O14 | -245.5 | -137.6 | 129.1 | -84.7 |
| O15 | -243.0 | -38.1 | 159.0 | -40.7 |
| O16 | -259.1 | -36.2 | 152.0 | -47.8 |
| O17 | -245.8 | -223.1 | -11.2 | -160.0 |
| O18 | -249.2 | -220.1 | -11.4 | -160.2 |
| O19 | -246.1 | -130.4 | 129.1 | -82.5 |
| O20 | -253.1 | -131.5 | 133.0 | -83.8 |
| O21 | -259.9 | -37.4 | 152.4 | -48.3 |
| O22 | -239.7 | -108.4 | 129.1 | -73.0 |
| O23 | -245.5 | -217.9 | -12.2 | -158.5 |
| O24 | -253.5 | -218.6 | -19.4 | -163.8 |
| K1 | 1122.9 | 1151.0 | 1197.3 | 1157.1 |
| K2 | 1060.5 | 1089.0 | 1163.2 | 1104.2 |
| K3 | 1133.2 | 1154.5 | 1200.1 | 1162.6 |
| K4 | 1063.1 | 1093.0 | 1165.8 | 1107.3 |
| K5 | 1130.2 | 1147.4 | 1195.0 | 1157.5 |
| K6 | 1058.3 | 1088.2 | 1161.3 | 1102.6 |
| K7 | 1123.1 | 1144.6 | 1192.6 | 1153.5 |
| K8 | 1056.7 | 1086.6 | 1161.4 | 1101.6 |
| Ag1 | 2166.7 | 2416.7 | 4090.3 | 2891.2 |
| Ag2 | 2242.3 | 2456.8 | 4071.8 | 2923.6 |
| Ag3 | 2158.5 | 2369.1 | 4076.1 | 2867.9 |
| Ag4 | 2123.6 | 2336.8 | 4103.0 | 2854.5 |
| Au1 | 4212.0 | 4528.3 | 8902.9 | 5881.1 |
| Au2 | 4275.4 | 4497.7 | 8882.6 | 5885.3 |
| Au3 | 4331.6 | 4600.3 | 8879.1 | 5937.0 |
| Au4 | 4222.8 | 4644.1 | 8859.6 | 5908.8 |
| Pb1 | 6534.0 | 7176.6 | 7418.4 | 7043.0 |
| Pb2 | 6498.9 | 7166.6 | 7411.3 | 7025.6 |
| Pb3 | 7170.8 | 7235.4 | 7477.5 | 7294.6 |
| Pb4 | 6635.0 | 7298.8 | 7498.2 | 7144.0 |
| Pb5 | 6526.8 | 7174.2 | 7403.0 | 7034.6 |
| Pb6 | 7190.1 | 7310.1 | 7507.6 | 7335.9 |
| Pb7 | 6562.2 | 7196.4 | 7405.1 | 7054.5 |
| Pb8 | 6603.1 | 7213.6 | 7410.0 | 7075.6 |
| Pb9 | 7171.0 | 7270.2 | 7494.6 | 7311.9 |
| Pb10 | 6464.2 | 7107.7 | 7329.6 | 6967.2 |
| Pb11 | 6564.1 | 7199.7 | 7419.4 | 7061.1 |
| Pb12 | 7161.1 | 7206.1 | 7453.9 | 7273.7 |

| Site | Atoms | Isotropic shielding (ppm) | Span (ppm) | Skew |
| --- | --- | --- | --- | --- |
| O1 | 1 | -30.7 ± 22.0 | 400.8 ± 16.8 | +0.11 |
| O2 | 1 | -29.4 ± 21.6 | 399.7 ± 18.0 | +0.11 |
| O3 | 1 | -64.0 ± 15.1 | 357.7 ± 28.3 | +0.32 |
| O4 | 1 | -62.8 ± 15.8 | 357.6 ± 15.3 | +0.36 |
| O5 | 1 | -154.3 ± 5.2 | 249.6 ± 6.4 | +0.44 |
| O6 | 1 | -152.0 ± 7.4 | 246.0 ± 7.3 | +0.44 |
| O7 | 1 | -28.3 ± 21.5 | 397.8 ± 18.5 | +0.12 |
| O8 | 1 | -22.9 ± 23.2 | 397.5 ± 11.8 | +0.14 |
| O9 | 1 | -60.2 ± 14.9 | 355.6 ± 17.2 | +0.37 |
| O10 | 1 | -27.4 ± 21.4 | 404.2 ± 15.6 | +0.02 |
| O11 | 1 | -152.0 ± 9.2 | 248.6 ± 6.7 | +0.44 |
| O12 | 1 | -151.9 ± 6.6 | 256.5 ± 9.7 | +0.53 |
| O13 | 1 | -63.4 ± 23.0 | 357.6 ± 15.7 | +0.46 |
| O14 | 1 | -61.6 ± 23.1 | 356.8 ± 17.9 | +0.44 |
| O15 | 1 | -22.6 ± 18.1 | 396.4 ± 5.6 | +0.06 |
| O16 | 1 | -27.1 ± 20.6 | 399.8 ± 11.3 | +0.03 |
| O17 | 1 | -147.8 ± 12.2 | 246.4 ± 11.8 | +0.53 |
| O18 | 1 | -149.9 ± 10.3 | 247.1 ± 9.3 | +0.48 |
| O19 | 1 | -59.8 ± 22.7 | 358.7 ± 16.5 | +0.42 |
| O20 | 1 | -64.1 ± 19.7 | 356.0 ± 30.2 | +0.43 |
| O21 | 1 | -26.8 ± 21.5 | 399.3 ± 13.0 | +0.03 |
| O22 | 1 | -59.4 ± 13.6 | 357.6 ± 11.2 | +0.35 |
| O23 | 1 | -150.0 ± 8.5 | 244.6 ± 11.3 | +0.47 |
| O24 | 1 | -151.5 ± 12.3 | 240.1 ± 5.9 | +0.38 |
| K1 | 1 | 1159.8 ± 2.7 | 60.4 ± 14.0 | +0.41 |
| K2 | 1 | 1117.7 ± 13.4 | 72.8 ± 29.9 | +0.64 |
| K3 | 1 | 1163.8 ± 1.2 | 55.4 ± 11.6 | +0.48 |
| K4 | 1 | 1120.5 ± 13.2 | 69.2 ± 33.5 | +0.70 |
| K5 | 1 | 1158.7 ± 1.2 | 56.1 ± 8.7 | +0.62 |
| K6 | 1 | 1117.2 ± 14.6 | 72.9 ± 30.0 | +0.61 |
| K7 | 1 | 1156.3 ± 2.8 | 58.2 ± 11.3 | +0.61 |
| K8 | 1 | 1116.3 ± 14.7 | 76.0 ± 28.7 | +0.61 |
| Ag1 | 1 | 2872.5 ± 18.7 | 1940.0 ± 16.3 | +0.83 |
| Ag2 | 1 | 2909.7 ± 13.9 | 1838.3 ± 8.9 | +0.85 |
| Ag3 | 1 | 2863.6 ± 4.3 | 1906.1 ± 11.5 | +0.85 |
| Ag4 | 1 | 2845.2 ± 9.2 | 1978.2 ± 1.2 | +0.85 |
| Au1 | 1 | 5857.9 ± 23.1 | 4726.9 ± 36.1 | +0.93 |
| Au2 | 1 | 5865.6 ± 19.7 | 4630.2 ± 22.9 | +0.96 |
| Au3 | 1 | 5911.7 ± 25.3 | 4624.5 ± 76.9 | +0.95 |
| Au4 | 1 | 5876.4 ± 32.4 | 4727.8 ± 91.0 | +0.90 |
| Pb1 | 1 | 7046.2 ± 3.2 | 999.7 ± 115.3 | -0.19 |
| Pb2 | 1 | 7029.1 ± 3.4 | 1027.9 ± 115.5 | -0.20 |
| Pb3 | 1 | 7297.8 ± 3.3 | 343.3 ± 36.6 | +0.51 |
| Pb4 | 1 | 7152.0 ± 8.0 | 1024.9 ± 161.7 | -0.22 |
| Pb5 | 1 | 7036.3 ± 1.7 | 990.0 ± 113.8 | -0.22 |
| Pb6 | 1 | 7336.6 ± 0.7 | 365.0 ± 47.4 | +0.17 |
| Pb7 | 1 | 7049.0 ± 5.5 | 989.2 ± 146.3 | -0.22 |
| Pb8 | 1 | 7070.1 ± 5.5 | 948.4 ± 141.5 | -0.21 |
| Pb9 | 1 | 7312.8 ± 0.8 | 369.5 ± 45.9 | +0.33 |
| Pb10 | 1 | 6959.9 ± 7.3 | 962.4 ± 97.0 | -0.23 |
| Pb11 | 1 | 7056.2 ± 4.8 | 999.8 ± 144.5 | -0.20 |
| Pb12 | 1 | 7277.5 ± 3.8 | 312.4 ± 19.6 | +0.88 |

### K2AgPb3AuO6, polymorph F3, ordering F3-1

Within 0.02 Å its space group is P-1, and its cell of 52 atoms has these vectors in Å, which fix x, y and z: a₁ = (5.9546, 0.0000, 0.0000); a₂ = (0.5332, 6.9711, 0.0000); a₃ = (2.4843, 1.5360, 22.7717). Each atom's number in VASP's tables for this cell (a supercell has its own), its site and its fractional coordinates are:

```
  1 O1    0.88013 0.43945 0.91883
  2 O1    0.36389 0.07574 0.83285
  3 O2    0.83246 0.78999 0.97722
  4 O2    0.41144 0.72526 0.77442
  5 O3    0.34278 0.58478 0.96045
  6 O3    0.90109 0.93051 0.79119
  7 O1    0.13027 0.93966 0.66885
  8 O1    0.61409 0.57597 0.58294
  9 O2    0.08259 0.29006 0.72724
 10 O2    0.66218 0.22579 0.52439
 11 O3    0.59292 0.08501 0.71049
 12 O3    0.15151 0.43071 0.54118
 13 O1    0.38070 0.44023 0.41887
 14 O1    0.86397 0.07621 0.33287
 15 O2    0.33290 0.79059 0.47738
 16 O2    0.91187 0.72565 0.27445
 17 O3    0.84325 0.58571 0.46058
 18 O3    0.40137 0.93071 0.29119
 19 O1    0.63039 0.93999 0.16886
 20 O1    0.11351 0.57585 0.08281
 21 O2    0.58287 0.29043 0.22731
 22 O2    0.16147 0.22515 0.02444
 23 O3    0.09309 0.08531 0.21053
 24 O3    0.65099 0.43033 0.04116
 25 K1    0.62203 0.75715 0.87575
 26 K2    0.12192 0.75770 0.87583
 27 K1    0.87222 0.25795 0.62587
 28 K2    0.37225 0.25760 0.62581
 29 K1    0.12234 0.75857 0.37599
 30 K2    0.62243 0.75795 0.37585
 31 K1    0.37196 0.25858 0.12601
 32 K2    0.87211 0.25751 0.12580
 33 Ag1   0.12200 0.25757 0.87586
 34 Ag1   0.37221 0.75775 0.62593
 35 Ag1   0.62222 0.25814 0.37587
 36 Ag1   0.87188 0.75783 0.12584
 37 Au1   0.99698 0.00756 0.00083
 38 Au1   0.24694 0.50770 0.75084
 39 Au1   0.49763 0.00818 0.50086
 40 Au1   0.74740 0.50803 0.25086
 41 Pb1   0.70263 0.22686 0.78860
 42 Pb1   0.54110 0.28830 0.96313
 43 Pb2   0.24705 0.00772 0.75085
 44 Pb1   0.95303 0.72713 0.53876
 45 Pb1   0.79137 0.78865 0.71309
 46 Pb2   0.49742 0.50817 0.50090
 47 Pb1   0.20279 0.22710 0.28866
 48 Pb1   0.04165 0.28930 0.46304
 49 Pb2   0.74725 0.00799 0.25086
 50 Pb1   0.45256 0.72679 0.03850
 51 Pb1   0.29154 0.78894 0.21310
 52 Pb2   0.99688 0.50755 0.00082
```

| Site | Atoms in the cell | Neighbours (within 1.2 times either atom's nearest, as they are or scaled by covalent radii, with no atom but hydrogen between; a cation among anions lists only those) |
| --- | --- | --- |
| O1 | 8 | 1 Ag at 2.07 Å; 2 Pb at 2.17–2.44 Å; 2 K at 2.78–2.80 Å |
| O2 | 8 | 1 Au at 2.01 Å; 1 Pb at 2.19 Å; 1 Pb at 2.58 Å; 2 K at 2.76–2.79 Å |
| O3 | 8 | 3 Pb at 2.25–2.31 Å; 2 K at 2.63–2.69 Å |
| K1 | 4 | 6 O at 2.69–2.79 Å |
| K2 | 4 | 6 O at 2.63–2.80 Å |
| Ag1 | 4 | 2 O at 2.07 Å |
| Au1 | 4 | 2 O at 2.01 Å |
| Pb1 | 8 | 4 O at 2.29–2.58 Å |
| Pb2 | 4 | 6 O at 2.17–2.25 Å |

The main mesh makes the crystal repeat after at least 14 Å, with 6 k-points. On it r²SCAN-L's least direct gap is 1.94 eV. The ground state ran out of cycles before it met its tolerance, and is used because its last five changed the energy by at most 0.85 μeV per atom. VASP's susceptibility, in 10⁻⁶ cm³ per mole of cells, and its tensors, in ppm, are:

```
Approximate magnetic susceptibility, vGv (10^-6 cm^3/mole)
     1       -499.082646         -1.250389        -24.334771
     2         -1.761449       -549.193801         -6.123171
     3        -25.430065         -6.164697       -506.084513

CSA tensor (J. Mason, Solid State Nucl. Magn. Reson. 2, 285 (1993))
  for chemical shielding  (including the isotropic core contribution)
  BDIR labels direction of applied magnetic field (i.e. B0)
  For BDIR==1, B0 along x-axis, etc.
  Induced field listed along cartesian directions for each BDIR
 ------------------------------------------------------------------------------------------
                 EXCLUDING G=0 CONTRIBUTION              INCLUDING G=0 CONTRIBUTION
 ------------------------------------------------------------------------------------------
  ion  BDIR            X           Y           Z                X           Y           Z
          (   iso_shield        span        skew ) (   iso_shield        span        skew )
 ------------------------------------------------------------------------------------------
    1     1    -112.3442     67.4219    173.6402        -101.3210     67.4758    173.8644
          2      73.6783   -135.1140     28.7694          73.7291   -123.3156     28.9272
          3     102.7132     30.9853     40.9273         102.9559     31.1451     51.9896
          (     -68.8436    357.9554      0.4431 ) (     -57.5490    358.1963      0.4419 )
    2     1    -112.1884     67.2421    173.5043        -101.1652     67.2961    173.7285
          2      73.7467   -134.6412     28.8396          73.7975   -122.8428     28.9974
          3     102.6847     31.0037     40.9645         102.9274     31.1635     52.0268
          (     -68.6217    357.6483      0.4428 ) (     -57.3271    357.8907      0.4415 )
    3     1     -66.9757   -207.2842      2.0658         -55.9524   -207.2303      2.2900
          2    -146.6679     -2.3229    -73.0928        -146.6172      9.4755    -72.9350
          3     -13.2660    -88.1074    -39.2192         -13.0233    -87.9476    -28.1569
          (     -36.1726    394.4150      0.0270 ) (     -24.8780    394.3003      0.0300 )
    4     1     -67.2584   -207.6183      2.2859         -56.2351   -207.5644      2.5101
          2    -146.8841     -2.2349    -73.0526        -146.8333      9.5634    -72.8948
          3     -13.0571    -88.0722    -39.1866         -12.8144    -87.9124    -28.1244
          (     -36.2266    394.9218      0.0278 ) (     -24.9320    394.8080      0.0309 )
    5     1    -116.1006     73.3871   -130.9167        -105.0773     73.4410   -130.6925
          2      54.0666   -194.1318    -13.1014          54.1174   -182.3334    -12.9436
          3     -73.3333     -9.5574   -162.5688         -73.0906     -9.3976   -151.5066
          (    -157.6004    245.8966      0.4551 ) (    -146.3057    245.4997      0.4505 )
    6     1    -115.8448     73.2499   -130.6753        -104.8215     73.3038   -130.4511
          2      53.9343   -193.7804    -13.2195          53.9851   -181.9820    -13.0618
          3     -73.1167     -9.7821   -162.4538         -72.8740     -9.6223   -151.3915
          (    -157.3597    245.3285      0.4576 ) (    -146.0650    244.9323      0.4531 )
    7     1    -112.2831     67.2196    173.4834        -101.2598     67.2735    173.7077
          2      73.5836   -134.6322     28.7798          73.6344   -122.8338     28.9376
          3     102.6074     31.1116     41.1590         102.8501     31.2714     52.2213
          (     -68.5854    357.6207      0.4433 ) (     -57.2908    357.8631      0.4421 )
    8     1    -111.6766     66.8685    173.2412        -100.6533     66.9224    173.4654
          2      73.2924   -134.4388     28.7209          73.3432   -122.6404     28.8786
          3     102.6588     30.7389     41.2468         102.9015     30.8987     52.3090
          (     -68.2895    356.9522      0.4447 ) (     -56.9949    357.1940      0.4435 )
    9     1     -66.7893   -207.4734      2.2245         -55.7660   -207.4194      2.4488
          2    -146.7747     -2.3199    -73.1204        -146.7240      9.4785    -72.9626
          3     -13.0320    -88.2909    -39.1171         -12.7893    -88.1311    -28.0548
          (     -36.0754    394.7222      0.0279 ) (     -24.7808    394.6071      0.0310 )
   10     1     -66.8422   -207.8968      2.2100         -55.8189   -207.8429      2.4342
          2    -147.0928     -2.1144    -72.8916        -147.0420      9.6840    -72.7339
          3     -13.1973    -87.7389    -39.1496         -12.9546    -87.5791    -28.0874
          (     -36.0354    395.1193      0.0277 ) (     -24.7408    395.0053      0.0308 )
   11     1    -115.9904     73.3168   -130.7586        -104.9671     73.3707   -130.5344
          2      54.1001   -193.9704    -12.9932          54.1509   -182.1720    -12.8355
          3     -73.1966     -9.6614   -162.2527         -72.9540     -9.5016   -151.1905
          (    -157.4045    245.6234      0.4552 ) (    -146.1099    245.2261      0.4506 )
   12     1    -116.0169     73.6910   -130.7234        -104.9937     73.7450   -130.4991
          2      54.1940   -194.2609    -12.8554          54.2448   -182.4625    -12.6977
          3     -73.2225     -9.6458   -162.6804         -72.9798     -9.4860   -151.6181
          (    -157.6527    245.9494      0.4543 ) (    -146.3581    245.5521      0.4498 )
   13     1    -112.1307     67.2448    173.2684        -101.1075     67.2987    173.4926
          2      73.5737   -135.2883     28.5516          73.6245   -123.4899     28.7093
          3     102.4279     30.7699     40.6177         102.6706     30.9298     51.6800
          (     -68.9338    357.1391      0.4432 ) (     -57.6391    357.3782      0.4420 )
   14     1    -111.9264     67.1066    173.3725        -100.9032     67.1605    173.5967
          2      73.5451   -134.5429     28.8757          73.5959   -122.7445     29.0335
          3     102.5537     30.9110     40.8185         102.7964     31.0708     51.8808
          (     -68.5503    357.0971      0.4438 ) (     -57.2556    357.3395      0.4425 )
   15     1     -66.9681   -207.6616      2.3568         -55.9448   -207.6076      2.5810
          2    -147.1031     -1.9136    -73.0877        -147.0524      9.8848    -72.9300
          3     -13.0747    -87.9368    -39.2062         -12.8320    -87.7770    -28.1439
          (     -36.0293    395.1201      0.0291 ) (     -24.7346    395.0063      0.0322 )
   16     1     -66.8887   -207.7766      1.9933         -55.8654   -207.7227      2.2176
          2    -147.0618     -2.4355    -73.0904        -147.0110      9.3629    -72.9327
          3     -13.2434    -88.0988    -39.3716         -13.0007    -87.9389    -28.3093
          (     -36.2319    395.1764      0.0271 ) (     -24.9373    395.0614      0.0302 )
   17     1    -116.0183     73.4223   -130.8804        -104.9951     73.4762   -130.6561
          2      53.8896   -193.7634    -13.3627          53.9404   -181.9650    -13.2049
          3     -73.4707     -9.9453   -162.9151         -73.2281     -9.7855   -151.8529
          (    -157.5656    245.7981      0.4580 ) (    -146.2710    245.4036      0.4534 )
   18     1    -116.1245     73.4770   -130.8148        -105.1012     73.5309   -130.5906
          2      54.1378   -194.2284    -12.8154          54.1885   -182.4300    -12.6576
          3     -73.1720     -9.6672   -162.4148         -72.9293     -9.5074   -151.3525
          (    -157.5892    245.7991      0.4542 ) (    -146.2946    245.4014      0.4496 )
   19     1    -112.1528     67.3940    173.2983        -101.1295     67.4479    173.5226
          2      73.8477   -135.1154     28.5238          73.8985   -123.3170     28.6816
          3     102.4496     30.7776     40.6497         102.6922     30.9375     51.7120
          (     -68.8728    357.3835      0.4413 ) (     -57.5782    357.6227      0.4402 )
   20     1    -112.3715     67.2909    173.6803        -101.3483     67.3448    173.9045
          2      73.7727   -135.1551     28.9630          73.8235   -123.3567     29.1207
          3     102.6994     31.0671     40.7837         102.9421     31.2270     51.8460
          (     -68.9143    357.8947      0.4441 ) (     -57.6197    358.1361      0.4429 )
   21     1     -66.9951   -207.5462      2.3613         -55.9718   -207.4923      2.5855
          2    -146.9094     -2.1830    -73.2222        -146.8587      9.6154    -73.0644
          3     -13.0822    -88.2800    -39.4066         -12.8396    -88.1201    -28.3444
          (     -36.1949    394.9981      0.0293 ) (     -24.9003    394.8834      0.0324 )
   22     1     -67.0943   -207.4911      1.9515         -56.0710   -207.4372      2.1758
          2    -146.9118     -2.4297    -72.9830        -146.8610      9.3687    -72.8252
          3     -13.3281    -87.9827    -39.1878         -13.0855    -87.8229    -28.1256
          (     -36.2373    394.7326      0.0258 ) (     -24.9426    394.6182      0.0289 )
   23     1    -116.1132     73.3669   -130.9557        -105.0899     73.4208   -130.7315
          2      54.0229   -193.8818    -13.2271          54.0736   -182.0834    -13.0693
          3     -73.3229     -9.7817   -162.7889         -73.0802     -9.6218   -151.7266
          (    -157.5946    245.8120      0.4562 ) (    -146.3000    245.4166      0.4517 )
   24     1    -115.9758     73.2972   -130.8378        -104.9525     73.3511   -130.6135
          2      53.9456   -193.9923    -13.0974          53.9963   -182.1939    -12.9396
          3     -73.3057     -9.6164   -162.2759         -73.0631     -9.4566   -151.2136
          (    -157.4147    245.6786      0.4558 ) (    -146.1200    245.2814      0.4513 )
   25     1    1140.6401     -3.8704      3.9937        1151.6634     -3.8165      4.2179
          2       2.8570   1143.6890    -25.0832           2.9078   1155.4874    -24.9255
          3      -3.1985    -25.3496   1171.0319          -2.9558    -25.1898   1182.0942
          (    1151.7870     57.3807      0.5830 ) (    1163.0817     56.7539      0.6042 )
   26     1    1082.3104     -1.1029     -2.8604        1093.3337     -1.0490     -2.6361
          2      -2.1334   1103.9192    -24.8531          -2.0826   1115.7176    -24.6953
          3      -8.2367    -18.7883   1145.5423          -7.9940    -18.6284   1156.6046
          (    1110.5906     74.1146      0.6081 ) (    1121.8853     73.9943      0.5931 )
   27     1    1140.6533     -3.8800      4.0784        1151.6766     -3.8260      4.3026
          2       2.8203   1143.6923    -25.0653           2.8711   1155.4907    -24.9075
          3      -3.1208    -25.2699   1171.0457          -2.8781    -25.1101   1182.1080
          (    1151.7971     57.3014      0.5838 ) (    1163.0918     56.6753      0.6051 )
   28     1    1082.3744     -1.1217     -2.7842        1093.3977     -1.0678     -2.5600
          2      -2.1500   1104.0060    -24.8497          -2.0992   1115.8044    -24.6919
          3      -8.1878    -18.8153   1145.5550          -7.9452    -18.6555   1156.6172
          (    1110.6451     74.0649      0.6081 ) (    1121.9398     73.9455      0.5931 )
   29     1    1140.6764     -3.8087      3.8671        1151.6997     -3.7548      4.0913
          2       2.8672   1143.7481    -25.1476           2.9180   1155.5464    -24.9898
          3      -3.3411    -25.3812   1171.0728          -3.0985    -25.2213   1182.1350
          (    1151.8324     57.4547      0.5824 ) (    1163.1270     56.8264      0.6037 )
   30     1    1082.3706     -1.0094     -2.8061        1093.3939     -0.9554     -2.5819
          2      -2.0328   1104.0401    -24.8748          -1.9820   1115.8385    -24.7170
          3      -8.1952    -18.8135   1145.5400          -7.9526    -18.6537   1156.6023
          (    1110.6503     74.0329      0.6099 ) (    1121.9449     73.9169      0.5947 )
   31     1    1140.6954     -3.8115      3.8033        1151.7186     -3.7576      4.0276
          2       2.8976   1143.7239    -25.1519           2.9484   1155.5223    -24.9941
          3      -3.3795    -25.4113   1171.1119          -3.1368    -25.2514   1182.1741
          (    1151.8437     57.5147      0.5814 ) (    1163.1384     56.8853      0.6026 )
   32     1    1082.3299     -0.9765     -2.8749        1093.3531     -0.9226     -2.6507
          2      -2.0075   1104.0042    -24.9161          -1.9567   1115.8026    -24.7584
          3      -8.2494    -18.8301   1145.5236          -8.0068    -18.6702   1156.5859
          (    1110.6192     74.0910      0.6103 ) (    1121.9139     73.9744      0.5952 )
   33     1    2912.9365   -621.9096   -619.9626        2923.9597   -621.8557   -619.7384
          2    -655.7736   2997.1645    492.5817        -655.7229   3008.9629    492.7394
          3    -593.9874    641.3033   2685.3511        -593.7448    641.4631   2696.4134
          (    2865.1507   1908.0181      0.8396 ) (    2876.4453   1908.0276      0.8394 )
   34     1    2913.3073   -622.1010   -620.0247        2924.3306   -622.0471   -619.8005
          2    -655.4228   2997.0834    492.3897        -655.3720   3008.8818    492.5475
          3    -593.7908    641.2988   2683.7523        -593.5482    641.4587   2694.8146
          (    2864.7143   1908.4175      0.8387 ) (    2876.0090   1908.4277      0.8385 )
   35     1    2911.6456   -621.3155   -619.0930        2922.6689   -621.2615   -618.8687
          2    -654.6425   2999.2387    492.5237        -654.5917   3011.0371    492.6815
          3    -593.1215    641.8329   2685.7381        -592.8788    641.9927   2696.8004
          (    2865.5408   1906.9176      0.8387 ) (    2876.8355   1906.9282      0.8385 )
   36     1    2911.1302   -621.3926   -618.9848        2922.1534   -621.3387   -618.7606
          2    -655.3395   2999.5605    493.1393        -655.2887   3011.3589    493.2971
          3    -593.2777    642.3291   2686.9478        -593.0351    642.4890   2698.0101
          (    2865.8795   1907.2598      0.8398 ) (    2877.1741   1907.2702      0.8396 )
   37     1    5695.3450   2136.7239    565.0931        5706.3682   2136.7778    565.3173
          2    2068.7921   7271.1725   1015.9254        2068.8429   7282.9709   1016.0832
          3     591.9808    677.2240   4703.5595         592.2235    677.3838   4714.6217
          (    5890.0256   4737.3971      0.9071 ) (    5901.3203   4737.8477      0.9072 )
   38     1    5692.8082   2137.5478    564.0249        5703.8314   2137.6017    564.2491
          2    2069.8042   7272.3698   1015.8484        2069.8550   7284.1682   1016.0062
          3     591.1961    677.6203   4700.8020         591.4388    677.7801   4711.8643
          (    5888.6600   4740.0850      0.9072 ) (    5899.9546   4740.5352      0.9073 )
   39     1    5696.0189   2140.6488    562.3946        5707.0422   2140.7027    562.6188
          2    2073.6587   7273.4903   1013.0755        2073.7095   7285.2886   1013.2333
          3     590.4715    675.3646   4697.1210         590.7141    675.5245   4708.1833
          (    5888.8767   4744.1544      0.9078 ) (    5900.1714   4744.6036      0.9079 )
   40     1    5692.7330   2138.0336    563.8704        5703.7563   2138.0875    564.0947
          2    2070.2327   7272.0824   1015.4995        2070.2835   7283.8808   1015.6572
          3     591.2159    676.8506   4700.0526         591.4585    677.0104   4711.1149
          (    5888.2893   4740.5754      0.9072 ) (    5899.5840   4741.0258      0.9073 )
   41     1    6563.3389    -45.0638    268.4461        6574.3621    -45.0099    268.6703
          2      49.7611   7414.9076    168.9892          49.8119   7426.7060    169.1470
          3     138.0424    172.3307   7119.3880         138.2850    172.4905   7130.4503
          (    7032.5448   1007.5057     -0.2069 ) (    7043.8395   1008.4174     -0.2064 )
   42     1    6563.2510    -46.9336    268.2705        6574.2743    -46.8797    268.4947
          2      47.8827   7413.7756    169.8439          47.9335   7425.5740    170.0017
          3     137.6461    173.4958   7121.3887         137.8888    173.6557   7132.4509
          (    7032.8051   1007.4203     -0.2084 ) (    7044.0997   1008.3300     -0.2079 )
   43     1    7293.0309     -2.2591     98.2673        7304.0542     -2.2052     98.4915
          2     -87.4525   7167.3415    -84.1183         -87.4017   7179.1398    -83.9605
          3      86.6123    -60.8621   7447.0032          86.8550    -60.7023   7458.0655
          (    7302.4585    365.5820      0.4257 ) (    7313.7532    364.9371      0.4301 )
   44     1    6563.0403    -45.4250    268.0855        6574.0635    -45.3710    268.3097
          2      49.5715   7412.9577    169.2453          49.6222   7424.7561    169.4031
          3     137.9248    173.3756   7119.9655         138.1675    173.5354   7131.0278
          (    7031.9878   1006.6573     -0.2070 ) (    7043.2824   1007.5677     -0.2065 )
   45     1    6562.1184    -45.1264    268.0818        6573.1416    -45.0725    268.3060
          2      49.3080   7413.2960    168.8511          49.3587   7425.0944    169.0089
          3     137.6698    172.1237   7119.0617         137.9125    172.2835   7130.1240
          (    7031.4920   1006.8678     -0.2082 ) (    7042.7867   1007.7789     -0.2077 )
   46     1    7292.9291     -2.2844     98.1069        7303.9524     -2.2305     98.3311
          2     -87.6164   7167.3157    -83.9884         -87.5656   7179.1141    -83.8306
          3      86.2963    -61.1819   7446.9598          86.5389    -61.0221   7458.0221
          (    7302.4015    365.5235      0.4245 ) (    7313.6962    364.8785      0.4288 )
   47     1    6562.5522    -43.9495    268.4351        6573.5755    -43.8956    268.6593
          2      50.7289   7412.2959    167.7921          50.7797   7424.0943    167.9499
          3     138.5165    171.2940   7118.5294         138.7591    171.4538   7129.5917
          (    7031.1258   1005.3703     -0.2099 ) (    7042.4205   1006.2820     -0.2094 )
   48     1    6562.9983    -46.1624    268.1227        6574.0216    -46.1085    268.3470
          2      48.8649   7413.2503    169.3538          48.9157   7425.0487    169.5115
          3     137.6359    173.5162   7120.8372         137.8785    173.6761   7131.8995
          (    7032.3619   1006.9799     -0.2079 ) (    7043.6566   1007.8898     -0.2074 )
   49     1    7292.9223     -2.3224     97.9287        7303.9455     -2.2685     98.1529
          2     -87.7709   7167.0978    -84.0063         -87.7202   7178.8962    -83.8485
          3      86.2370    -60.9461   7446.3683          86.4797    -60.7862   7457.4306
          (    7302.1295    365.1702      0.4227 ) (    7313.4241    364.5255      0.4271 )
   50     1    6562.7199    -45.7435    267.9995        6573.7432    -45.6896    268.2237
          2      49.4027   7412.4638    168.8972          49.4535   7424.2621    169.0549
          3     137.8933    172.2717   7120.3768         138.1360    172.4315   7131.4391
          (    7031.8535   1005.9288     -0.2098 ) (    7043.1481   1006.8390     -0.2093 )
   51     1    6563.0344    -45.5632    268.8158        6574.0577    -45.5093    269.0400
          2      49.3852   7414.1545    169.4914          49.4359   7425.9529    169.6492
          3     138.1567    173.3739   7120.1985         138.3994    173.5337   7131.2608
          (    7032.4625   1008.0504     -0.2071 ) (    7043.7571   1008.9611     -0.2066 )
   52     1    7292.6743     -2.0271     98.3690        7303.6976     -1.9732     98.5932
          2     -87.0345   7166.5839    -83.6591         -86.9837   7178.3823    -83.5013
          3      86.9440    -60.0938   7447.2483          87.1867    -59.9340   7458.3106
          (    7302.1689    365.8785      0.4264 ) (    7313.4635    365.2337      0.4308 )
```

The susceptibility's mean is -518.1. For a cell of 945.3 Å³ that is -0.910×10⁻⁶ by volume, so the sample's own field adds −(8π/3) × (-0.910) = 7.63 ppm. Atom 1's tensor without that term has the diagonal -112.34, -135.11, 40.93, whose mean is -68.84. With the term, and averaged over like atoms, O1 has -61.08 ppm. Like atoms differ by at most 1.74 ppm before they are averaged.

| Site | σ₁₁ | σ₂₂ | σ₃₃ | Isotropic |
| --- | --- | --- | --- | --- |
| O1 | -213.7 | -113.8 | 144.2 | -61.1 |
| O2 | -223.9 | -32.6 | 171.0 | -28.5 |
| O3 | -254.0 | -186.9 | -8.9 | -149.9 |
| K1 | 1136.7 | 1148.0 | 1193.6 | 1159.4 |
| K2 | 1088.6 | 1103.5 | 1162.6 | 1118.3 |
| Ag1 | 2186.0 | 2339.4 | 4093.4 | 2872.9 |
| Au1 | 4243.1 | 4462.6 | 8984.1 | 5896.6 |
| Pb1 | 6500.9 | 7109.6 | 7508.6 | 7039.7 |
| Pb2 | 7153.5 | 7257.6 | 7518.6 | 7309.9 |

The coarser mesh makes the crystal repeat after at least 11.9 Å, with 4 k-points. On it r²SCAN-L's least direct gap is 1.99 eV. VASP's susceptibility, in 10⁻⁶ cm³ per mole of cells, and its tensors, in ppm, are:

```
Approximate magnetic susceptibility, vGv (10^-6 cm^3/mole)
     1       -507.166421         -1.629693          3.447829
     2         -0.320694       -530.032069         30.889411
     3          9.289534         29.466237       -667.766224

CSA tensor (J. Mason, Solid State Nucl. Magn. Reson. 2, 285 (1993))
  for chemical shielding  (including the isotropic core contribution)
  BDIR labels direction of applied magnetic field (i.e. B0)
  For BDIR==1, B0 along x-axis, etc.
  Induced field listed along cartesian directions for each BDIR
 ------------------------------------------------------------------------------------------
                 EXCLUDING G=0 CONTRIBUTION              INCLUDING G=0 CONTRIBUTION
 ------------------------------------------------------------------------------------------
  ion  BDIR            X           Y           Z                X           Y           Z
          (   iso_shield        span        skew ) (   iso_shield        span        skew )
 ------------------------------------------------------------------------------------------
    1     1    -120.0732     66.7503    170.9437        -108.9232     66.7733    170.8894
          2      90.4866   -188.9385     21.9600          90.5358   -177.0564     21.7417
          3      95.9575     26.7817     33.6873          95.8551     26.5121     47.0280
          (     -91.7748    376.8690      0.4179 ) (     -79.6505    377.8686      0.4158 )
    2     1    -119.9382     66.5915    170.8063        -108.7882     66.6145    170.7519
          2      90.6708   -188.5285     21.9429          90.7200   -176.6464     21.7246
          3      95.7820     26.7945     33.6144          95.6796     26.5249     46.9551
          (     -91.6175    376.4390      0.4172 ) (     -79.4932    377.4384      0.4151 )
    3     1     -64.3375   -202.6050      0.9491         -53.1875   -202.5821      0.8947
          2    -154.5794    -41.4442    -81.0001        -154.5302    -29.5621    -81.2183
          3     -48.1262   -106.2807    -68.8458         -48.2286   -106.5503    -55.5050
          (     -58.2092    406.7643     -0.0721 ) (     -46.0849    406.8334     -0.0782 )
    4     1     -64.5741   -202.9873      1.2408         -53.4241   -202.9644      1.1864
          2    -154.7980    -41.4310    -80.9126        -154.7488    -29.5489    -81.1308
          3     -47.7381   -106.1264    -68.7489         -47.8405   -106.3960    -55.4082
          (     -58.2514    407.1238     -0.0702 ) (     -46.1271    407.1953     -0.0763 )
    5     1    -121.7309     76.9955   -136.8799        -110.5809     77.0185   -136.9342
          2      42.3948   -215.7436    -29.2476          42.4440   -203.8615    -29.4659
          3     -61.6340    -28.0351   -165.0029         -61.7365    -28.3047   -151.6621
          (    -167.4925    235.5652      0.7466 ) (    -155.3682    235.6745      0.7451 )
    6     1    -121.5303     76.8578   -136.6857        -110.3803     76.8807   -136.7401
          2      42.3342   -215.3544    -29.3441          42.3834   -203.4723    -29.5624
          3     -61.5036    -28.2876   -164.9993         -61.6060    -28.5572   -151.6586
          (    -167.2947    235.1003      0.7496 ) (    -155.1704    235.2067      0.7482 )
    7     1    -120.0218     66.6024    170.7546        -108.8718     66.6254    170.7003
          2      90.5192   -188.4788     22.1365          90.5684   -176.5967     21.9183
          3      95.6821     26.8368     33.8846          95.5797     26.5672     47.2253
          (     -91.5387    376.4272      0.4181 ) (     -79.4144    377.4281      0.4159 )
    8     1    -119.4382     66.3070    170.5046        -108.2882     66.3300    170.4502
          2      90.1652   -188.2563     21.8280          90.2144   -176.3741     21.6097
          3      95.8235     26.4252     33.8510          95.7211     26.1556     47.1917
          (     -91.2812    375.7786      0.4185 ) (     -79.1569    376.7782      0.4163 )
    9     1     -64.1579   -202.8258      1.1438         -53.0079   -202.8028      1.0895
          2    -154.6592    -41.6923    -80.9071        -154.6100    -29.8101    -81.1253
          3     -47.7392   -106.3677    -68.6586         -47.8416   -106.6373    -55.3179
          (     -58.1696    406.9307     -0.0713 ) (     -46.0453    407.0007     -0.0774 )
   10     1     -64.2061   -203.2031      1.1412         -53.0561   -203.1801      1.0868
          2    -154.9607    -41.2840    -80.7233        -154.9115    -29.4018    -80.9416
          3     -48.0156   -105.9919    -68.5916         -48.1180   -106.2615    -55.2509
          (     -58.0272    407.3367     -0.0709 ) (     -45.9030    407.4061     -0.0770 )
   11     1    -121.6922     76.9299   -136.7263        -110.5422     76.9528   -136.7806
          2      42.4267   -215.5570    -29.0812          42.4759   -203.6749    -29.2995
          3     -61.5334    -28.2120   -164.7600         -61.6358    -28.4816   -151.4193
          (    -167.3364    235.3307      0.7464 ) (    -155.2121    235.4428      0.7450 )
   12     1    -121.6850     77.3062   -136.7483        -110.5350     77.3292   -136.8027
          2      42.6838   -215.7549    -29.0642          42.7330   -203.8728    -29.2824
          3     -61.5883    -28.2723   -165.2632         -61.6907    -28.5419   -151.9225
          (    -167.5677    235.7786      0.7454 ) (    -155.4434    235.8878      0.7439 )
   13     1    -119.9403     66.6490    170.5407        -108.7903     66.6719    170.4863
          2      90.4700   -189.1694     21.7184          90.5192   -177.2873     21.5002
          3      95.3423     26.5768     33.0987          95.2399     26.3072     46.4394
          (     -92.0037    375.9147      0.4158 ) (     -79.8794    376.9130      0.4137 )
   14     1    -119.6504     66.4643    170.6251        -108.5004     66.4873    170.5707
          2      90.4987   -188.3856     22.1926          90.5479   -176.5034     21.9743
          3      95.6366     26.7236     33.5793          95.5342     26.4540     46.9200
          (     -91.4856    375.9351      0.4184 ) (     -79.3613    376.9339      0.4162 )
   15     1     -64.3041   -203.0148      1.3042         -53.1541   -202.9918      1.2498
          2    -155.1062    -40.9844    -81.0291        -155.0570    -29.1023    -81.2473
          3     -47.7843   -106.2395    -68.7139         -47.8867   -106.5091    -55.3732
          (     -58.0008    407.5607     -0.0689 ) (     -45.8765    407.6318     -0.0750 )
   16     1     -64.2950   -203.1812      0.9172         -53.1450   -203.1583      0.8628
          2    -154.9426    -41.7887    -80.8717        -154.8934    -29.9066    -81.0899
          3     -48.0761   -106.2905    -68.8847         -48.1785   -106.5602    -55.5440
          (     -58.3228    407.5024     -0.0723 ) (     -46.1985    407.5706     -0.0784 )
   17     1    -121.6849     77.0327   -136.8687        -110.5349     77.0557   -136.9231
          2      42.2466   -215.2415    -29.5780          42.2958   -203.3594    -29.7962
          3     -61.8093    -28.5392   -165.7181         -61.9117    -28.8088   -152.3774
          (    -167.5481    235.3738      0.7519 ) (    -155.4239    235.4690      0.7506 )
   18     1    -121.8199     77.0763   -136.8453        -110.6700     77.0993   -136.8997
          2      42.5433   -215.8921    -28.8713          42.5925   -204.0100    -29.0896
          3     -61.5354    -28.1958   -165.0688         -61.6378    -28.4654   -151.7281
          (    -167.5936    235.6434      0.7446 ) (    -155.4694    235.7545      0.7431 )
   19     1    -119.9107     66.7146    170.6001        -108.7607     66.7375    170.5457
          2      90.7988   -188.9590     21.6250          90.8479   -177.0769     21.4068
          3      95.4251     26.6127     33.2647          95.3227     26.3431     46.6055
          (     -91.8683    376.2270      0.4144 ) (     -79.7440    377.2253      0.4122 )
   20     1    -120.0876     66.6161    170.9239        -108.9376     66.6391    170.8696
          2      90.6416   -188.9802     22.2167          90.6907   -177.0980     21.9984
          3      95.9176     26.9124     33.7148          95.8151     26.6428     47.0555
          (     -91.7843    376.8798      0.4188 ) (     -79.6601    377.8794      0.4167 )
   21     1     -64.3512   -202.9238      1.2841         -53.2013   -202.9008      1.2297
          2    -154.8753    -41.2775    -81.2240        -154.8261    -29.3954    -81.4423
          3     -47.7799   -106.5720    -69.0134         -47.8823   -106.8416    -55.6727
          (     -58.2141    407.5138     -0.0691 ) (     -46.0898    407.5844     -0.0752 )
   22     1     -64.4498   -202.9390      0.8877         -53.2998   -202.9160      0.8333
          2    -154.8978    -41.7296    -80.8474        -154.8486    -29.8474    -81.0656
          3     -48.2868   -106.2064    -68.7409         -48.3892   -106.4760    -55.4002
          (     -58.3067    407.2183     -0.0736 ) (     -46.1825    407.2871     -0.0797 )
   23     1    -121.7499     76.9751   -136.9183        -110.5999     76.9981   -136.9727
          2      42.3760   -215.4313    -29.4302          42.4252   -203.5492    -29.6484
          3     -61.6532    -28.3169   -165.3201         -61.7556    -28.5866   -151.9793
          (    -167.5004    235.4349      0.7492 ) (    -155.3761    235.5379      0.7478 )
   24     1    -121.6196     76.8843   -136.8135        -110.4696     76.9073   -136.8679
          2      42.3267   -215.5824    -29.1724          42.3759   -203.7003    -29.3907
          3     -61.6610    -28.1323   -164.7110         -61.7634    -28.4019   -151.3703
          (    -167.3043    235.4260      0.7471 ) (    -155.1801    235.5370      0.7456 )
   25     1    1140.5715     -4.3979      3.9303        1151.7214     -4.3749      3.8759
          2       5.2077   1138.1461    -29.8662           5.2569   1150.0282    -30.0845
          3      -8.7188    -28.8676   1168.6986          -8.8212    -29.1372   1182.0393
          (    1149.1387     66.3555      0.3905 ) (    1161.2630     67.4752      0.4275 )
   26     1    1081.4465     -1.7958     -4.4891        1092.5965     -1.7728     -4.5435
          2     -11.6005   1071.5227    -41.7157         -11.5514   1083.4048    -41.9340
          3      11.0649    -36.5023   1134.1307          10.9625    -36.7719   1147.4714
          (    1095.6999    101.3997      0.4142 ) (    1107.8242    102.6934      0.4358 )
   27     1    1140.5910     -4.4081      4.0170        1151.7410     -4.3851      3.9627
          2       5.1957   1138.1601    -29.8440           5.2448   1150.0422    -30.0622
          3      -8.6414    -28.7959   1168.7096          -8.7438    -29.0655   1182.0503
          (    1149.1536     66.2607      0.3907 ) (    1161.2778     67.3810      0.4277 )
   28     1    1081.5026     -1.8256     -4.4129        1092.6526     -1.8026     -4.4673
          2     -11.5511   1071.6411    -41.7117         -11.5019   1083.5232    -41.9299
          3      11.1546    -36.5437   1134.1681          11.0522    -36.8133   1147.5088
          (    1095.7706    101.3764      0.4155 ) (    1107.8949    102.6686      0.4371 )
   29     1    1140.6033     -4.3319      3.8076        1151.7533     -4.3089      3.7532
          2       5.2328   1138.1791    -29.9111           5.2820   1150.0612    -30.1293
          3      -8.8522    -28.9175   1168.7276          -8.9546    -29.1871   1182.0683
          (    1149.1700     66.4534      0.3904 ) (    1161.2943     67.5723      0.4274 )
   30     1    1081.5172     -1.7038     -4.4569        1092.6672     -1.6809     -4.5113
          2     -11.3637   1071.6326    -41.7400         -11.3146   1083.5148    -41.9582
          3      11.1884    -36.5266   1134.1445          11.0860    -36.7962   1147.4853
          (    1095.7648    101.3217      0.4161 ) (    1107.8891    102.6129      0.4377 )
   31     1    1140.6358     -4.3365      3.7446        1151.7858     -4.3135      3.6902
          2       5.2604   1138.1644    -29.9220           5.3095   1150.0465    -30.1402
          3      -8.8885    -28.9464   1168.7926          -8.9909    -29.2160   1182.1333
          (    1149.1976     66.5318      0.3899 ) (    1161.3219     67.6515      0.4268 )
   32     1    1081.4862     -1.6636     -4.5149        1092.6362     -1.6406     -4.5693
          2     -11.4125   1071.5769    -41.7758         -11.3633   1083.4591    -41.9940
          3      11.0822    -36.5260   1134.1245          10.9798    -36.7956   1147.4652
          (    1095.7292    101.3706      0.4151 ) (    1107.8535    102.6626      0.4367 )
   33     1    2914.9272   -631.2206   -600.0521        2926.0772   -631.1976   -600.1065
          2    -586.7931   3037.2293    483.7330        -586.7440   3049.1115    483.5148
          3    -615.6592    663.4983   2658.0421        -615.7616    663.2287   2671.3828
          (    2870.0662   1924.4135      0.7659 ) (    2882.1905   1923.5801      0.7667 )
   34     1    2915.3621   -631.5026   -600.0174        2926.5121   -631.4796   -600.0717
          2    -586.5592   3037.3083    483.3787        -586.5100   3049.1904    483.1605
          3    -615.2481    663.8018   2656.2765        -615.3505    663.5322   2669.6172
          (    2869.6490   1924.9184      0.7649 ) (    2881.7733   1924.0804      0.7658 )
   35     1    2913.7854   -630.6398   -599.1417        2924.9354   -630.6168   -599.1961
          2    -585.8233   3039.0126    483.7539        -585.7741   3050.8948    483.5357
          3    -614.6427    664.2828   2658.3250        -614.7451    664.0132   2671.6657
          (    2870.3743   1923.3749      0.7653 ) (    2882.4986   1922.5412      0.7661 )
   36     1    2913.1799   -630.6412   -599.1322        2924.3299   -630.6182   -599.1866
          2    -586.4277   3039.4525    484.1571        -586.3785   3051.3346    483.9388
          3    -615.0687    664.5838   2659.5301        -615.1711    664.3142   2672.8709
          (    2870.7209   1923.7587      0.7661 ) (    2882.8451   1922.9286      0.7669 )
   37     1    5657.4254   2099.5946    588.9815        5668.5754   2099.6176    588.9271
          2    2009.7143   7227.9984   1057.9614        2009.7635   7239.8805   1057.7431
          3     443.7685    626.7706   4887.2965         443.6661    626.5010   4900.6372
          (    5924.2401   4649.0786      0.8221 ) (    5936.3643   4649.3244      0.8214 )
   38     1    5655.1151   2100.3993    588.2482        5666.2650   2100.4223    588.1938
          2    2010.0978   7229.7004   1057.7750        2010.1470   7241.5825   1057.5568
          3     442.9876    627.2206   4884.7769         442.8852    626.9510   4898.1176
          (    5923.1974   4651.3712      0.8224 ) (    5935.3217   4651.6168      0.8216 )
   39     1    5658.5455   2103.1855    586.7606        5669.6955   2103.2084    586.7062
          2    2013.4447   7231.0777   1054.7113        2013.4939   7242.9599   1054.4931
          3     442.3889    624.5709   4882.1242         442.2865    624.3013   4895.4649
          (    5923.9158   4654.4993      0.8229 ) (    5936.0401   4654.7443      0.8221 )
   40     1    5654.9411   2100.8960    588.0444        5666.0910   2100.9190    587.9900
          2    2010.3285   7229.3991   1057.2066        2010.3777   7241.2812   1056.9884
          3     442.7800    626.2926   4884.3676         442.6776    626.0230   4897.7083
          (    5922.9026   4651.5766      0.8223 ) (    5935.0268   4651.8225      0.8215 )
   41     1    6617.4166    -50.5650    236.0759        6628.5666    -50.5420    236.0215
          2      -0.0274   7340.8049    119.6462           0.0218   7352.6870    119.4280
          3     201.0112    102.9674   7151.3166         200.9088    102.6978   7164.6573
          (    7036.5127    865.0096     -0.4812 ) (    7048.6370    865.5355     -0.4835 )
   42     1    6617.0570    -52.3248    235.8031        6628.2070    -52.3018    235.7487
          2      -2.0345   7339.7630    120.6919          -1.9853   7351.6451    120.4737
          3     200.7784    104.0509   7152.5755         200.6759    103.7813   7165.9162
          (    7036.4652    865.3825     -0.4817 ) (    7048.5894    865.9133     -0.4840 )
   43     1    7287.6681     -2.1778     92.9259        7298.8181     -2.1548     92.8715
          2     -86.7063   7188.1539    -65.8054         -86.6571   7200.0361    -66.0237
          3      88.7037    -33.4623   7430.8883          88.6013    -33.7319   7444.2290
          (    7302.2368    318.5225      0.5114 ) (    7314.3611    319.5936      0.5137 )
   44     1    6616.8574    -50.6812    235.6319        6628.0073    -50.6582    235.5776
          2      -0.1781   7338.9301    119.4003          -0.1289   7350.8122    119.1820
          3     200.8923    104.1785   7151.3672         200.7899    103.9089   7164.7079
          (    7035.7182    864.3135     -0.4810 ) (    7047.8425    864.8437     -0.4833 )
   45     1    6616.0186    -50.6233    235.7188        6627.1686    -50.6003    235.6644
          2      -0.3468   7339.0689    119.2428          -0.2976   7350.9510    119.0246
          3     200.5143    102.8624   7150.8970         200.4119    102.5928   7164.2377
          (    7035.3282    864.3148     -0.4829 ) (    7047.4524    864.8433     -0.4852 )
   46     1    7287.5600     -2.2473     92.7767        7298.7100     -2.2243     92.7223
          2     -86.8090   7188.0611    -65.6212         -86.7598   7199.9432    -65.8394
          3      88.3181    -33.8227   7430.7342          88.2156    -34.0923   7444.0749
          (    7302.1184    318.3914      0.5094 ) (    7314.2427    319.4637      0.5118 )
   47     1    6616.5504    -49.4561    235.8637        6627.7004    -49.4331    235.8094
          2       1.0360   7338.0315    118.0320           1.0851   7349.9137    117.8138
          3     201.2487    102.1644   7150.4871         201.1463    101.8948   7163.8279
          (    7035.0230    862.5657     -0.4853 ) (    7047.1473    863.0939     -0.4876 )
   48     1    6617.0468    -51.4837    235.7186        6628.1967    -51.4607    235.6643
          2      -1.2191   7339.2593    119.7508          -1.1699   7351.1414    119.5326
          3     200.6555    104.1517   7152.2163         200.5531    103.8821   7165.5570
          (    7036.1741    864.5481     -0.4820 ) (    7048.2984    865.0791     -0.4843 )
   49     1    7287.5470     -2.2645     92.6253        7298.6970     -2.2415     92.5709
          2     -86.9475   7187.8607    -65.6415         -86.8984   7199.7429    -65.8597
          3      88.2272    -33.5942   7430.0928          88.1248    -33.8638   7443.4335
          (    7301.8335    317.9954      0.5075 ) (    7313.9578    319.0662      0.5099 )
   50     1    6616.6153    -51.2462    235.4675        6627.7653    -51.2232    235.4131
          2      -0.5209   7338.6284    119.6952          -0.4718   7350.5106    119.4770
          3     200.8387    102.9436   7152.0409         200.7363    102.6740   7165.3816
          (    7035.7615    863.8553     -0.4838 ) (    7047.8858    864.3868     -0.4861 )
   51     1    6617.2062    -51.0283    236.3845        6628.3562    -51.0053    236.3302
          2      -0.7118   7340.3205    120.3310          -0.6626   7352.2027    120.1128
          3     201.3205    104.0788   7151.6932         201.2181    103.8092   7165.0339
          (    7036.4067    865.8853     -0.4802 ) (    7048.5309    866.4134     -0.4825 )
   52     1    7287.3126     -1.9361     93.1027        7298.4626     -1.9131     93.0483
          2     -86.2739   7187.5052    -65.3651         -86.2247   7199.3873    -65.5833
          3      89.0022    -32.7421   7430.9770          88.8998    -33.0117   7444.3177
          (    7301.9316    318.7352      0.5125 ) (    7314.0559    319.8060      0.5149 )
```

The susceptibility's mean is -568.3. For a cell of 945.3 Å³ that is -0.998×10⁻⁶ by volume, so the sample's own field adds −(8π/3) × (-0.998) = 8.36 ppm. Atom 1's tensor without that term has the diagonal -120.07, -188.94, 33.69, whose mean is -91.77. With the term, and averaged over like atoms, O1 has -83.31 ppm. Like atoms differ by at most 1.49 ppm before they are averaged.

| Site | σ₁₁ | σ₂₂ | σ₃₃ | Isotropic |
| --- | --- | --- | --- | --- |
| O1 | -246.0 | -135.5 | 131.6 | -83.3 |
| O2 | -258.9 | -39.1 | 148.6 | -49.8 |
| O3 | -247.5 | -218.0 | -11.8 | -159.1 |
| K1 | 1128.2 | 1148.0 | 1196.4 | 1157.5 |
| K2 | 1059.9 | 1089.2 | 1163.2 | 1104.1 |
| Ag1 | 2162.8 | 2387.1 | 4085.7 | 2878.6 |
| Au1 | 4243.0 | 4658.2 | 8894.6 | 5931.9 |
| Pb1 | 6542.0 | 7184.3 | 7406.6 | 7044.3 |
| Pb2 | 7177.6 | 7255.9 | 7497.7 | 7310.4 |

| Site | Atoms | Isotropic shielding (ppm) | Span (ppm) | Skew |
| --- | --- | --- | --- | --- |
| O1 | 8 | -61.1 ± 22.2 | 357.9 ± 19.7 | +0.44 |
| O2 | 8 | -28.5 ± 21.3 | 394.9 ± 12.6 | +0.03 |
| O3 | 8 | -149.9 ± 9.2 | 245.1 ± 9.4 | +0.45 |
| K1 | 4 | 1159.4 ± 1.9 | 57.0 ± 11.2 | +0.60 |
| K2 | 4 | 1118.3 ± 14.1 | 74.0 ± 29.3 | +0.60 |
| Ag1 | 4 | 2872.9 ± 5.6 | 1907.4 ± 15.5 | +0.84 |
| Au1 | 4 | 5896.6 ± 35.3 | 4740.9 ± 89.3 | +0.91 |
| Pb1 | 8 | 7039.7 ± 4.6 | 1007.8 ± 143.2 | -0.21 |
| Pb2 | 4 | 7309.9 ± 0.5 | 365.1 ± 45.1 | +0.43 |

### K2Pb3O7, a competing phase

Within 0.02 Å its space group is Pnma, and its cell of 48 atoms has these vectors in Å, which fix x, y and z: a₁ = (0.0000, 3.3058, 0.0000); a₂ = (0.0000, 0.0000, 12.8748); a₃ = (17.4507, 0.0000, 0.0000). Each atom's number in VASP's tables for this cell (a supercell has its own), its site and its fractional coordinates are:

```
  1 O1    0.75000 0.06090 0.58949
  2 O1    0.25000 0.93910 0.41051
  3 O1    0.25000 0.56090 0.91051
  4 O1    0.75000 0.43910 0.08949
  5 O2    0.75000 0.26147 0.66715
  6 O2    0.25000 0.73853 0.33285
  7 O2    0.25000 0.76147 0.83285
  8 O2    0.75000 0.23853 0.16715
  9 O3    0.75000 0.80950 0.68274
 10 O3    0.25000 0.19050 0.31726
 11 O3    0.25000 0.30950 0.81726
 12 O3    0.75000 0.69050 0.18274
 13 O4    0.75000 0.60584 0.75386
 14 O4    0.25000 0.39416 0.24614
 15 O4    0.25000 0.10584 0.74614
 16 O4    0.75000 0.89416 0.25386
 17 O5    0.75000 0.12691 0.89669
 18 O5    0.25000 0.87309 0.10331
 19 O5    0.25000 0.62691 0.60331
 20 O5    0.75000 0.37309 0.39669
 21 O6    0.75000 0.73157 0.98995
 22 O6    0.25000 0.26843 0.01005
 23 O6    0.25000 0.23157 0.51005
 24 O6    0.75000 0.76843 0.48995
 25 O7    0.75000 0.05524 0.05363
 26 O7    0.25000 0.94476 0.94637
 27 O7    0.25000 0.55524 0.44637
 28 O7    0.75000 0.44476 0.55363
 29 K1    0.75000 0.94025 0.81067
 30 K1    0.25000 0.05975 0.18933
 31 K1    0.25000 0.44025 0.68933
 32 K1    0.75000 0.55975 0.31067
 33 K2    0.75000 0.39261 0.92987
 34 K2    0.25000 0.60739 0.07013
 35 K2    0.25000 0.89261 0.57013
 36 K2    0.75000 0.10739 0.42987
 37 Pb1   0.75000 0.61350 0.52063
 38 Pb1   0.25000 0.38650 0.47937
 39 Pb1   0.25000 0.11350 0.97937
 40 Pb1   0.75000 0.88650 0.02063
 41 Pb2   0.75000 0.21004 0.78784
 42 Pb2   0.25000 0.78996 0.21216
 43 Pb2   0.25000 0.71004 0.71216
 44 Pb2   0.75000 0.28996 0.28784
 45 Pb3   0.75000 0.65981 0.87967
 46 Pb3   0.25000 0.34019 0.12033
 47 Pb3   0.25000 0.15981 0.62033
 48 Pb3   0.75000 0.84019 0.37967
```

| Site | Atoms in the cell | Neighbours (within 1.2 times either atom's nearest, as they are or scaled by covalent radii, with no atom but hydrogen between; a cation among anions lists only those) |
| --- | --- | --- |
| O1 | 4 | 2 Pb at 2.15 Å; 3 K at 2.75–2.85 Å |
| O2 | 4 | 3 Pb at 2.21–2.26 Å; 2 K at 2.86 Å |
| O3 | 4 | 2 Pb at 2.15 Å; 3 K at 2.78–2.80 Å |
| O4 | 4 | 3 Pb at 2.25–2.30 Å; 2 K at 2.92 Å |
| O5 | 4 | 3 Pb at 2.18–2.20 Å; 1 K at 2.83 Å |
| O6 | 4 | 2 Pb at 2.07–2.13 Å; 2 K at 2.69 Å |
| O7 | 4 | 3 Pb at 2.23–2.25 Å; 2 K at 2.89 Å |
| K1 | 4 | 8 O at 2.80–2.92 Å |
| K2 | 4 | 7 O at 2.69–2.85 Å |
| Pb1 | 4 | 6 O at 2.07–2.25 Å |
| Pb2 | 4 | 6 O at 2.15–2.25 Å |
| Pb3 | 4 | 6 O at 2.13–2.30 Å |

The main mesh makes the crystal repeat after at least 25.7 Å, with 32 k-points. On it r²SCAN-L's least direct gap is 1.28 eV. VASP's susceptibility, in 10⁻⁶ cm³ per mole of cells, and its tensors, in ppm, are:

```
Approximate magnetic susceptibility, vGv (10^-6 cm^3/mole)
     1       -479.132688          0.000000          0.000000
     2          0.000000       -479.541219         -0.000000
     3          0.000000         -0.000000       -486.099129

CSA tensor (J. Mason, Solid State Nucl. Magn. Reson. 2, 285 (1993))
  for chemical shielding  (including the isotropic core contribution)
  BDIR labels direction of applied magnetic field (i.e. B0)
  For BDIR==1, B0 along x-axis, etc.
  Induced field listed along cartesian directions for each BDIR
 ------------------------------------------------------------------------------------------
                 EXCLUDING G=0 CONTRIBUTION              INCLUDING G=0 CONTRIBUTION
 ------------------------------------------------------------------------------------------
  ion  BDIR            X           Y           Z                X           Y           Z
          (   iso_shield        span        skew ) (   iso_shield        span        skew )
 ------------------------------------------------------------------------------------------
    1     1    -225.7606     -0.0000    115.2205        -213.5280     -0.0000    115.2205
          2       0.0000    -44.9105      0.0000           0.0000    -32.5962      0.0000
          3     101.4257      0.0000    -87.0560         101.4257      0.0000    -74.6863
          (    -119.2424    257.2442     -0.8669 ) (    -106.9369    257.3181     -0.8667 )
    2     1    -225.7606     -0.0000    115.2205        -213.5280     -0.0000    115.2205
          2       0.0000    -44.9105     -0.0000           0.0000    -32.5962     -0.0000
          3     101.4257      0.0000    -87.0560         101.4257      0.0000    -74.6863
          (    -119.2424    257.2442     -0.8669 ) (    -106.9369    257.3181     -0.8667 )
    3     1    -225.7606      0.0000   -115.2205        -213.5280      0.0000   -115.2205
          2       0.0000    -44.9105      0.0000           0.0000    -32.5962      0.0000
          3    -101.4257      0.0000    -87.0560        -101.4257      0.0000    -74.6863
          (    -119.2424    257.2442     -0.8669 ) (    -106.9369    257.3181     -0.8667 )
    4     1    -225.7606      0.0000   -115.2205        -213.5280      0.0000   -115.2205
          2       0.0000    -44.9105      0.0000           0.0000    -32.5962      0.0000
          3    -101.4257      0.0000    -87.0560        -101.4257      0.0000    -74.6863
          (    -119.2424    257.2442     -0.8669 ) (    -106.9369    257.3181     -0.8667 )
    5     1    -227.0013      0.0000     29.8895        -214.7688      0.0000     29.8895
          2       0.0000   -213.5961      0.0000           0.0000   -201.2819      0.0000
          3      15.4381      0.0000   -284.4061          15.4381      0.0000   -272.0365
          (    -241.6679     78.6791     -0.8593 ) (    -229.3624     78.6385     -0.8575 )
    6     1    -227.0013      0.0000     29.8895        -214.7688      0.0000     29.8895
          2       0.0000   -213.5961      0.0000           0.0000   -201.2819      0.0000
          3      15.4381      0.0000   -284.4061          15.4381      0.0000   -272.0365
          (    -241.6679     78.6791     -0.8593 ) (    -229.3624     78.6385     -0.8575 )
    7     1    -227.0013     -0.0000    -29.8895        -214.7688     -0.0000    -29.8895
          2      -0.0000   -213.5961     -0.0000          -0.0000   -201.2819     -0.0000
          3     -15.4381      0.0000   -284.4061         -15.4381      0.0000   -272.0365
          (    -241.6679     78.6791     -0.8593 ) (    -229.3624     78.6385     -0.8575 )
    8     1    -227.0013     -0.0000    -29.8895        -214.7688     -0.0000    -29.8895
          2      -0.0000   -213.5961      0.0000          -0.0000   -201.2819      0.0000
          3     -15.4381      0.0000   -284.4061         -15.4381      0.0000   -272.0365
          (    -241.6679     78.6791     -0.8593 ) (    -229.3624     78.6385     -0.8575 )
    9     1    -263.4437     -0.0000    -80.1077        -251.2111     -0.0000    -80.1077
          2      -0.0000    -57.8826      0.0000          -0.0000    -45.5684      0.0000
          3     -97.9788      0.0000    -88.2477         -97.9788      0.0000    -75.8780
          (    -136.5247    249.8168     -0.9444 ) (    -124.2192    249.9129     -0.9441 )
   10     1    -263.4437     -0.0000    -80.1077        -251.2111     -0.0000    -80.1077
          2      -0.0000    -57.8826     -0.0000          -0.0000    -45.5684     -0.0000
          3     -97.9788     -0.0000    -88.2477         -97.9788     -0.0000    -75.8780
          (    -136.5247    249.8168     -0.9444 ) (    -124.2192    249.9129     -0.9441 )
   11     1    -263.4437      0.0000     80.1077        -251.2111      0.0000     80.1077
          2      -0.0000    -57.8826      0.0000          -0.0000    -45.5684      0.0000
          3      97.9788     -0.0000    -88.2477          97.9788     -0.0000    -75.8780
          (    -136.5247    249.8168     -0.9444 ) (    -124.2192    249.9129     -0.9441 )
   12     1    -263.4437      0.0000     80.1077        -251.2111      0.0000     80.1077
          2      -0.0000    -57.8826      0.0000          -0.0000    -45.5684      0.0000
          3      97.9788      0.0000    -88.2477          97.9788      0.0000    -75.8780
          (    -136.5247    249.8168     -0.9444 ) (    -124.2192    249.9129     -0.9441 )
   13     1    -236.9537     -0.0000    -37.8884        -224.7212     -0.0000    -37.8884
          2      -0.0000   -217.7908     -0.0000          -0.0000   -205.4765     -0.0000
          3     -17.9135      0.0000   -280.3537         -17.9135      0.0000   -267.9841
          (    -245.0328     76.2091     -0.8552 ) (    -232.7273     76.1802     -0.8537 )
   14     1    -236.9537     -0.0000    -37.8884        -224.7212     -0.0000    -37.8884
          2      -0.0000   -217.7908     -0.0000          -0.0000   -205.4765     -0.0000
          3     -17.9135      0.0000   -280.3537         -17.9135      0.0000   -267.9841
          (    -245.0328     76.2091     -0.8552 ) (    -232.7273     76.1802     -0.8537 )
   15     1    -236.9537      0.0000     37.8884        -224.7212      0.0000     37.8884
          2       0.0000   -217.7908      0.0000           0.0000   -205.4765      0.0000
          3      17.9135      0.0000   -280.3537          17.9135      0.0000   -267.9841
          (    -245.0328     76.2091     -0.8552 ) (    -232.7273     76.1802     -0.8537 )
   16     1    -236.9537      0.0000     37.8884        -224.7212      0.0000     37.8884
          2       0.0000   -217.7908     -0.0000           0.0000   -205.4765     -0.0000
          3      17.9135      0.0000   -280.3537          17.9135      0.0000   -267.9841
          (    -245.0328     76.2091     -0.8552 ) (    -232.7273     76.1802     -0.8537 )
   17     1     -32.5244      0.0000    -81.6831         -20.2918      0.0000    -81.6831
          2       0.0000    -51.3807     -0.0000           0.0000    -39.0664     -0.0000
          3     -68.6267     -0.0000   -172.5187         -68.6267     -0.0000   -160.1490
          (     -85.4746    205.4056     -0.4980 ) (     -73.1691    205.3122     -0.4983 )
   18     1     -32.5244     -0.0000    -81.6831         -20.2918     -0.0000    -81.6831
          2       0.0000    -51.3807      0.0000           0.0000    -39.0664      0.0000
          3     -68.6267      0.0000   -172.5187         -68.6267      0.0000   -160.1490
          (     -85.4746    205.4056     -0.4980 ) (     -73.1691    205.3122     -0.4983 )
   19     1     -32.5244      0.0000     81.6831         -20.2918      0.0000     81.6831
          2       0.0000    -51.3807     -0.0000           0.0000    -39.0664     -0.0000
          3      68.6267      0.0000   -172.5187          68.6267      0.0000   -160.1490
          (     -85.4746    205.4056     -0.4980 ) (     -73.1691    205.3122     -0.4983 )
   20     1     -32.5244      0.0000     81.6831         -20.2918      0.0000     81.6831
          2       0.0000    -51.3807      0.0000           0.0000    -39.0664      0.0000
          3      68.6267      0.0000   -172.5187          68.6267      0.0000   -160.1490
          (     -85.4746    205.4056     -0.4980 ) (     -73.1691    205.3122     -0.4983 )
   21     1    -106.9433      0.0000     80.3730         -94.7107      0.0000     80.3730
          2       0.0000   -129.9862     -0.0000           0.0000   -117.6719     -0.0000
          3      53.8493      0.0000    -16.2371          53.8493      0.0000     -3.8674
          (     -84.3889    161.9977      0.8444 ) (     -72.0834    162.0745      0.8438 )
   22     1    -106.9433      0.0000     80.3730         -94.7107      0.0000     80.3730
          2       0.0000   -129.9862     -0.0000           0.0000   -117.6719     -0.0000
          3      53.8493      0.0000    -16.2371          53.8493      0.0000     -3.8674
          (     -84.3889    161.9977      0.8444 ) (     -72.0834    162.0745      0.8438 )
   23     1    -106.9433      0.0000    -80.3730         -94.7107      0.0000    -80.3730
          2       0.0000   -129.9862     -0.0000           0.0000   -117.6719     -0.0000
          3     -53.8493     -0.0000    -16.2371         -53.8493     -0.0000     -3.8674
          (     -84.3889    161.9977      0.8444 ) (     -72.0834    162.0745      0.8438 )
   24     1    -106.9433      0.0000    -80.3730         -94.7107      0.0000    -80.3730
          2       0.0000   -129.9862     -0.0000           0.0000   -117.6719     -0.0000
          3     -53.8493     -0.0000    -16.2371         -53.8493     -0.0000     -3.8674
          (     -84.3889    161.9977      0.8444 ) (     -72.0834    162.0745      0.8438 )
   25     1    -256.3430      0.0000     43.6224        -244.1104      0.0000     43.6224
          2       0.0000   -228.4177     -0.0000           0.0000   -216.1035     -0.0000
          3      12.2316     -0.0000   -150.2831          12.2316     -0.0000   -137.9134
          (    -211.6813    119.8681      0.4189 ) (    -199.3758    119.9894      0.4182 )
   26     1    -256.3430      0.0000     43.6224        -244.1104      0.0000     43.6224
          2       0.0000   -228.4177      0.0000           0.0000   -216.1035      0.0000
          3      12.2316      0.0000   -150.2831          12.2316      0.0000   -137.9134
          (    -211.6813    119.8681      0.4189 ) (    -199.3758    119.9894      0.4182 )
   27     1    -256.3430      0.0000    -43.6224        -244.1104      0.0000    -43.6224
          2       0.0000   -228.4177      0.0000           0.0000   -216.1035      0.0000
          3     -12.2316      0.0000   -150.2831         -12.2316      0.0000   -137.9134
          (    -211.6813    119.8681      0.4189 ) (    -199.3758    119.9894      0.4182 )
   28     1    -256.3430      0.0000    -43.6224        -244.1104      0.0000    -43.6224
          2       0.0000   -228.4177      0.0000           0.0000   -216.1035      0.0000
          3     -12.2316      0.0000   -150.2831         -12.2316      0.0000   -137.9134
          (    -211.6813    119.8681      0.4189 ) (    -199.3758    119.9894      0.4182 )
   29     1    1177.0435      0.0000     10.4306        1189.2761      0.0000     10.4306
          2       0.0000   1155.4711      0.0000           0.0000   1167.7854      0.0000
          3      13.7990      0.0000   1195.8078          13.7990      0.0000   1208.1775
          (    1176.1075     46.2775      0.3244 ) (    1188.4130     46.3064      0.3272 )
   30     1    1177.0435      0.0000     10.4306        1189.2761      0.0000     10.4306
          2      -0.0000   1155.4711      0.0000          -0.0000   1167.7854      0.0000
          3      13.7990     -0.0000   1195.8078          13.7990     -0.0000   1208.1775
          (    1176.1075     46.2775      0.3244 ) (    1188.4130     46.3064      0.3272 )
   31     1    1177.0435      0.0000    -10.4306        1189.2761      0.0000    -10.4306
          2      -0.0000   1155.4711     -0.0000          -0.0000   1167.7854     -0.0000
          3     -13.7990      0.0000   1195.8078         -13.7990      0.0000   1208.1775
          (    1176.1075     46.2775      0.3244 ) (    1188.4130     46.3064      0.3272 )
   32     1    1177.0435      0.0000    -10.4306        1189.2761      0.0000    -10.4306
          2      -0.0000   1155.4711      0.0000          -0.0000   1167.7854      0.0000
          3     -13.7990     -0.0000   1195.8078         -13.7990     -0.0000   1208.1775
          (    1176.1075     46.2775      0.3244 ) (    1188.4130     46.3064      0.3272 )
   33     1    1161.9092      0.0000      1.4669        1174.1417      0.0000      1.4669
          2       0.0000   1147.6544     -0.0000           0.0000   1159.9687     -0.0000
          3       1.0913     -0.0000   1165.5075           1.0913     -0.0000   1177.8772
          (    1158.3570     18.2614     -0.5165 ) (    1170.6625     18.3045     -0.5053 )
   34     1    1161.9092      0.0000      1.4669        1174.1417      0.0000      1.4669
          2       0.0000   1147.6544      0.0000           0.0000   1159.9687      0.0000
          3       1.0913     -0.0000   1165.5075           1.0913     -0.0000   1177.8772
          (    1158.3570     18.2614     -0.5165 ) (    1170.6625     18.3045     -0.5053 )
   35     1    1161.9092     -0.0000     -1.4669        1174.1417     -0.0000     -1.4669
          2       0.0000   1147.6544     -0.0000           0.0000   1159.9687     -0.0000
          3      -1.0913     -0.0000   1165.5075          -1.0913     -0.0000   1177.8772
          (    1158.3570     18.2614     -0.5165 ) (    1170.6625     18.3045     -0.5053 )
   36     1    1161.9092     -0.0000     -1.4669        1174.1417     -0.0000     -1.4669
          2       0.0000   1147.6544     -0.0000           0.0000   1159.9687     -0.0000
          3      -1.0913     -0.0000   1165.5075          -1.0913     -0.0000   1177.8772
          (    1158.3570     18.2614     -0.5165 ) (    1170.6625     18.3045     -0.5053 )
   37     1    7164.1443     -0.0000   -113.9736        7176.3769     -0.0000   -113.9736
          2       0.0000   7327.0560      0.0000           0.0000   7339.3702      0.0000
          3       8.5733      0.0000   7449.9418           8.5733      0.0000   7462.3115
          (    7313.7140    304.6136     -0.1314 ) (    7326.0195    304.7422     -0.1314 )
   38     1    7164.1443     -0.0000   -113.9736        7176.3769     -0.0000   -113.9736
          2       0.0000   7327.0560      0.0000           0.0000   7339.3702      0.0000
          3       8.5733      0.0000   7449.9418           8.5733      0.0000   7462.3115
          (    7313.7140    304.6136     -0.1314 ) (    7326.0195    304.7422     -0.1314 )
   39     1    7164.1443      0.0000    113.9736        7176.3769      0.0000    113.9736
          2       0.0000   7327.0560      0.0000           0.0000   7339.3702      0.0000
          3      -8.5733      0.0000   7449.9418          -8.5733      0.0000   7462.3115
          (    7313.7140    304.6136     -0.1314 ) (    7326.0195    304.7422     -0.1314 )
   40     1    7164.1443     -0.0000    113.9736        7176.3769     -0.0000    113.9736
          2       0.0000   7327.0560     -0.0000           0.0000   7339.3702     -0.0000
          3      -8.5733     -0.0000   7449.9418          -8.5733     -0.0000   7462.3115
          (    7313.7140    304.6136     -0.1314 ) (    7326.0195    304.7422     -0.1314 )
   41     1    7043.8777      0.0000     57.1136        7056.1103      0.0000     57.1136
          2       0.0000   7349.1886     -0.0000           0.0000   7361.5029     -0.0000
          3      89.9492      0.0000   7157.5971          89.9492      0.0000   7169.9667
          (    7183.5545    341.4022     -0.0890 ) (    7195.8600    341.4573     -0.0894 )
   42     1    7043.8777      0.0000     57.1136        7056.1103      0.0000     57.1136
          2       0.0000   7349.1886      0.0000           0.0000   7361.5029      0.0000
          3      89.9492      0.0000   7157.5971          89.9492      0.0000   7169.9667
          (    7183.5545    341.4022     -0.0890 ) (    7195.8600    341.4573     -0.0894 )
   43     1    7043.8777     -0.0000    -57.1136        7056.1103     -0.0000    -57.1136
          2      -0.0000   7349.1886      0.0000          -0.0000   7361.5029      0.0000
          3     -89.9492      0.0000   7157.5971         -89.9492      0.0000   7169.9667
          (    7183.5545    341.4022     -0.0890 ) (    7195.8600    341.4573     -0.0894 )
   44     1    7043.8777      0.0000    -57.1136        7056.1103      0.0000    -57.1136
          2      -0.0000   7349.1886     -0.0000          -0.0000   7361.5029     -0.0000
          3     -89.9492      0.0000   7157.5971         -89.9492      0.0000   7169.9667
          (    7183.5545    341.4022     -0.0890 ) (    7195.8600    341.4573     -0.0894 )
   45     1    7181.9674      0.0000    -75.4644        7194.2000      0.0000    -75.4644
          2       0.0000   7414.6427      0.0000           0.0000   7426.9569      0.0000
          3      21.6357      0.0000   7154.5198          21.6357      0.0000   7166.8895
          (    7250.3766    276.6104      0.5631 ) (    7262.6821    276.5924      0.5635 )
   46     1    7181.9674      0.0000    -75.4644        7194.2000      0.0000    -75.4644
          2       0.0000   7414.6427      0.0000           0.0000   7426.9569      0.0000
          3      21.6357      0.0000   7154.5198          21.6357      0.0000   7166.8895
          (    7250.3766    276.6104      0.5631 ) (    7262.6821    276.5924      0.5635 )
   47     1    7181.9674      0.0000     75.4644        7194.2000      0.0000     75.4644
          2      -0.0000   7414.6427      0.0000          -0.0000   7426.9569      0.0000
          3     -21.6357      0.0000   7154.5198         -21.6357      0.0000   7166.8895
          (    7250.3766    276.6104      0.5631 ) (    7262.6821    276.5924      0.5635 )
   48     1    7181.9674      0.0000     75.4644        7194.2000      0.0000     75.4644
          2      -0.0000   7414.6427      0.0000          -0.0000   7426.9569      0.0000
          3     -21.6357      0.0000   7154.5198         -21.6357      0.0000   7166.8895
          (    7250.3766    276.6104      0.5631 ) (    7262.6821    276.5924      0.5635 )
```

The susceptibility's mean is -481.6. For a cell of 742.7 Å³ that is -1.077×10⁻⁶ by volume, so the sample's own field adds −(8π/3) × (-1.077) = 9.02 ppm. Atom 1's tensor without that term has the diagonal -225.76, -44.91, -87.06, whose mean is -119.24. With the term, and averaged over like atoms, O1 has -110.22 ppm. Like atoms differ by at most 0.00 ppm before they are averaged.

| Site | σ₁₁ | σ₂₂ | σ₃₃ | Isotropic |
| --- | --- | --- | --- | --- |
| O1 | -276.0 | -35.9 | -18.7 | -110.2 |
| O2 | -283.2 | -210.1 | -204.6 | -232.6 |
| O3 | -291.8 | -48.9 | -41.9 | -127.5 |
| O4 | -284.9 | -214.3 | -208.8 | -236.0 |
| O5 | -196.1 | -42.4 | 9.2 | -76.5 |
| O6 | -133.6 | -121.0 | 28.5 | -75.4 |
| O7 | -254.3 | -219.4 | -134.3 | -202.7 |
| K1 | 1164.5 | 1180.1 | 1210.8 | 1185.1 |
| K2 | 1156.6 | 1170.5 | 1175.0 | 1167.4 |
| Pb1 | 7163.7 | 7336.0 | 7468.5 | 7322.7 |
| Pb2 | 7016.8 | 7202.8 | 7358.2 | 7192.6 |
| Pb3 | 7147.1 | 7207.5 | 7423.6 | 7259.4 |

The coarser mesh makes the crystal repeat after at least 17.5 Å, with 12 k-points. On it r²SCAN-L's least direct gap is 1.55 eV. VASP's susceptibility, in 10⁻⁶ cm³ per mole of cells, and its tensors, in ppm, are:

```
Approximate magnetic susceptibility, vGv (10^-6 cm^3/mole)
     1       -470.266747          0.000000          0.000000
     2          0.000000       -466.859337         -0.000000
     3          0.000000          0.000000       -470.371368

CSA tensor (J. Mason, Solid State Nucl. Magn. Reson. 2, 285 (1993))
  for chemical shielding  (including the isotropic core contribution)
  BDIR labels direction of applied magnetic field (i.e. B0)
  For BDIR==1, B0 along x-axis, etc.
  Induced field listed along cartesian directions for each BDIR
 ------------------------------------------------------------------------------------------
                 EXCLUDING G=0 CONTRIBUTION              INCLUDING G=0 CONTRIBUTION
 ------------------------------------------------------------------------------------------
  ion  BDIR            X           Y           Z                X           Y           Z
          (   iso_shield        span        skew ) (   iso_shield        span        skew )
 ------------------------------------------------------------------------------------------
    1     1    -211.7609      0.0000    118.6839        -199.7524      0.0000    118.6839
          2       0.0000    -15.6575     -0.0000           0.0000     -3.6900     -0.0000
          3     110.3811      0.0000    -52.6424         110.3811      0.0000    -40.6262
          (     -93.3536    278.9077     -0.8357 ) (     -81.3562    278.9121     -0.8354 )
    2     1    -211.7609     -0.0000    118.6839        -199.7524     -0.0000    118.6839
          2       0.0000    -15.6575     -0.0000           0.0000     -3.6900     -0.0000
          3     110.3811      0.0000    -52.6424         110.3811      0.0000    -40.6262
          (     -93.3536    278.9077     -0.8357 ) (     -81.3562    278.9121     -0.8354 )
    3     1    -211.7609      0.0000   -118.6839        -199.7524      0.0000   -118.6839
          2      -0.0000    -15.6575      0.0000          -0.0000     -3.6900      0.0000
          3    -110.3811      0.0000    -52.6424        -110.3811      0.0000    -40.6262
          (     -93.3536    278.9077     -0.8357 ) (     -81.3562    278.9121     -0.8354 )
    4     1    -211.7609      0.0000   -118.6839        -199.7524      0.0000   -118.6839
          2       0.0000    -15.6575     -0.0000           0.0000     -3.6900     -0.0000
          3    -110.3811      0.0000    -52.6424        -110.3811      0.0000    -40.6262
          (     -93.3536    278.9077     -0.8357 ) (     -81.3562    278.9121     -0.8354 )
    5     1    -230.8872      0.0000     32.1719        -218.8787      0.0000     32.1719
          2       0.0000   -209.6465      0.0000           0.0000   -197.6790      0.0000
          3      17.6771     -0.0000   -272.5859          17.6771     -0.0000   -260.5696
          (    -237.7065     74.5851     -0.7427 ) (    -225.7091     74.5377     -0.7437 )
    6     1    -230.8872      0.0000     32.1719        -218.8787      0.0000     32.1719
          2      -0.0000   -209.6465     -0.0000          -0.0000   -197.6790     -0.0000
          3      17.6771     -0.0000   -272.5859          17.6771     -0.0000   -260.5696
          (    -237.7065     74.5851     -0.7427 ) (    -225.7091     74.5377     -0.7437 )
    7     1    -230.8872      0.0000    -32.1719        -218.8787      0.0000    -32.1719
          2       0.0000   -209.6465      0.0000           0.0000   -197.6790      0.0000
          3     -17.6771     -0.0000   -272.5859         -17.6771     -0.0000   -260.5696
          (    -237.7065     74.5851     -0.7427 ) (    -225.7091     74.5377     -0.7437 )
    8     1    -230.8872      0.0000    -32.1719        -218.8787      0.0000    -32.1719
          2      -0.0000   -209.6465      0.0000          -0.0000   -197.6790      0.0000
          3     -17.6771      0.0000   -272.5859         -17.6771      0.0000   -260.5696
          (    -237.7065     74.5851     -0.7427 ) (    -225.7091     74.5377     -0.7437 )
    9     1    -261.2466      0.0000    -80.1061        -249.2380      0.0000    -80.1061
          2       0.0000    -39.9968      0.0000           0.0000    -28.0293      0.0000
          3     -95.7933     -0.0000    -66.4896         -95.7933     -0.0000    -54.4734
          (    -122.5777    262.4326     -0.9440 ) (    -110.5802    262.4383     -0.9437 )
   10     1    -261.2466      0.0000    -80.1061        -249.2380      0.0000    -80.1061
          2      -0.0000    -39.9968      0.0000          -0.0000    -28.0293      0.0000
          3     -95.7933     -0.0000    -66.4896         -95.7933     -0.0000    -54.4734
          (    -122.5777    262.4326     -0.9440 ) (    -110.5802    262.4383     -0.9437 )
   11     1    -261.2466      0.0000     80.1061        -249.2380      0.0000     80.1061
          2       0.0000    -39.9968      0.0000           0.0000    -28.0293      0.0000
          3      95.7933     -0.0000    -66.4896          95.7933     -0.0000    -54.4734
          (    -122.5777    262.4326     -0.9440 ) (    -110.5802    262.4383     -0.9437 )
   12     1    -261.2466      0.0000     80.1061        -249.2380      0.0000     80.1061
          2      -0.0000    -39.9968      0.0000          -0.0000    -28.0293      0.0000
          3      95.7933     -0.0000    -66.4896          95.7933     -0.0000    -54.4734
          (    -122.5777    262.4326     -0.9440 ) (    -110.5802    262.4383     -0.9437 )
   13     1    -241.3333     -0.0000    -41.7815        -229.3248     -0.0000    -41.7815
          2       0.0000   -214.3576      0.0000           0.0000   -202.3901      0.0000
          3     -16.4808      0.0000   -266.2964         -16.4808      0.0000   -254.2801
          (    -240.6624     71.1497     -0.7817 ) (    -228.6650     71.1034     -0.7828 )
   14     1    -241.3333      0.0000    -41.7815        -229.3248      0.0000    -41.7815
          2       0.0000   -214.3576     -0.0000           0.0000   -202.3901     -0.0000
          3     -16.4808      0.0000   -266.2964         -16.4808      0.0000   -254.2801
          (    -240.6624     71.1497     -0.7817 ) (    -228.6650     71.1034     -0.7828 )
   15     1    -241.3333      0.0000     41.7815        -229.3248      0.0000     41.7815
          2       0.0000   -214.3576     -0.0000           0.0000   -202.3901     -0.0000
          3      16.4808      0.0000   -266.2964          16.4808      0.0000   -254.2801
          (    -240.6624     71.1497     -0.7817 ) (    -228.6650     71.1034     -0.7828 )
   16     1    -241.3333      0.0000     41.7815        -229.3248      0.0000     41.7815
          2       0.0000   -214.3576     -0.0000           0.0000   -202.3901     -0.0000
          3      16.4808      0.0000   -266.2964          16.4808      0.0000   -254.2801
          (    -240.6624     71.1497     -0.7817 ) (    -228.6650     71.1034     -0.7828 )
   17     1     -29.1376     -0.0000    -84.6273         -17.1291     -0.0000    -84.6273
          2      -0.0000    -48.0757      0.0000          -0.0000    -36.1082      0.0000
          3     -69.2617      0.0000   -160.2933         -69.2617      0.0000   -148.2771
          (     -79.1688    202.1970     -0.4613 ) (     -67.1714    202.1920     -0.4609 )
   18     1     -29.1376     -0.0000    -84.6273         -17.1291     -0.0000    -84.6273
          2      -0.0000    -48.0757     -0.0000          -0.0000    -36.1082     -0.0000
          3     -69.2617      0.0000   -160.2933         -69.2617      0.0000   -148.2771
          (     -79.1688    202.1970     -0.4613 ) (     -67.1714    202.1920     -0.4609 )
   19     1     -29.1376     -0.0000     84.6273         -17.1291     -0.0000     84.6273
          2       0.0000    -48.0757      0.0000           0.0000    -36.1082      0.0000
          3      69.2617     -0.0000   -160.2933          69.2617     -0.0000   -148.2771
          (     -79.1688    202.1970     -0.4613 ) (     -67.1714    202.1920     -0.4609 )
   20     1     -29.1376     -0.0000     84.6273         -17.1291     -0.0000     84.6273
          2       0.0000    -48.0757      0.0000           0.0000    -36.1082      0.0000
          3      69.2617     -0.0000   -160.2933          69.2617     -0.0000   -148.2771
          (     -79.1688    202.1970     -0.4613 ) (     -67.1714    202.1920     -0.4609 )
   21     1     -95.9282      0.0000     78.4676         -83.9197      0.0000     78.4676
          2       0.0000   -120.5192      0.0000           0.0000   -108.5517      0.0000
          3      48.6836      0.0000      9.0135          48.6836      0.0000     21.0297
          (     -69.1446    164.8642      0.9349 ) (     -57.1472    164.8691      0.9354 )
   22     1     -95.9282     -0.0000     78.4676         -83.9197     -0.0000     78.4676
          2       0.0000   -120.5192      0.0000           0.0000   -108.5517      0.0000
          3      48.6836      0.0000      9.0135          48.6836      0.0000     21.0297
          (     -69.1446    164.8642      0.9349 ) (     -57.1472    164.8691      0.9354 )
   23     1     -95.9282      0.0000    -78.4676         -83.9197      0.0000    -78.4676
          2      -0.0000   -120.5192      0.0000          -0.0000   -108.5517      0.0000
          3     -48.6836      0.0000      9.0135         -48.6836      0.0000     21.0297
          (     -69.1446    164.8642      0.9349 ) (     -57.1472    164.8691      0.9354 )
   24     1     -95.9282      0.0000    -78.4676         -83.9197      0.0000    -78.4676
          2      -0.0000   -120.5192      0.0000          -0.0000   -108.5517      0.0000
          3     -48.6836      0.0000      9.0135         -48.6836      0.0000     21.0297
          (     -69.1446    164.8642      0.9349 ) (     -57.1472    164.8691      0.9354 )
   25     1    -251.2403     -0.0000     42.5225        -239.2318     -0.0000     42.5225
          2      -0.0000   -221.8914      0.0000          -0.0000   -209.9239      0.0000
          3      12.7047     -0.0000   -148.1357          12.7047     -0.0000   -136.1195
          (    -207.0891    116.9642      0.3797 ) (    -195.0917    116.9710      0.3804 )
   26     1    -251.2403     -0.0000     42.5225        -239.2318     -0.0000     42.5225
          2      -0.0000   -221.8914      0.0000          -0.0000   -209.9239      0.0000
          3      12.7047     -0.0000   -148.1357          12.7047     -0.0000   -136.1195
          (    -207.0891    116.9642      0.3797 ) (    -195.0917    116.9710      0.3804 )
   27     1    -251.2403      0.0000    -42.5225        -239.2318      0.0000    -42.5225
          2       0.0000   -221.8914     -0.0000           0.0000   -209.9239     -0.0000
          3     -12.7047     -0.0000   -148.1357         -12.7047     -0.0000   -136.1195
          (    -207.0891    116.9642      0.3797 ) (    -195.0917    116.9710      0.3804 )
   28     1    -251.2403      0.0000    -42.5225        -239.2318      0.0000    -42.5225
          2       0.0000   -221.8914     -0.0000           0.0000   -209.9239     -0.0000
          3     -12.7047      0.0000   -148.1357         -12.7047      0.0000   -136.1195
          (    -207.0891    116.9642      0.3797 ) (    -195.0917    116.9710      0.3804 )
   29     1    1176.6362      0.0000     10.4512        1188.6447      0.0000     10.4512
          2       0.0000   1157.8426      0.0000           0.0000   1169.8101      0.0000
          3      13.5812     -0.0000   1197.5774          13.5812     -0.0000   1209.5936
          (    1177.3521     45.2023      0.4104 ) (    1189.3495     45.2497      0.4091 )
   30     1    1176.6362      0.0000     10.4512        1188.6447      0.0000     10.4512
          2       0.0000   1157.8426      0.0000           0.0000   1169.8101      0.0000
          3      13.5812      0.0000   1197.5774          13.5812      0.0000   1209.5936
          (    1177.3521     45.2023      0.4104 ) (    1189.3495     45.2497      0.4091 )
   31     1    1176.6362      0.0000    -10.4512        1188.6447      0.0000    -10.4512
          2       0.0000   1157.8426      0.0000           0.0000   1169.8101      0.0000
          3     -13.5812     -0.0000   1197.5774         -13.5812     -0.0000   1209.5936
          (    1177.3521     45.2023      0.4104 ) (    1189.3495     45.2497      0.4091 )
   32     1    1176.6362      0.0000    -10.4512        1188.6447      0.0000    -10.4512
          2       0.0000   1157.8426      0.0000           0.0000   1169.8101      0.0000
          3     -13.5812     -0.0000   1197.5774         -13.5812     -0.0000   1209.5936
          (    1177.3521     45.2023      0.4104 ) (    1189.3495     45.2497      0.4091 )
   33     1    1165.2965      0.0000      1.7255        1177.3050      0.0000      1.7255
          2       0.0000   1150.6041     -0.0000           0.0000   1162.5716     -0.0000
          3       0.1574      0.0000   1172.5801           0.1574      0.0000   1184.5963
          (    1162.8269     22.0957     -0.3191 ) (    1174.8243     22.1444     -0.3199 )
   34     1    1165.2965      0.0000      1.7255        1177.3050      0.0000      1.7255
          2       0.0000   1150.6041      0.0000           0.0000   1162.5716      0.0000
          3       0.1574      0.0000   1172.5801           0.1574      0.0000   1184.5963
          (    1162.8269     22.0957     -0.3191 ) (    1174.8243     22.1444     -0.3199 )
   35     1    1165.2965      0.0000     -1.7255        1177.3050      0.0000     -1.7255
          2       0.0000   1150.6041      0.0000           0.0000   1162.5716      0.0000
          3      -0.1574      0.0000   1172.5801          -0.1574      0.0000   1184.5963
          (    1162.8269     22.0957     -0.3191 ) (    1174.8243     22.1444     -0.3199 )
   36     1    1165.2965      0.0000     -1.7255        1177.3050      0.0000     -1.7255
          2       0.0000   1150.6041     -0.0000           0.0000   1162.5716     -0.0000
          3      -0.1574      0.0000   1172.5801          -0.1574      0.0000   1184.5963
          (    1162.8269     22.0957     -0.3191 ) (    1174.8243     22.1444     -0.3199 )
   37     1    7164.6759     -0.0000   -116.5034        7176.6845     -0.0000   -116.5034
          2       0.0000   7327.2857      0.0000           0.0000   7339.2532      0.0000
          3       7.6787     -0.0000   7454.6452           7.6787     -0.0000   7466.6614
          (    7315.5356    309.7176     -0.1138 ) (    7327.5330    309.7248     -0.1135 )
   38     1    7164.6759     -0.0000   -116.5034        7176.6845     -0.0000   -116.5034
          2       0.0000   7327.2857      0.0000           0.0000   7339.2532      0.0000
          3       7.6787     -0.0000   7454.6452           7.6787     -0.0000   7466.6614
          (    7315.5356    309.7176     -0.1138 ) (    7327.5330    309.7248     -0.1135 )
   39     1    7164.6759      0.0000    116.5034        7176.6845      0.0000    116.5034
          2       0.0000   7327.2857      0.0000           0.0000   7339.2532      0.0000
          3      -7.6787      0.0000   7454.6452          -7.6787      0.0000   7466.6614
          (    7315.5356    309.7176     -0.1138 ) (    7327.5330    309.7248     -0.1135 )
   40     1    7164.6759      0.0000    116.5034        7176.6845      0.0000    116.5034
          2       0.0000   7327.2857      0.0000           0.0000   7339.2532      0.0000
          3      -7.6787      0.0000   7454.6452          -7.6787      0.0000   7466.6614
          (    7315.5356    309.7176     -0.1138 ) (    7327.5330    309.7248     -0.1135 )
   41     1    7049.6428     -0.0000     56.0938        7061.6514     -0.0000     56.0938
          2       0.0000   7353.0191     -0.0000           0.0000   7364.9866     -0.0000
          3      89.4345      0.0000   7168.4310          89.4345      0.0000   7180.4472
          (    7190.3643    337.9091     -0.1119 ) (    7202.3617    337.8667     -0.1120 )
   42     1    7049.6428      0.0000     56.0938        7061.6514      0.0000     56.0938
          2       0.0000   7353.0191     -0.0000           0.0000   7364.9866     -0.0000
          3      89.4345      0.0000   7168.4310          89.4345      0.0000   7180.4472
          (    7190.3643    337.9091     -0.1119 ) (    7202.3617    337.8667     -0.1120 )
   43     1    7049.6428      0.0000    -56.0938        7061.6514      0.0000    -56.0938
          2      -0.0000   7353.0191      0.0000          -0.0000   7364.9866      0.0000
          3     -89.4345      0.0000   7168.4310         -89.4345      0.0000   7180.4472
          (    7190.3643    337.9091     -0.1119 ) (    7202.3617    337.8667     -0.1120 )
   44     1    7049.6428      0.0000    -56.0938        7061.6514      0.0000    -56.0938
          2       0.0000   7353.0191      0.0000           0.0000   7364.9866      0.0000
          3     -89.4345      0.0000   7168.4310         -89.4345      0.0000   7180.4472
          (    7190.3643    337.9091     -0.1119 ) (    7202.3617    337.8667     -0.1120 )
   45     1    7184.6400      0.0000    -72.9075        7196.6485      0.0000    -72.9075
          2       0.0000   7418.1405     -0.0000           0.0000   7430.1080     -0.0000
          3      21.3298     -0.0000   7167.8010          21.3298     -0.0000   7179.8172
          (    7256.8605    269.0485      0.5967 ) (    7268.8579    269.0025      0.5966 )
   46     1    7184.6400      0.0000    -72.9075        7196.6485      0.0000    -72.9075
          2      -0.0000   7418.1405      0.0000          -0.0000   7430.1080      0.0000
          3      21.3298     -0.0000   7167.8010          21.3298     -0.0000   7179.8172
          (    7256.8605    269.0485      0.5967 ) (    7268.8579    269.0025      0.5966 )
   47     1    7184.6400     -0.0000     72.9075        7196.6485     -0.0000     72.9075
          2      -0.0000   7418.1405      0.0000          -0.0000   7430.1080      0.0000
          3     -21.3298      0.0000   7167.8010         -21.3298      0.0000   7179.8172
          (    7256.8605    269.0485      0.5967 ) (    7268.8579    269.0025      0.5966 )
   48     1    7184.6400      0.0000     72.9075        7196.6485      0.0000     72.9075
          2      -0.0000   7418.1405      0.0000          -0.0000   7430.1080      0.0000
          3     -21.3298      0.0000   7167.8010         -21.3298      0.0000   7179.8172
          (    7256.8605    269.0485      0.5967 ) (    7268.8579    269.0025      0.5966 )
```

The susceptibility's mean is -469.2. For a cell of 742.7 Å³ that is -1.049×10⁻⁶ by volume, so the sample's own field adds −(8π/3) × (-1.049) = 8.79 ppm. Atom 1's tensor without that term has the diagonal -211.76, -15.66, -52.64, whose mean is -93.35. With the term, and averaged over like atoms, O1 has -84.57 ppm. Like atoms differ by at most 0.00 ppm before they are averaged.

| Site | σ₁₁ | σ₂₂ | σ₃₃ | Isotropic |
| --- | --- | --- | --- | --- |
| O1 | -262.8 | -6.9 | 16.1 | -84.6 |
| O2 | -275.4 | -210.4 | -200.9 | -228.9 |
| O3 | -286.3 | -31.3 | -23.8 | -113.8 |
| O4 | -276.7 | -213.3 | -205.6 | -231.9 |
| O5 | -187.0 | -39.3 | 15.2 | -70.4 |
| O6 | -117.1 | -111.8 | 47.8 | -60.4 |
| O7 | -249.4 | -213.1 | -132.4 | -198.3 |
| K1 | 1166.6 | 1180.0 | 1211.9 | 1186.1 |
| K2 | 1159.3 | 1174.0 | 1181.5 | 1171.6 |
| Pb1 | 7163.6 | 7336.0 | 7473.3 | 7324.3 |
| Pb2 | 7023.9 | 7211.8 | 7361.8 | 7199.2 |
| Pb3 | 7157.9 | 7212.2 | 7426.9 | 7265.6 |

| Site | Atoms | Isotropic shielding (ppm) | Span (ppm) | Skew |
| --- | --- | --- | --- | --- |
| O1 | 4 | -110.2 ± 25.7 | 257.3 ± 21.6 | -0.87 |
| O2 | 4 | -232.6 ± 3.7 | 78.6 ± 4.1 | -0.86 |
| O3 | 4 | -127.5 ± 13.7 | 249.9 ± 12.5 | -0.94 |
| O4 | 4 | -236.0 ± 4.1 | 76.1 ± 5.0 | -0.86 |
| O5 | 4 | -76.5 ± 6.1 | 205.3 ± 3.1 | -0.50 |
| O6 | 4 | -75.4 ± 15.0 | 162.1 ± 2.8 | +0.84 |
| O7 | 4 | -202.7 ± 4.4 | 120.0 ± 3.0 | +0.42 |
| K1 | 4 | 1185.1 ± 1.0 | 46.4 ± 1.1 | +0.33 |
| K2 | 4 | 1167.4 ± 4.2 | 18.4 ± 3.8 | -0.51 |
| Pb1 | 4 | 7322.7 ± 1.6 | 304.7 ± 5.0 | -0.13 |
| Pb2 | 4 | 7192.6 ± 6.6 | 341.4 ± 3.5 | -0.09 |
| Pb3 | 4 | 7259.4 ± 6.3 | 276.5 ± 7.5 | +0.56 |

### KPbO2, a competing phase

Within 0.02 Å its space group is P-1, and its cell of 16 atoms has these vectors in Å, which fix x, y and z: a₁ = (6.3521, 0.0000, 0.0000); a₂ = (-1.8704, 6.7161, 0.0000); a₃ = (-0.5082, -3.7046, 6.4428). Each atom's number in VASP's tables for this cell (a supercell has its own), its site and its fractional coordinates are:

```
  1 O1    0.69314 0.49398 0.40270
  2 O1    0.30686 0.50602 0.59730
  3 O2    0.27353 0.02401 0.19312
  4 O2    0.72647 0.97599 0.80688
  5 O3    0.28157 0.97599 0.56780
  6 O3    0.71843 0.02401 0.43220
  7 O4    0.71561 0.43468 0.79595
  8 O4    0.28439 0.56532 0.20405
  9 K1    0.47105 0.24971 0.99498
 10 K2    0.02828 0.75278 0.75242
 11 K1    0.52895 0.75029 0.00502
 12 K2    0.97172 0.24722 0.24758
 13 Pb1   0.95116 0.23852 0.74638
 14 Pb1   0.04884 0.76148 0.25362
 15 Pb2   0.50843 0.74172 0.50157
 16 Pb2   0.49157 0.25828 0.49843
```

| Site | Atoms in the cell | Neighbours (within 1.2 times either atom's nearest, as they are or scaled by covalent radii, with no atom but hydrogen between; a cation among anions lists only those) |
| --- | --- | --- |
| O1 | 2 | 2 Pb at 2.22 Å; 3 K at 2.72–2.74 Å |
| O2 | 2 | 2 Pb at 2.17–2.24 Å; 4 K at 2.72–2.96 Å |
| O3 | 2 | 3 Pb at 2.24–2.37 Å; 2 K at 2.80–2.80 Å |
| O4 | 2 | 2 Pb at 2.14–2.23 Å; 3 K at 2.68–2.71 Å |
| K1 | 2 | 6 O at 2.68–2.80 Å |
| K2 | 2 | 6 O at 2.71–2.96 Å |
| Pb1 | 2 | 3 O at 2.23–2.24 Å |
| Pb2 | 2 | 6 O at 2.14–2.37 Å |

The main mesh makes the crystal repeat after at least 27.9 Å, with 80 k-points. On it r²SCAN-L's least direct gap is 1.85 eV. VASP's susceptibility, in 10⁻⁶ cm³ per mole of cells, and its tensors, in ppm, are:

```
Approximate magnetic susceptibility, vGv (10^-6 cm^3/mole)
     1       -159.864579         -1.457261          0.025891
     2         -1.282868       -157.631469          0.139784
     3          0.453952          0.496724       -159.123835

CSA tensor (J. Mason, Solid State Nucl. Magn. Reson. 2, 285 (1993))
  for chemical shielding  (including the isotropic core contribution)
  BDIR labels direction of applied magnetic field (i.e. B0)
  For BDIR==1, B0 along x-axis, etc.
  Induced field listed along cartesian directions for each BDIR
 ------------------------------------------------------------------------------------------
                 EXCLUDING G=0 CONTRIBUTION              INCLUDING G=0 CONTRIBUTION
 ------------------------------------------------------------------------------------------
  ion  BDIR            X           Y           Z                X           Y           Z
          (   iso_shield        span        skew ) (   iso_shield        span        skew )
 ------------------------------------------------------------------------------------------
    1     1    -180.7989     -5.2997    -79.4425        -169.6895     -5.2822    -79.5044
          2     -13.7700   -119.2629    -40.1027         -13.7586   -108.2886    -40.0770
          3     -78.2498    -19.0638   -329.7091         -78.3221    -19.0968   -318.6659
          (    -209.9237    252.4196     -0.7469 ) (    -198.8814    252.3934     -0.7482 )
    2     1    -180.7989     -5.2997    -79.4425        -169.6895     -5.2822    -79.5044
          2     -13.7700   -119.2629    -40.1027         -13.7586   -108.2886    -40.0770
          3     -78.2498    -19.0638   -329.7091         -78.3221    -19.0968   -318.6659
          (    -209.9237    252.4196     -0.7469 ) (    -198.8814    252.3934     -0.7482 )
    3     1    -303.6953    105.1419    108.2059        -292.5859    105.1595    108.1441
          2      91.1646   -201.9808     52.8702          91.1760   -191.0065     52.8959
          3     125.4953      6.4911    -38.7365         125.4230      6.4582    -27.6933
          (    -181.4708    410.0451      0.0089 ) (    -170.4286    409.9487      0.0091 )
    4     1    -303.6953    105.1419    108.2059        -292.5859    105.1595    108.1441
          2      91.1646   -201.9808     52.8702          91.1760   -191.0065     52.8959
          3     125.4953      6.4911    -38.7365         125.4230      6.4582    -27.6933
          (    -181.4708    410.0451      0.0089 ) (    -170.4286    409.9487      0.0091 )
    5     1    -326.0694     27.2020    100.1698        -314.9599     27.2196    100.1080
          2      20.4393   -274.2411     12.5282          20.4507   -263.2668     12.5539
          3      62.0684      2.2128   -394.5329          61.9961      2.1798   -383.4897
          (    -331.6144    199.4518     -0.5203 ) (    -320.5721    199.3415     -0.5198 )
    6     1    -326.0694     27.2020    100.1698        -314.9599     27.2196    100.1080
          2      20.4393   -274.2411     12.5282          20.4507   -263.2668     12.5539
          3      62.0684      2.2128   -394.5329          61.9961      2.1798   -383.4897
          (    -331.6144    199.4518     -0.5203 ) (    -320.5721    199.3415     -0.5198 )
    7     1    -223.6301    -61.7589    127.8214        -212.5206    -61.7414    127.7596
          2     -37.8871   -311.9588      0.3287         -37.8757   -300.9845      0.3544
          3     128.4286     64.3628    -76.5525         128.3563     64.3299    -65.5094
          (    -204.0471    362.3171      0.3404 ) (    -193.0048    362.2525      0.3404 )
    8     1    -223.6301    -61.7589    127.8214        -212.5206    -61.7414    127.7596
          2     -37.8871   -311.9588      0.3287         -37.8757   -300.9845      0.3544
          3     128.4286     64.3628    -76.5525         128.3563     64.3299    -65.5094
          (    -204.0471    362.3171      0.3404 ) (    -193.0048    362.2525      0.3404 )
    9     1    1105.7484      4.2491    -22.3450        1116.8579      4.2666    -22.4069
          2       2.1612   1109.3287    -11.2071           2.1726   1120.3030    -11.1814
          3     -30.5983    -13.1432   1138.9566         -30.6705    -13.1761   1149.9998
          (    1118.0113     66.2274      0.5097 ) (    1129.0536     66.3032      0.5119 )
   10     1    1132.0549      0.6146      1.9598        1143.1643      0.6321      1.8979
          2      -0.6781   1113.5143     -2.8153          -0.6667   1124.4885     -2.7896
          3       0.0134     -3.0528   1108.8678          -0.0589     -3.0857   1119.9110
          (    1118.1457     24.6806      0.3919 ) (    1129.1880     24.7530      0.3968 )
   11     1    1105.7484      4.2491    -22.3450        1116.8579      4.2666    -22.4069
          2       2.1612   1109.3287    -11.2071           2.1726   1120.3030    -11.1814
          3     -30.5983    -13.1432   1138.9566         -30.6705    -13.1761   1149.9998
          (    1118.0113     66.2274      0.5097 ) (    1129.0536     66.3032      0.5119 )
   12     1    1132.0549      0.6146      1.9598        1143.1643      0.6321      1.8979
          2      -0.6781   1113.5143     -2.8153          -0.6667   1124.4885     -2.7896
          3       0.0134     -3.0528   1108.8678          -0.0589     -3.0857   1119.9110
          (    1118.1457     24.6806      0.3919 ) (    1129.1880     24.7530      0.3968 )
   13     1    7182.1588    171.8270    123.7307        7193.2682    171.8445    123.6689
          2     183.4418   6747.1200     -8.2638         183.4532   6758.0943     -8.2381
          3     123.3235    -41.1002   6645.8562         123.2512    -41.1331   6656.8994
          (    6858.3783    679.0424      0.5891 ) (    6869.4206    679.0610      0.5894 )
   14     1    7182.1588    171.8270    123.7307        7193.2682    171.8445    123.6689
          2     183.4418   6747.1200     -8.2638         183.4532   6758.0943     -8.2381
          3     123.3235    -41.1002   6645.8562         123.2512    -41.1331   6656.8994
          (    6858.3783    679.0424      0.5891 ) (    6869.4206    679.0610      0.5894 )
   15     1    7128.4771     -1.5475     86.0717        7139.5865     -1.5300     86.0099
          2       9.5257   7139.6279     33.0109           9.5371   7150.6022     33.0366
          3      98.1189     37.0554   7320.9873          98.0466     37.0225   7332.0305
          (    7196.3641    273.5228      0.6581 ) (    7207.4064    273.3822      0.6592 )
   16     1    7128.4771     -1.5475     86.0717        7139.5865     -1.5300     86.0099
          2       9.5257   7139.6279     33.0109           9.5371   7150.6022     33.0366
          3      98.1189     37.0554   7320.9873          98.0466     37.0225   7332.0305
          (    7196.3641    273.5228      0.6581 ) (    7207.4064    273.3822      0.6592 )
```

The susceptibility's mean is -158.9. For a cell of 274.9 Å³ that is -0.960×10⁻⁶ by volume, so the sample's own field adds −(8π/3) × (-0.960) = 8.04 ppm. Atom 1's tensor without that term has the diagonal -180.80, -119.26, -329.71, whose mean is -209.92. With the term, and averaged over like atoms, O1 has -201.88 ppm. Like atoms differ by at most 0.00 ppm before they are averaged.

| Site | σ₁₁ | σ₂₂ | σ₃₃ | Isotropic |
| --- | --- | --- | --- | --- |
| O1 | -359.5 | -139.0 | -107.1 | -201.9 |
| O2 | -377.9 | -174.6 | 32.2 | -173.4 |
| O3 | -440.6 | -289.0 | -241.1 | -323.6 |
| O4 | -356.6 | -237.2 | 5.7 | -196.0 |
| K1 | 1098.6 | 1114.7 | 1164.8 | 1126.1 |
| K2 | 1115.4 | 1122.9 | 1140.2 | 1126.2 |
| Pb1 | 6593.5 | 6733.0 | 7272.7 | 6866.4 |
| Pb2 | 7097.7 | 7144.3 | 7371.2 | 7204.4 |

The coarser mesh makes the crystal repeat after at least 20.9 Å, with 36 k-points. On it r²SCAN-L's least direct gap is 1.93 eV. VASP's susceptibility, in 10⁻⁶ cm³ per mole of cells, and its tensors, in ppm, are:

```
Approximate magnetic susceptibility, vGv (10^-6 cm^3/mole)
     1       -161.607769         -2.302068          0.501559
     2         -2.227049       -159.226506          0.675631
     3          0.203262          1.196706       -162.124013

CSA tensor (J. Mason, Solid State Nucl. Magn. Reson. 2, 285 (1993))
  for chemical shielding  (including the isotropic core contribution)
  BDIR labels direction of applied magnetic field (i.e. B0)
  For BDIR==1, B0 along x-axis, etc.
  Induced field listed along cartesian directions for each BDIR
 ------------------------------------------------------------------------------------------
                 EXCLUDING G=0 CONTRIBUTION              INCLUDING G=0 CONTRIBUTION
 ------------------------------------------------------------------------------------------
  ion  BDIR            X           Y           Z                X           Y           Z
          (   iso_shield        span        skew ) (   iso_shield        span        skew )
 ------------------------------------------------------------------------------------------
    1     1    -181.6617     -4.6081    -80.3444        -170.4664     -4.5434    -80.4343
          2     -13.7679   -119.8648    -39.9264         -13.7029   -108.8168    -39.9211
          3     -78.6470    -18.7646   -330.1757         -78.7150    -18.8428   -318.9702
          (    -210.5674    252.6933     -0.7491 ) (    -199.4178    252.6203     -0.7503 )
    2     1    -181.6617     -4.6081    -80.3444        -170.4664     -4.5434    -80.4343
          2     -13.7679   -119.8648    -39.9264         -13.7029   -108.8168    -39.9211
          3     -78.6470    -18.7646   -330.1757         -78.7150    -18.8428   -318.9702
          (    -210.5674    252.6933     -0.7491 ) (    -199.4178    252.6203     -0.7503 )
    3     1    -305.9304    107.4046    107.5016        -294.7351    107.4693    107.4117
          2      92.9078   -202.6603     52.2207          92.9729   -191.6123     52.2260
          3     125.6959      5.2627    -40.7733         125.6279      5.1846    -29.5678
          (    -183.1213    411.4125     -0.0083 ) (    -171.9717    411.3971     -0.0084 )
    4     1    -305.9304    107.4046    107.5016        -294.7351    107.4693    107.4117
          2      92.9078   -202.6603     52.2207          92.9729   -191.6123     52.2260
          3     125.6959      5.2627    -40.7733         125.6279      5.1846    -29.5678
          (    -183.1213    411.4125     -0.0083 ) (    -171.9717    411.3971     -0.0084 )
    5     1    -326.5054     27.0597     99.8032        -315.3101     27.1244     99.7133
          2      20.0466   -275.9085     13.9263          20.1116   -264.8606     13.9316
          3      62.4165      2.8388   -395.8124          62.3486      2.7607   -384.6069
          (    -332.7421    199.5425     -0.5129 ) (    -321.5925    199.3982     -0.5118 )
    6     1    -326.5054     27.0597     99.8032        -315.3101     27.1244     99.7133
          2      20.0466   -275.9085     13.9263          20.1116   -264.8606     13.9316
          3      62.4165      2.8388   -395.8124          62.3486      2.7607   -384.6069
          (    -332.7421    199.5425     -0.5129 ) (    -321.5925    199.3982     -0.5118 )
    7     1    -223.9374    -62.1628    127.8603        -212.7421    -62.0981    127.7705
          2     -38.1071   -313.6727      0.4167         -38.0420   -302.6247      0.4220
          3     128.7464     64.8271    -77.2910         128.6785     64.7490    -66.0855
          (    -204.9670    363.4630      0.3372 ) (    -193.8175    363.3804      0.3378 )
    8     1    -223.9374    -62.1628    127.8603        -212.7421    -62.0981    127.7705
          2     -38.1071   -313.6727      0.4167         -38.0420   -302.6247      0.4220
          3     128.7464     64.8271    -77.2910         128.6785     64.7490    -66.0855
          (    -204.9670    363.4630      0.3372 ) (    -193.8175    363.3804      0.3378 )
    9     1    1105.5085      4.6939    -22.0966        1116.7038      4.7587    -22.1865
          2       2.6637   1109.7644    -11.2692           2.7288   1120.8123    -11.2639
          3     -30.4945    -13.3566   1139.1306         -30.5624    -13.4347   1150.3361
          (    1118.1345     66.2146      0.5117 ) (    1129.2841     66.3615      0.5162 )
   10     1    1131.9411      0.3982      1.9811        1143.1364      0.4629      1.8912
          2      -0.6830   1113.4720     -2.6408          -0.6180   1124.5200     -2.6354
          3       0.0036     -3.0892   1108.8296          -0.0643     -3.1673   1120.0351
          (    1118.0809     24.5525      0.3984 ) (    1129.2305     24.5891      0.4025 )
   11     1    1105.5085      4.6939    -22.0966        1116.7038      4.7587    -22.1865
          2       2.6637   1109.7644    -11.2692           2.7288   1120.8123    -11.2639
          3     -30.4945    -13.3566   1139.1306         -30.5624    -13.4347   1150.3361
          (    1118.1345     66.2146      0.5117 ) (    1129.2841     66.3615      0.5162 )
   12     1    1131.9411      0.3982      1.9811        1143.1364      0.4629      1.8912
          2      -0.6830   1113.4720     -2.6408          -0.6180   1124.5200     -2.6354
          3       0.0036     -3.0892   1108.8296          -0.0643     -3.1673   1120.0351
          (    1118.0809     24.5525      0.3984 ) (    1129.2305     24.5891      0.4025 )
   13     1    7181.3875    170.6391    121.8130        7192.5828    170.7038    121.7232
          2     182.2569   6745.9769     -7.8077         182.3220   6757.0248     -7.8024
          3     124.3206    -40.3227   6646.8883         124.2526    -40.4008   6658.0938
          (    6858.0842    676.0763      0.5939 ) (    6869.2338    676.1027      0.5942 )
   14     1    7181.3875    170.6391    121.8130        7192.5828    170.7038    121.7232
          2     182.2569   6745.9769     -7.8077         182.3220   6757.0248     -7.8024
          3     124.3206    -40.3227   6646.8883         124.2526    -40.4008   6658.0938
          (    6858.0842    676.0763      0.5939 ) (    6869.2338    676.1027      0.5942 )
   15     1    7128.4871     -2.0654     85.6318        7139.6824     -2.0007     85.5419
          2       8.6677   7138.6100     33.4092           8.7328   7149.6579     33.4145
          3      98.8194     38.5259   7322.0237          98.7514     38.4478   7333.2292
          (    7196.3736    275.0354      0.6624 ) (    7207.5232    274.9039      0.6640 )
   16     1    7128.4871     -2.0654     85.6318        7139.6824     -2.0007     85.5419
          2       8.6677   7138.6100     33.4092           8.7328   7149.6579     33.4145
          3      98.8194     38.5259   7322.0237          98.7514     38.4478   7333.2292
          (    7196.3736    275.0354      0.6624 ) (    7207.5232    274.9039      0.6640 )
```

The susceptibility's mean is -161.0. For a cell of 274.9 Å³ that is -0.973×10⁻⁶ by volume, so the sample's own field adds −(8π/3) × (-0.973) = 8.15 ppm. Atom 1's tensor without that term has the diagonal -181.66, -119.86, -330.18, whose mean is -210.57. With the term, and averaged over like atoms, O1 has -202.42 ppm. Like atoms differ by at most 0.00 ppm before they are averaged.

| Site | σ₁₁ | σ₂₂ | σ₃₃ | Isotropic |
| --- | --- | --- | --- | --- |
| O1 | -360.3 | -139.3 | -107.7 | -202.4 |
| O2 | -381.3 | -173.8 | 30.2 | -175.0 |
| O3 | -441.4 | -290.6 | -241.8 | -324.6 |
| O4 | -358.0 | -237.8 | 5.4 | -196.8 |
| K1 | 1098.9 | 1114.8 | 1165.1 | 1126.3 |
| K2 | 1115.6 | 1122.9 | 1140.2 | 1126.2 |
| Pb1 | 6595.1 | 6732.3 | 7271.3 | 6866.2 |
| Pb2 | 7097.5 | 7143.7 | 7372.4 | 7204.5 |

| Site | Atoms | Isotropic shielding (ppm) | Span (ppm) | Skew |
| --- | --- | --- | --- | --- |
| O1 | 2 | -201.9 ± 0.5 | 252.4 ± 0.2 | -0.75 |
| O2 | 2 | -173.4 ± 1.5 | 410.1 ± 1.4 | +0.01 |
| O3 | 2 | -323.6 ± 1.0 | 199.5 ± 0.1 | -0.52 |
| O4 | 2 | -196.0 ± 0.8 | 362.3 ± 1.1 | +0.34 |
| K1 | 2 | 1126.1 ± 0.2 | 66.2 ± <0.1 | +0.51 |
| K2 | 2 | 1126.2 ± <0.1 | 24.7 ± 0.2 | +0.39 |
| Pb1 | 2 | 6866.4 ± 0.2 | 679.1 ± 3.0 | +0.59 |
| Pb2 | 2 | 7204.4 ± 0.1 | 273.5 ± 1.5 | +0.66 |

### AgAu, a competing phase

It has no shieldings, since it has next to no gap in r²SCAN.

### PbO, a competing phase

Within 0.02 Å its space group is Pbcm, and its cell of 64 atoms has these vectors in Å, which fix x, y and z: a₁ = (5.0238, 0.0000, 0.0000); a₂ = (0.0000, 5.6373, 0.0000); a₃ = (0.0000, 0.0000, 45.0630). Each atom's number in VASP's tables for this cell (a supercell has its own), its site and its fractional coordinates are:

```
  1 O1    0.99677 0.47558 0.90624
  2 O2    0.99306 0.98008 0.28126
  3 O2    0.99306 0.51992 0.71874
  4 O2    0.00694 0.48008 0.21874
  5 O2    0.00694 0.01992 0.78126
  6 O1    0.00323 0.97558 0.59376
  7 O2    0.99306 0.98008 0.21874
  8 O3    0.98750 0.50457 0.15626
  9 O4    0.98880 0.48574 0.53124
 10 O2    0.99306 0.51992 0.78126
 11 O4    0.01120 0.51426 0.46876
 12 O4    0.01120 0.98574 0.53124
 13 O3    0.98750 0.99543 0.65626
 14 O4    0.98880 0.01426 0.46876
 15 O4    0.01120 0.51426 0.03124
 16 O3    0.01250 0.49543 0.65626
 17 O4    0.01120 0.98574 0.96876
 18 O3    0.98750 0.50457 0.34374
 19 O1    0.00323 0.97558 0.90624
 20 O2    0.00694 0.48008 0.28126
 21 O4    0.98880 0.48574 0.96876
 22 O3    0.98750 0.99543 0.84374
 23 O1    0.99677 0.02442 0.40624
 24 O1    0.99677 0.47558 0.59376
 25 O4    0.98880 0.01426 0.03124
 26 O3    0.01250 0.49543 0.84374
 27 O3    0.01250 0.00457 0.15626
 28 O1    0.99677 0.02442 0.09376
 29 O1    0.00323 0.52442 0.40624
 30 O1    0.00323 0.52442 0.09376
 31 O2    0.00694 0.01992 0.71874
 32 O3    0.01250 0.00457 0.34374
 33 Pb1   0.23608 0.26600 0.12503
 34 Pb2   0.23612 0.72804 0.93751
 35 Pb1   0.76392 0.73400 0.87497
 36 Pb3   0.76394 0.24123 0.18749
 37 Pb4   0.76384 0.72768 0.25000
 38 Pb2   0.76388 0.22804 0.56249
 39 Pb2   0.76388 0.27196 0.06249
 40 Pb3   0.23606 0.75877 0.81251
 41 Pb4   0.76384 0.77232 0.75000
 42 Pb4   0.23616 0.22768 0.25000
 43 Pb4   0.23616 0.27232 0.75000
 44 Pb3   0.76394 0.25877 0.81251
 45 Pb2   0.23612 0.77196 0.43751
 46 Pb1   0.76392 0.76600 0.37497
 47 Pb1   0.23608 0.23400 0.87497
 48 Pb1   0.23608 0.26600 0.37497
 49 Pb5   0.76403 0.75000 0.50000
 50 Pb1   0.23608 0.23400 0.62503
 51 Pb5   0.23597 0.25000 0.00000
 52 Pb5   0.23597 0.25000 0.50000
 53 Pb3   0.23606 0.75877 0.68749
 54 Pb5   0.76403 0.75000 0.00000
 55 Pb2   0.76388 0.22804 0.93751
 56 Pb2   0.76388 0.27196 0.43751
 57 Pb3   0.76394 0.24123 0.31251
 58 Pb1   0.76392 0.73400 0.62503
 59 Pb1   0.76392 0.76600 0.12503
 60 Pb2   0.23612 0.72804 0.56249
 61 Pb3   0.23606 0.74123 0.18749
 62 Pb2   0.23612 0.77196 0.06249
 63 Pb3   0.76394 0.25877 0.68749
 64 Pb3   0.23606 0.74123 0.31251
```

| Site | Atoms in the cell | Neighbours (within 1.2 times either atom's nearest, as they are or scaled by covalent radii, with no atom but hydrogen between; a cation among anions lists only those) |
| --- | --- | --- |
| O1 | 8 | 4 Pb at 2.30–2.34 Å |
| O2 | 8 | 4 Pb at 2.30–2.34 Å |
| O3 | 8 | 4 Pb at 2.31–2.33 Å |
| O4 | 8 | 4 Pb at 2.30–2.34 Å |
| Pb1 | 8 | 4 O at 2.30–2.34 Å |
| Pb2 | 8 | 4 O at 2.30–2.34 Å |
| Pb3 | 8 | 4 O at 2.30–2.34 Å |
| Pb4 | 4 | 4 O at 2.31–2.33 Å |
| Pb5 | 4 | 4 O at 2.30–2.34 Å |

The main mesh makes the crystal repeat after at least 15.1 Å, with 9 k-points. On it r²SCAN-L's least direct gap is 2.29 eV. VASP's susceptibility, in 10⁻⁶ cm³ per mole of cells, and its tensors, in ppm, are:

```
Approximate magnetic susceptibility, vGv (10^-6 cm^3/mole)
     1       -392.125773         -0.000000          0.000000
     2         -0.000000       -616.132135          0.000000
     3          0.000000          0.000000       -609.262274

CSA tensor (J. Mason, Solid State Nucl. Magn. Reson. 2, 285 (1993))
  for chemical shielding  (including the isotropic core contribution)
  BDIR labels direction of applied magnetic field (i.e. B0)
  For BDIR==1, B0 along x-axis, etc.
  Induced field listed along cartesian directions for each BDIR
 ------------------------------------------------------------------------------------------
                 EXCLUDING G=0 CONTRIBUTION              INCLUDING G=0 CONTRIBUTION
 ------------------------------------------------------------------------------------------
  ion  BDIR            X           Y           Z                X           Y           Z
          (   iso_shield        span        skew ) (   iso_shield        span        skew )
 ------------------------------------------------------------------------------------------
    1     1     -97.1490     -0.1141     -0.8450         -87.6409     -0.1141     -0.8450
          2       0.0198    -91.0371      0.8780           0.0198    -79.4196      0.8780
          3      -1.4280     -2.9049    -55.8128          -1.4280     -2.9049    -44.3569
          (     -81.3330     41.4286      0.7047 ) (     -70.4725     43.3734      0.6208 )
    2     1     -96.5867     -0.1815      0.6657         -87.0785     -0.1815      0.6657
          2       0.2208    -91.2740     -0.6442           0.2208    -79.6566     -0.6442
          3       1.0962      5.8974    -55.4927           1.0962      5.8974    -44.0369
          (     -81.1178     41.3236      0.7512 ) (     -70.2573     43.2704      0.6650 )
    3     1     -96.5867      0.1815     -0.6657         -87.0785      0.1815     -0.6657
          2      -0.2208    -91.2740     -0.6442          -0.2208    -79.6566     -0.6442
          3      -1.0962      5.8974    -55.4927          -1.0962      5.8974    -44.0369
          (     -81.1178     41.3236      0.7512 ) (     -70.2573     43.2704      0.6650 )
    4     1     -96.5867      0.1815      0.6657         -87.0785      0.1815      0.6657
          2      -0.2208    -91.2740      0.6442          -0.2208    -79.6566      0.6442
          3       1.0962     -5.8974    -55.4927           1.0962     -5.8974    -44.0369
          (     -81.1178     41.3236      0.7512 ) (     -70.2573     43.2704      0.6650 )
    5     1     -96.5867     -0.1815     -0.6657         -87.0785     -0.1815     -0.6657
          2       0.2208    -91.2740      0.6442           0.2208    -79.6566      0.6442
          3      -1.0962     -5.8974    -55.4927          -1.0962     -5.8974    -44.0369
          (     -81.1178     41.3236      0.7512 ) (     -70.2573     43.2704      0.6650 )
    6     1     -97.1490      0.1141     -0.8450         -87.6409      0.1141     -0.8450
          2      -0.0198    -91.0371     -0.8780          -0.0198    -79.4196     -0.8780
          3      -1.4280      2.9049    -55.8128          -1.4280      2.9049    -44.3569
          (     -81.3330     41.4286      0.7047 ) (     -70.4725     43.3734      0.6208 )
    7     1     -96.5867     -0.1815     -0.6657         -87.0785     -0.1815     -0.6657
          2       0.2208    -91.2740      0.6442           0.2208    -79.6566      0.6442
          3      -1.0962     -5.8974    -55.4927          -1.0962     -5.8974    -44.0369
          (     -81.1178     41.3236      0.7512 ) (     -70.2573     43.2704      0.6650 )
    8     1     -95.0158      0.0612      0.0540         -85.5076      0.0612      0.0540
          2      -0.0946    -91.5901      1.1017          -0.0946    -79.9727      1.1017
          3       0.2171    -10.5116    -54.8519           0.2171    -10.5116    -43.3960
          (     -80.4859     40.7578      0.8610 ) (     -69.6254     42.7080      0.7687 )
    9     1     -95.4459     -0.2119     -0.6291         -85.9378     -0.2119     -0.6291
          2       0.2004    -91.2036      1.4174           0.2004    -79.5861      1.4174
          3      -0.7851     -9.6737    -55.1073          -0.7851     -9.6737    -43.6514
          (     -80.5856     40.8308      0.8143 ) (     -69.7251     42.7788      0.7243 )
   10     1     -96.5867      0.1815      0.6657         -87.0785      0.1815      0.6657
          2      -0.2208    -91.2740      0.6442          -0.2208    -79.6566      0.6442
          3       1.0962     -5.8974    -55.4927           1.0962     -5.8974    -44.0369
          (     -81.1178     41.3236      0.7512 ) (     -70.2573     43.2704      0.6650 )
   11     1     -95.4459     -0.2119     -0.6291         -85.9378     -0.2119     -0.6291
          2       0.2004    -91.2036      1.4174           0.2004    -79.5861      1.4174
          3      -0.7851     -9.6737    -55.1073          -0.7851     -9.6737    -43.6514
          (     -80.5856     40.8308      0.8143 ) (     -69.7251     42.7788      0.7243 )
   12     1     -95.4459      0.2119      0.6291         -85.9378      0.2119      0.6291
          2      -0.2004    -91.2036      1.4174          -0.2004    -79.5861      1.4174
          3       0.7851     -9.6737    -55.1073           0.7851     -9.6737    -43.6514
          (     -80.5856     40.8308      0.8143 ) (     -69.7251     42.7788      0.7243 )
   13     1     -95.0158     -0.0612      0.0540         -85.5076     -0.0612      0.0540
          2       0.0946    -91.5901     -1.1017           0.0946    -79.9727     -1.1017
          3       0.2171     10.5116    -54.8519           0.2171     10.5116    -43.3960
          (     -80.4859     40.7578      0.8610 ) (     -69.6254     42.7080      0.7687 )
   14     1     -95.4459      0.2119      0.6291         -85.9378      0.2119      0.6291
          2      -0.2004    -91.2036      1.4174          -0.2004    -79.5861      1.4174
          3       0.7851     -9.6737    -55.1073           0.7851     -9.6737    -43.6514
          (     -80.5856     40.8308      0.8143 ) (     -69.7251     42.7788      0.7243 )
   15     1     -95.4459     -0.2119      0.6291         -85.9378     -0.2119      0.6291
          2       0.2004    -91.2036     -1.4174           0.2004    -79.5861     -1.4174
          3       0.7851      9.6737    -55.1073           0.7851      9.6737    -43.6514
          (     -80.5856     40.8308      0.8143 ) (     -69.7251     42.7788      0.7243 )
   16     1     -95.0158      0.0612     -0.0540         -85.5076      0.0612     -0.0540
          2      -0.0946    -91.5901     -1.1017          -0.0946    -79.9727     -1.1017
          3      -0.2171     10.5116    -54.8519          -0.2171     10.5116    -43.3960
          (     -80.4859     40.7578      0.8610 ) (     -69.6254     42.7080      0.7687 )
   17     1     -95.4459      0.2119     -0.6291         -85.9378      0.2119     -0.6291
          2      -0.2004    -91.2036     -1.4174          -0.2004    -79.5861     -1.4174
          3      -0.7851      9.6737    -55.1073          -0.7851      9.6737    -43.6514
          (     -80.5856     40.8308      0.8143 ) (     -69.7251     42.7788      0.7243 )
   18     1     -95.0158      0.0612     -0.0540         -85.5076      0.0612     -0.0540
          2      -0.0946    -91.5901     -1.1017          -0.0946    -79.9727     -1.1017
          3      -0.2171     10.5116    -54.8519          -0.2171     10.5116    -43.3960
          (     -80.4859     40.7578      0.8610 ) (     -69.6254     42.7080      0.7687 )
   19     1     -97.1490      0.1141      0.8450         -87.6409      0.1141      0.8450
          2      -0.0198    -91.0371      0.8780          -0.0198    -79.4196      0.8780
          3       1.4280     -2.9049    -55.8128           1.4280     -2.9049    -44.3569
          (     -81.3330     41.4286      0.7047 ) (     -70.4725     43.3734      0.6208 )
   20     1     -96.5867      0.1815     -0.6657         -87.0785      0.1815     -0.6657
          2      -0.2208    -91.2740     -0.6442          -0.2208    -79.6566     -0.6442
          3      -1.0962      5.8974    -55.4927          -1.0962      5.8974    -44.0369
          (     -81.1178     41.3236      0.7512 ) (     -70.2573     43.2704      0.6650 )
   21     1     -95.4459     -0.2119      0.6291         -85.9378     -0.2119      0.6291
          2       0.2004    -91.2036     -1.4174           0.2004    -79.5861     -1.4174
          3       0.7851      9.6737    -55.1073           0.7851      9.6737    -43.6514
          (     -80.5856     40.8308      0.8143 ) (     -69.7251     42.7788      0.7243 )
   22     1     -95.0158     -0.0612     -0.0540         -85.5076     -0.0612     -0.0540
          2       0.0946    -91.5901      1.1017           0.0946    -79.9727      1.1017
          3      -0.2171    -10.5116    -54.8519          -0.2171    -10.5116    -43.3960
          (     -80.4859     40.7578      0.8610 ) (     -69.6254     42.7080      0.7687 )
   23     1     -97.1490      0.1141     -0.8450         -87.6409      0.1141     -0.8450
          2      -0.0198    -91.0371     -0.8780          -0.0198    -79.4196     -0.8780
          3      -1.4280      2.9049    -55.8128          -1.4280      2.9049    -44.3569
          (     -81.3330     41.4286      0.7047 ) (     -70.4725     43.3734      0.6208 )
   24     1     -97.1490     -0.1141      0.8450         -87.6409     -0.1141      0.8450
          2       0.0198    -91.0371     -0.8780           0.0198    -79.4196     -0.8780
          3       1.4280      2.9049    -55.8128           1.4280      2.9049    -44.3569
          (     -81.3330     41.4286      0.7047 ) (     -70.4725     43.3734      0.6208 )
   25     1     -95.4459      0.2119     -0.6291         -85.9378      0.2119     -0.6291
          2      -0.2004    -91.2036     -1.4174          -0.2004    -79.5861     -1.4174
          3      -0.7851      9.6737    -55.1073          -0.7851      9.6737    -43.6514
          (     -80.5856     40.8308      0.8143 ) (     -69.7251     42.7788      0.7243 )
   26     1     -95.0158      0.0612      0.0540         -85.5076      0.0612      0.0540
          2      -0.0946    -91.5901      1.1017          -0.0946    -79.9727      1.1017
          3       0.2171    -10.5116    -54.8519           0.2171    -10.5116    -43.3960
          (     -80.4859     40.7578      0.8610 ) (     -69.6254     42.7080      0.7687 )
   27     1     -95.0158     -0.0612     -0.0540         -85.5076     -0.0612     -0.0540
          2       0.0946    -91.5901      1.1017           0.0946    -79.9727      1.1017
          3      -0.2171    -10.5116    -54.8519          -0.2171    -10.5116    -43.3960
          (     -80.4859     40.7578      0.8610 ) (     -69.6254     42.7080      0.7687 )
   28     1     -97.1490      0.1141      0.8450         -87.6409      0.1141      0.8450
          2      -0.0198    -91.0371      0.8780          -0.0198    -79.4196      0.8780
          3       1.4280     -2.9049    -55.8128           1.4280     -2.9049    -44.3569
          (     -81.3330     41.4286      0.7047 ) (     -70.4725     43.3734      0.6208 )
   29     1     -97.1490     -0.1141      0.8450         -87.6409     -0.1141      0.8450
          2       0.0198    -91.0371     -0.8780           0.0198    -79.4196     -0.8780
          3       1.4280      2.9049    -55.8128           1.4280      2.9049    -44.3569
          (     -81.3330     41.4286      0.7047 ) (     -70.4725     43.3734      0.6208 )
   30     1     -97.1490     -0.1141     -0.8450         -87.6409     -0.1141     -0.8450
          2       0.0198    -91.0371      0.8780           0.0198    -79.4196      0.8780
          3      -1.4280     -2.9049    -55.8128          -1.4280     -2.9049    -44.3569
          (     -81.3330     41.4286      0.7047 ) (     -70.4725     43.3734      0.6208 )
   31     1     -96.5867     -0.1815      0.6657         -87.0785     -0.1815      0.6657
          2       0.2208    -91.2740     -0.6442           0.2208    -79.6566     -0.6442
          3       1.0962      5.8974    -55.4927           1.0962      5.8974    -44.0369
          (     -81.1178     41.3236      0.7512 ) (     -70.2573     43.2704      0.6650 )
   32     1     -95.0158     -0.0612      0.0540         -85.5076     -0.0612      0.0540
          2       0.0946    -91.5901     -1.1017           0.0946    -79.9727     -1.1017
          3       0.2171     10.5116    -54.8519           0.2171     10.5116    -43.3960
          (     -80.4859     40.7578      0.8610 ) (     -69.6254     42.7080      0.7687 )
   33     1    7705.0632     14.3014     -2.3834        7714.5713     14.3014     -2.3834
          2      31.3965   6754.4180     35.0749          31.3965   6766.0355     35.0749
          3       1.5780     43.5007   6741.3951           1.5780     43.5007   6752.8509
          (    7066.9588    997.7586      0.8405 ) (    7077.8192    995.7445      0.8402 )
   34     1    7703.8205    -19.9582     -2.0172        7713.3286    -19.9582     -2.0172
          2     -47.6221   6757.8977    -18.1068         -47.6221   6769.5152    -18.1068
          3       1.0857    -22.1687   6739.4171           1.0857    -22.1687   6750.8730
          (    7067.0451    978.8869      0.9104 ) (    7077.9056    976.8939      0.9101 )
   35     1    7705.0632     14.3014     -2.3834        7714.5713     14.3014     -2.3834
          2      31.3965   6754.4180     35.0749          31.3965   6766.0355     35.0749
          3       1.5780     43.5007   6741.3951           1.5780     43.5007   6752.8509
          (    7066.9588    997.7586      0.8405 ) (    7077.8192    995.7445      0.8402 )
   36     1    7705.8123      7.3828     -1.9575        7715.3204      7.3828     -1.9575
          2      17.7963   6752.8947     42.9682          17.7963   6764.5121     42.9682
          3       0.8603     52.8990   6742.5252           0.8603     52.8990   6753.9811
          (    7067.0774   1006.5592      0.8084 ) (    7077.9379   1004.5398      0.8080 )
   37     1    7703.9025     20.0029     -0.0000        7713.4106     20.0029     -0.0000
          2      46.4792   6758.4005     -0.0000          46.4792   6770.0179     -0.0000
          3      -0.0000      0.0000   6738.7209          -0.0000      0.0000   6750.1768
          (    7067.0080    966.3488      0.9617 ) (    7077.8685    964.4036      0.9613 )
   38     1    7703.8205     19.9582     -2.0172        7713.3286     19.9582     -2.0172
          2      47.6221   6757.8977     18.1068          47.6221   6769.5152     18.1068
          3       1.0857     22.1687   6739.4171           1.0857     22.1687   6750.8730
          (    7067.0451    978.8869      0.9104 ) (    7077.9056    976.8939      0.9101 )
   39     1    7703.8205    -19.9582     -2.0172        7713.3286    -19.9582     -2.0172
          2     -47.6221   6757.8977    -18.1068         -47.6221   6769.5152    -18.1068
          3       1.0857    -22.1687   6739.4171           1.0857    -22.1687   6750.8730
          (    7067.0451    978.8869      0.9104 ) (    7077.9056    976.8939      0.9101 )
   40     1    7705.8123      7.3828     -1.9575        7715.3204      7.3828     -1.9575
          2      17.7963   6752.8947     42.9682          17.7963   6764.5121     42.9682
          3       0.8603     52.8990   6742.5252           0.8603     52.8990   6753.9811
          (    7067.0774   1006.5592      0.8084 ) (    7077.9379   1004.5398      0.8080 )
   41     1    7703.9025    -20.0029      0.0000        7713.4106    -20.0029      0.0000
          2     -46.4792   6758.4005      0.0000         -46.4792   6770.0179      0.0000
          3      -0.0000     -0.0000   6738.7209          -0.0000     -0.0000   6750.1768
          (    7067.0080    966.3488      0.9617 ) (    7077.8685    964.4036      0.9613 )
   42     1    7703.9025    -20.0029     -0.0000        7713.4106    -20.0029     -0.0000
          2     -46.4792   6758.4005      0.0000         -46.4792   6770.0179      0.0000
          3      -0.0000      0.0000   6738.7209          -0.0000      0.0000   6750.1768
          (    7067.0080    966.3488      0.9617 ) (    7077.8685    964.4036      0.9613 )
   43     1    7703.9025     20.0029      0.0000        7713.4106     20.0029      0.0000
          2      46.4792   6758.4005     -0.0000          46.4792   6770.0179     -0.0000
          3       0.0000      0.0000   6738.7209           0.0000      0.0000   6750.1768
          (    7067.0080    966.3488      0.9617 ) (    7077.8685    964.4036      0.9613 )
   44     1    7705.8123     -7.3828      1.9575        7715.3204     -7.3828      1.9575
          2     -17.7963   6752.8947     42.9682         -17.7963   6764.5121     42.9682
          3      -0.8603     52.8990   6742.5252          -0.8603     52.8990   6753.9811
          (    7067.0774   1006.5592      0.8084 ) (    7077.9379   1004.5398      0.8080 )
   45     1    7703.8205     19.9582     -2.0172        7713.3286     19.9582     -2.0172
          2      47.6221   6757.8977     18.1068          47.6221   6769.5152     18.1068
          3       1.0857     22.1687   6739.4171           1.0857     22.1687   6750.8730
          (    7067.0451    978.8869      0.9104 ) (    7077.9056    976.8939      0.9101 )
   46     1    7705.0632    -14.3014     -2.3834        7714.5713    -14.3014     -2.3834
          2     -31.3965   6754.4180    -35.0749         -31.3965   6766.0355    -35.0749
          3       1.5780    -43.5007   6741.3951           1.5780    -43.5007   6752.8509
          (    7066.9588    997.7586      0.8405 ) (    7077.8192    995.7445      0.8402 )
   47     1    7705.0632    -14.3014      2.3834        7714.5713    -14.3014      2.3834
          2     -31.3965   6754.4180     35.0749         -31.3965   6766.0355     35.0749
          3      -1.5780     43.5007   6741.3951          -1.5780     43.5007   6752.8509
          (    7066.9588    997.7586      0.8405 ) (    7077.8192    995.7445      0.8402 )
   48     1    7705.0632     14.3014      2.3834        7714.5713     14.3014      2.3834
          2      31.3965   6754.4180    -35.0749          31.3965   6766.0355    -35.0749
          3      -1.5780    -43.5007   6741.3951          -1.5780    -43.5007   6752.8509
          (    7066.9588    997.7586      0.8405 ) (    7077.8192    995.7445      0.8402 )
   49     1    7706.5492      0.0000      0.0000        7716.0573      0.0000      0.0000
          2       0.0000   6751.2157     49.7280           0.0000   6762.8332     49.7280
          3      -0.0000     61.6727   6743.7485          -0.0000     61.6727   6755.2044
          (    7067.1711   1014.8924      0.7800 ) (    7078.0316   1012.8694      0.7795 )
   50     1    7705.0632    -14.3014     -2.3834        7714.5713    -14.3014     -2.3834
          2     -31.3965   6754.4180    -35.0749         -31.3965   6766.0355    -35.0749
          3       1.5780    -43.5007   6741.3951           1.5780    -43.5007   6752.8509
          (    7066.9588    997.7586      0.8405 ) (    7077.8192    995.7445      0.8402 )
   51     1    7706.5492     -0.0000      0.0000        7716.0573     -0.0000      0.0000
          2       0.0000   6751.2157    -49.7280           0.0000   6762.8332    -49.7280
          3       0.0000    -61.6727   6743.7485           0.0000    -61.6727   6755.2044
          (    7067.1711   1014.8924      0.7800 ) (    7078.0316   1012.8694      0.7795 )
   52     1    7706.5492      0.0000      0.0000        7716.0573      0.0000      0.0000
          2      -0.0000   6751.2157     49.7280          -0.0000   6762.8332     49.7280
          3      -0.0000     61.6727   6743.7485          -0.0000     61.6727   6755.2044
          (    7067.1711   1014.8924      0.7800 ) (    7078.0316   1012.8694      0.7795 )
   53     1    7705.8123      7.3828      1.9575        7715.3204      7.3828      1.9575
          2      17.7963   6752.8947    -42.9682          17.7963   6764.5121    -42.9682
          3      -0.8603    -52.8990   6742.5252          -0.8603    -52.8990   6753.9811
          (    7067.0774   1006.5592      0.8084 ) (    7077.9379   1004.5398      0.8080 )
   54     1    7706.5492     -0.0000     -0.0000        7716.0573     -0.0000     -0.0000
          2       0.0000   6751.2157    -49.7280           0.0000   6762.8332    -49.7280
          3       0.0000    -61.6727   6743.7485           0.0000    -61.6727   6755.2044
          (    7067.1711   1014.8924      0.7800 ) (    7078.0316   1012.8694      0.7795 )
   55     1    7703.8205     19.9582      2.0172        7713.3286     19.9582      2.0172
          2      47.6221   6757.8977    -18.1068          47.6221   6769.5152    -18.1068
          3      -1.0857    -22.1687   6739.4171          -1.0857    -22.1687   6750.8730
          (    7067.0451    978.8869      0.9104 ) (    7077.9056    976.8939      0.9101 )
   56     1    7703.8205    -19.9582      2.0172        7713.3286    -19.9582      2.0172
          2     -47.6221   6757.8977     18.1068         -47.6221   6769.5152     18.1068
          3      -1.0857     22.1687   6739.4171          -1.0857     22.1687   6750.8730
          (    7067.0451    978.8869      0.9104 ) (    7077.9056    976.8939      0.9101 )
   57     1    7705.8123      7.3828      1.9575        7715.3204      7.3828      1.9575
          2      17.7963   6752.8947    -42.9682          17.7963   6764.5121    -42.9682
          3      -0.8603    -52.8990   6742.5252          -0.8603    -52.8990   6753.9811
          (    7067.0774   1006.5592      0.8084 ) (    7077.9379   1004.5398      0.8080 )
   58     1    7705.0632     14.3014      2.3834        7714.5713     14.3014      2.3834
          2      31.3965   6754.4180    -35.0749          31.3965   6766.0355    -35.0749
          3      -1.5780    -43.5007   6741.3951          -1.5780    -43.5007   6752.8509
          (    7066.9588    997.7586      0.8405 ) (    7077.8192    995.7445      0.8402 )
   59     1    7705.0632    -14.3014      2.3834        7714.5713    -14.3014      2.3834
          2     -31.3965   6754.4180     35.0749         -31.3965   6766.0355     35.0749
          3      -1.5780     43.5007   6741.3951          -1.5780     43.5007   6752.8509
          (    7066.9588    997.7586      0.8405 ) (    7077.8192    995.7445      0.8402 )
   60     1    7703.8205    -19.9582      2.0172        7713.3286    -19.9582      2.0172
          2     -47.6221   6757.8977     18.1068         -47.6221   6769.5152     18.1068
          3      -1.0857     22.1687   6739.4171          -1.0857     22.1687   6750.8730
          (    7067.0451    978.8869      0.9104 ) (    7077.9056    976.8939      0.9101 )
   61     1    7705.8123     -7.3828      1.9575        7715.3204     -7.3828      1.9575
          2     -17.7963   6752.8947     42.9682         -17.7963   6764.5121     42.9682
          3      -0.8603     52.8990   6742.5252          -0.8603     52.8990   6753.9811
          (    7067.0774   1006.5592      0.8084 ) (    7077.9379   1004.5398      0.8080 )
   62     1    7703.8205     19.9582      2.0172        7713.3286     19.9582      2.0172
          2      47.6221   6757.8977    -18.1068          47.6221   6769.5152    -18.1068
          3      -1.0857    -22.1687   6739.4171          -1.0857    -22.1687   6750.8730
          (    7067.0451    978.8869      0.9104 ) (    7077.9056    976.8939      0.9101 )
   63     1    7705.8123     -7.3828     -1.9575        7715.3204     -7.3828     -1.9575
          2     -17.7963   6752.8947    -42.9682         -17.7963   6764.5121    -42.9682
          3       0.8603    -52.8990   6742.5252           0.8603    -52.8990   6753.9811
          (    7067.0774   1006.5592      0.8084 ) (    7077.9379   1004.5398      0.8080 )
   64     1    7705.8123     -7.3828     -1.9575        7715.3204     -7.3828     -1.9575
          2     -17.7963   6752.8947    -42.9682         -17.7963   6764.5121    -42.9682
          3       0.8603    -52.8990   6742.5252           0.8603    -52.8990   6753.9811
          (    7067.0774   1006.5592      0.8084 ) (    7077.9379   1004.5398      0.8080 )
```

The susceptibility's mean is -539.2. For a cell of 1276.2 Å³ that is -0.702×10⁻⁶ by volume, so the sample's own field adds −(8π/3) × (-0.702) = 5.88 ppm. Atom 1's tensor without that term has the diagonal -97.15, -91.04, -55.81, whose mean is -81.33. With the term, and averaged over like atoms, O1 has -75.46 ppm. Like atoms differ by at most 0.00 ppm before they are averaged.

| Site | σ₁₁ | σ₂₂ | σ₃₃ | Isotropic |
| --- | --- | --- | --- | --- |
| O1 | -92.9 | -84.3 | -49.1 | -75.5 |
| O2 | -92.3 | -84.7 | -48.6 | -75.2 |
| O3 | -90.7 | -85.5 | -47.6 | -74.6 |
| O4 | -91.2 | -85.0 | -48.0 | -74.7 |
| Pb1 | 6714.5 | 6794.1 | 7709.9 | 7072.8 |
| Pb2 | 6732.8 | 6776.7 | 7709.3 | 7072.9 |
| Pb3 | 6706.1 | 6802.5 | 7710.3 | 7073.0 |
| Pb4 | 6745.4 | 6763.9 | 7709.3 | 7072.9 |
| Pb5 | 6698.3 | 6810.0 | 7710.8 | 7073.0 |

The coarser mesh makes the crystal repeat after at least 10 Å, with 4 k-points. On it r²SCAN-L's least direct gap is 3.01 eV. VASP's susceptibility, in 10⁻⁶ cm³ per mole of cells, and its tensors, in ppm, are:

```
Approximate magnetic susceptibility, vGv (10^-6 cm^3/mole)
     1       -335.104350         -0.000000          0.000000
     2          0.000000       -582.429481          0.000000
     3          0.000000          0.000000       -710.191964

CSA tensor (J. Mason, Solid State Nucl. Magn. Reson. 2, 285 (1993))
  for chemical shielding  (including the isotropic core contribution)
  BDIR labels direction of applied magnetic field (i.e. B0)
  For BDIR==1, B0 along x-axis, etc.
  Induced field listed along cartesian directions for each BDIR
 ------------------------------------------------------------------------------------------
                 EXCLUDING G=0 CONTRIBUTION              INCLUDING G=0 CONTRIBUTION
 ------------------------------------------------------------------------------------------
  ion  BDIR            X           Y           Z                X           Y           Z
          (   iso_shield        span        skew ) (   iso_shield        span        skew )
 ------------------------------------------------------------------------------------------
    1     1    -128.8385      0.4197      6.0873        -119.6658      0.4197      6.0873
          2       0.0550   -148.9720      0.0096           0.0550   -137.5937      0.0096
          3      -0.6510     -3.7541     31.1046          -0.6510     -3.7541     43.7121
          (     -82.2353    180.1651      0.7767 ) (     -71.1825    181.3935      0.8025 )
    2     1    -129.2959      1.1989     -4.9747        -120.1232      1.1989     -4.9747
          2       0.1597   -149.3995      1.0259           0.1597   -138.0212      1.0259
          3       0.2839      7.2975     31.3418           0.2839      7.2975     43.9493
          (     -82.4512    180.9931      0.7766 ) (     -71.3984    182.2236      0.8022 )
    3     1    -129.2959     -1.1989      4.9747        -120.1232     -1.1989      4.9747
          2      -0.1597   -149.3995      1.0259          -0.1597   -138.0212      1.0259
          3      -0.2839      7.2975     31.3418          -0.2839      7.2975     43.9493
          (     -82.4512    180.9931      0.7766 ) (     -71.3984    182.2236      0.8022 )
    4     1    -129.2959     -1.1989     -4.9747        -120.1232     -1.1989     -4.9747
          2      -0.1597   -149.3995     -1.0259          -0.1597   -138.0212     -1.0259
          3       0.2839     -7.2975     31.3418           0.2839     -7.2975     43.9493
          (     -82.4512    180.9931      0.7766 ) (     -71.3984    182.2236      0.8022 )
    5     1    -129.2959      1.1989      4.9747        -120.1232      1.1989      4.9747
          2       0.1597   -149.3995     -1.0259           0.1597   -138.0212     -1.0259
          3      -0.2839     -7.2975     31.3418          -0.2839     -7.2975     43.9493
          (     -82.4512    180.9931      0.7766 ) (     -71.3984    182.2236      0.8022 )
    6     1    -128.8385     -0.4197      6.0873        -119.6658     -0.4197      6.0873
          2      -0.0550   -148.9720     -0.0096          -0.0550   -137.5937     -0.0096
          3      -0.6510      3.7541     31.1046          -0.6510      3.7541     43.7121
          (     -82.2353    180.1651      0.7767 ) (     -71.1825    181.3935      0.8025 )
    7     1    -129.2959      1.1989      4.9747        -120.1232      1.1989      4.9747
          2       0.1597   -149.3995     -1.0259           0.1597   -138.0212     -1.0259
          3      -0.2839     -7.2975     31.3418          -0.2839     -7.2975     43.9493
          (     -82.4512    180.9931      0.7766 ) (     -71.3984    182.2236      0.8022 )
    8     1    -129.7106     -0.4169     -1.1199        -120.5380     -0.4169     -1.1199
          2      -0.1491   -149.9254     -1.7850          -0.1491   -138.5471     -1.7850
          3      -0.0570    -13.0685     31.6557          -0.0570    -13.0685     44.2632
          (     -82.6601    182.1942      0.7747 ) (     -71.6073    183.4199      0.8003 )
    9     1    -129.1425      1.3999      3.6236        -119.9698      1.3999      3.6236
          2       0.0816   -149.2777     -1.3242           0.0816   -137.8994     -1.3242
          3      -0.5779    -12.2484     31.4865          -0.5779    -12.2484     44.0941
          (     -82.3112    181.3180      0.7746 ) (     -71.2584    182.5473      0.8002 )
   10     1    -129.2959     -1.1989     -4.9747        -120.1232     -1.1989     -4.9747
          2      -0.1597   -149.3995     -1.0259          -0.1597   -138.0212     -1.0259
          3       0.2839     -7.2975     31.3418           0.2839     -7.2975     43.9493
          (     -82.4512    180.9931      0.7766 ) (     -71.3984    182.2236      0.8022 )
   11     1    -129.1425      1.3999      3.6236        -119.9698      1.3999      3.6236
          2       0.0816   -149.2777     -1.3242           0.0816   -137.8994     -1.3242
          3      -0.5779    -12.2484     31.4865          -0.5779    -12.2484     44.0941
          (     -82.3112    181.3180      0.7746 ) (     -71.2584    182.5473      0.8002 )
   12     1    -129.1425     -1.3999     -3.6236        -119.9698     -1.3999     -3.6236
          2      -0.0816   -149.2777     -1.3242          -0.0816   -137.8994     -1.3242
          3       0.5779    -12.2484     31.4865           0.5779    -12.2484     44.0941
          (     -82.3112    181.3180      0.7746 ) (     -71.2584    182.5473      0.8002 )
   13     1    -129.7106      0.4169     -1.1199        -120.5380      0.4169     -1.1199
          2       0.1491   -149.9254      1.7850           0.1491   -138.5471      1.7850
          3      -0.0570     13.0685     31.6557          -0.0570     13.0685     44.2632
          (     -82.6601    182.1942      0.7747 ) (     -71.6073    183.4199      0.8003 )
   14     1    -129.1425     -1.3999     -3.6236        -119.9698     -1.3999     -3.6236
          2      -0.0816   -149.2777     -1.3242          -0.0816   -137.8994     -1.3242
          3       0.5779    -12.2484     31.4865           0.5779    -12.2484     44.0941
          (     -82.3112    181.3180      0.7746 ) (     -71.2584    182.5473      0.8002 )
   15     1    -129.1425      1.3999     -3.6236        -119.9698      1.3999     -3.6236
          2       0.0816   -149.2777      1.3242           0.0816   -137.8994      1.3242
          3       0.5779     12.2484     31.4865           0.5779     12.2484     44.0941
          (     -82.3112    181.3180      0.7746 ) (     -71.2584    182.5473      0.8002 )
   16     1    -129.7106     -0.4169      1.1199        -120.5380     -0.4169      1.1199
          2      -0.1491   -149.9254      1.7850          -0.1491   -138.5471      1.7850
          3       0.0570     13.0685     31.6557           0.0570     13.0685     44.2632
          (     -82.6601    182.1942      0.7747 ) (     -71.6073    183.4199      0.8003 )
   17     1    -129.1425     -1.3999      3.6236        -119.9698     -1.3999      3.6236
          2      -0.0816   -149.2777      1.3242          -0.0816   -137.8994      1.3242
          3      -0.5779     12.2484     31.4865          -0.5779     12.2484     44.0941
          (     -82.3112    181.3180      0.7746 ) (     -71.2584    182.5473      0.8002 )
   18     1    -129.7106     -0.4169      1.1199        -120.5380     -0.4169      1.1199
          2      -0.1491   -149.9254      1.7850          -0.1491   -138.5471      1.7850
          3       0.0570     13.0685     31.6557           0.0570     13.0685     44.2632
          (     -82.6601    182.1942      0.7747 ) (     -71.6073    183.4199      0.8003 )
   19     1    -128.8385     -0.4197     -6.0873        -119.6658     -0.4197     -6.0873
          2      -0.0550   -148.9720      0.0096          -0.0550   -137.5937      0.0096
          3       0.6510     -3.7541     31.1046           0.6510     -3.7541     43.7121
          (     -82.2353    180.1651      0.7767 ) (     -71.1825    181.3935      0.8025 )
   20     1    -129.2959     -1.1989      4.9747        -120.1232     -1.1989      4.9747
          2      -0.1597   -149.3995      1.0259          -0.1597   -138.0212      1.0259
          3      -0.2839      7.2975     31.3418          -0.2839      7.2975     43.9493
          (     -82.4512    180.9931      0.7766 ) (     -71.3984    182.2236      0.8022 )
   21     1    -129.1425      1.3999     -3.6236        -119.9698      1.3999     -3.6236
          2       0.0816   -149.2777      1.3242           0.0816   -137.8994      1.3242
          3       0.5779     12.2484     31.4865           0.5779     12.2484     44.0941
          (     -82.3112    181.3180      0.7746 ) (     -71.2584    182.5473      0.8002 )
   22     1    -129.7106      0.4169      1.1199        -120.5380      0.4169      1.1199
          2       0.1491   -149.9254     -1.7850           0.1491   -138.5471     -1.7850
          3       0.0570    -13.0685     31.6557           0.0570    -13.0685     44.2632
          (     -82.6601    182.1942      0.7747 ) (     -71.6073    183.4199      0.8003 )
   23     1    -128.8385     -0.4197      6.0873        -119.6658     -0.4197      6.0873
          2      -0.0550   -148.9720     -0.0096          -0.0550   -137.5937     -0.0096
          3      -0.6510      3.7541     31.1046          -0.6510      3.7541     43.7121
          (     -82.2353    180.1651      0.7767 ) (     -71.1825    181.3935      0.8025 )
   24     1    -128.8385      0.4197     -6.0873        -119.6658      0.4197     -6.0873
          2       0.0550   -148.9720     -0.0096           0.0550   -137.5937     -0.0096
          3       0.6510      3.7541     31.1046           0.6510      3.7541     43.7121
          (     -82.2353    180.1651      0.7767 ) (     -71.1825    181.3935      0.8025 )
   25     1    -129.1425     -1.3999      3.6236        -119.9698     -1.3999      3.6236
          2      -0.0816   -149.2777      1.3242          -0.0816   -137.8994      1.3242
          3      -0.5779     12.2484     31.4865          -0.5779     12.2484     44.0941
          (     -82.3112    181.3180      0.7746 ) (     -71.2584    182.5473      0.8002 )
   26     1    -129.7106     -0.4169     -1.1199        -120.5380     -0.4169     -1.1199
          2      -0.1491   -149.9254     -1.7850          -0.1491   -138.5471     -1.7850
          3      -0.0570    -13.0685     31.6557          -0.0570    -13.0685     44.2632
          (     -82.6601    182.1942      0.7747 ) (     -71.6073    183.4199      0.8003 )
   27     1    -129.7106      0.4169      1.1199        -120.5380      0.4169      1.1199
          2       0.1491   -149.9254     -1.7850           0.1491   -138.5471     -1.7850
          3       0.0570    -13.0685     31.6557           0.0570    -13.0685     44.2632
          (     -82.6601    182.1942      0.7747 ) (     -71.6073    183.4199      0.8003 )
   28     1    -128.8385     -0.4197     -6.0873        -119.6658     -0.4197     -6.0873
          2      -0.0550   -148.9720      0.0096          -0.0550   -137.5937      0.0096
          3       0.6510     -3.7541     31.1046           0.6510     -3.7541     43.7121
          (     -82.2353    180.1651      0.7767 ) (     -71.1825    181.3935      0.8025 )
   29     1    -128.8385      0.4197     -6.0873        -119.6658      0.4197     -6.0873
          2       0.0550   -148.9720     -0.0096           0.0550   -137.5937     -0.0096
          3       0.6510      3.7541     31.1046           0.6510      3.7541     43.7121
          (     -82.2353    180.1651      0.7767 ) (     -71.1825    181.3935      0.8025 )
   30     1    -128.8385      0.4197      6.0873        -119.6658      0.4197      6.0873
          2       0.0550   -148.9720      0.0096           0.0550   -137.5937      0.0096
          3      -0.6510     -3.7541     31.1046          -0.6510     -3.7541     43.7121
          (     -82.2353    180.1651      0.7767 ) (     -71.1825    181.3935      0.8025 )
   31     1    -129.2959      1.1989     -4.9747        -120.1232      1.1989     -4.9747
          2       0.1597   -149.3995      1.0259           0.1597   -138.0212      1.0259
          3       0.2839      7.2975     31.3418           0.2839      7.2975     43.9493
          (     -82.4512    180.9931      0.7766 ) (     -71.3984    182.2236      0.8022 )
   32     1    -129.7106      0.4169     -1.1199        -120.5380      0.4169     -1.1199
          2       0.1491   -149.9254      1.7850           0.1491   -138.5471      1.7850
          3      -0.0570     13.0685     31.6557          -0.0570     13.0685     44.2632
          (     -82.6601    182.1942      0.7747 ) (     -71.6073    183.4199      0.8003 )
   33     1    7791.4312     15.3613     -6.4339        7800.6039     15.3613     -6.4339
          2      35.4058   6717.2555     32.9960          35.4058   6728.6338     32.9960
          3       0.0737     59.1232   6632.8151           0.0737     59.1232   6645.4227
          (    7047.1673   1179.6281      0.7887 ) (    7058.2201   1176.3976      0.7895 )
   34     1    7789.5428    -20.9381     -5.1471        7798.7155    -20.9381     -5.1471
          2     -53.7693   6720.3322    -16.7092         -53.7693   6731.7104    -16.7092
          3      -0.0703    -30.1976   6629.0603          -0.0703    -30.1976   6641.6678
          (    7046.3118   1167.5737      0.8261 ) (    7057.3646   1164.2125      0.8274 )
   35     1    7791.4312     15.3613     -6.4339        7800.6039     15.3613     -6.4339
          2      35.4058   6717.2555     32.9960          35.4058   6728.6338     32.9960
          3       0.0737     59.1232   6632.8151           0.0737     59.1232   6645.4227
          (    7047.1673   1179.6281      0.7887 ) (    7058.2201   1176.3976      0.7895 )
   36     1    7792.5201      7.8510     -4.9204        7801.6928      7.8510     -4.9204
          2      20.0336   6716.1730     39.8876          20.0336   6727.5512     39.8876
          3      -0.2324     71.8374   6635.6117          -0.2324     71.8374   6648.2193
          (    7048.1016   1185.7449      0.7678 ) (    7059.1544   1182.5681      0.7684 )
   37     1    7789.7594     21.3647      0.0000        7798.9321     21.3647      0.0000
          2      52.3822   6720.3990      0.0000          52.3822   6731.7773      0.0000
          3       0.0000      0.0000   6626.9576           0.0000      0.0000   6639.5651
          (    7045.7053   1164.0717      0.8416 ) (    7056.7582   1160.6395      0.8433 )
   38     1    7789.5428     20.9381     -5.1471        7798.7155     20.9381     -5.1471
          2      53.7693   6720.3322     16.7092          53.7693   6731.7104     16.7092
          3      -0.0703     30.1976   6629.0603          -0.0703     30.1976   6641.6678
          (    7046.3118   1167.5737      0.8261 ) (    7057.3646   1164.2125      0.8274 )
   39     1    7789.5428    -20.9381     -5.1471        7798.7155    -20.9381     -5.1471
          2     -53.7693   6720.3322    -16.7092         -53.7693   6731.7104    -16.7092
          3      -0.0703    -30.1976   6629.0603          -0.0703    -30.1976   6641.6678
          (    7046.3118   1167.5737      0.8261 ) (    7057.3646   1164.2125      0.8274 )
   40     1    7792.5201      7.8510     -4.9204        7801.6928      7.8510     -4.9204
          2      20.0336   6716.1730     39.8876          20.0336   6727.5512     39.8876
          3      -0.2324     71.8374   6635.6117          -0.2324     71.8374   6648.2193
          (    7048.1016   1185.7449      0.7678 ) (    7059.1544   1182.5681      0.7684 )
   41     1    7789.7594    -21.3647      0.0000        7798.9321    -21.3647      0.0000
          2     -52.3822   6720.3990      0.0000         -52.3822   6731.7773      0.0000
          3       0.0000      0.0000   6626.9576           0.0000      0.0000   6639.5651
          (    7045.7053   1164.0717      0.8416 ) (    7056.7582   1160.6395      0.8433 )
   42     1    7789.7594    -21.3647      0.0000        7798.9321    -21.3647      0.0000
          2     -52.3822   6720.3990      0.0000         -52.3822   6731.7773      0.0000
          3       0.0000      0.0000   6626.9576           0.0000      0.0000   6639.5651
          (    7045.7053   1164.0717      0.8416 ) (    7056.7582   1160.6395      0.8433 )
   43     1    7789.7594     21.3647      0.0000        7798.9321     21.3647      0.0000
          2      52.3822   6720.3990     -0.0000          52.3822   6731.7773     -0.0000
          3       0.0000      0.0000   6626.9576           0.0000      0.0000   6639.5651
          (    7045.7053   1164.0717      0.8416 ) (    7056.7582   1160.6395      0.8433 )
   44     1    7792.5201     -7.8510      4.9204        7801.6928     -7.8510      4.9204
          2     -20.0336   6716.1730     39.8876         -20.0336   6727.5512     39.8876
          3       0.2324     71.8374   6635.6117           0.2324     71.8374   6648.2193
          (    7048.1016   1185.7449      0.7678 ) (    7059.1544   1182.5681      0.7684 )
   45     1    7789.5428     20.9381     -5.1471        7798.7155     20.9381     -5.1471
          2      53.7693   6720.3322     16.7092          53.7693   6731.7104     16.7092
          3      -0.0703     30.1976   6629.0603          -0.0703     30.1976   6641.6678
          (    7046.3118   1167.5737      0.8261 ) (    7057.3646   1164.2125      0.8274 )
   46     1    7791.4312    -15.3613     -6.4339        7800.6039    -15.3613     -6.4339
          2     -35.4058   6717.2555    -32.9960         -35.4058   6728.6338    -32.9960
          3       0.0737    -59.1232   6632.8151           0.0737    -59.1232   6645.4227
          (    7047.1673   1179.6281      0.7887 ) (    7058.2201   1176.3976      0.7895 )
   47     1    7791.4312    -15.3613      6.4339        7800.6039    -15.3613      6.4339
          2     -35.4058   6717.2555     32.9960         -35.4058   6728.6338     32.9960
          3      -0.0737     59.1232   6632.8151          -0.0737     59.1232   6645.4227
          (    7047.1673   1179.6281      0.7887 ) (    7058.2201   1176.3976      0.7895 )
   48     1    7791.4312     15.3613      6.4339        7800.6039     15.3613      6.4339
          2      35.4058   6717.2555    -32.9960          35.4058   6728.6338    -32.9960
          3      -0.0737    -59.1232   6632.8151          -0.0737    -59.1232   6645.4227
          (    7047.1673   1179.6281      0.7887 ) (    7058.2201   1176.3976      0.7895 )
   49     1    7793.3037      0.0000     -0.0000        7802.4764     -0.0000     -0.0000
          2      -0.0000   6715.1489     46.7958          -0.0000   6726.5272     46.7958
          3      -0.0000     83.8019   6638.6165          -0.0000     83.8019   6651.2240
          (    7049.0230   1192.1062      0.7460 ) (    7060.0759   1188.9771      0.7464 )
   50     1    7791.4312    -15.3613     -6.4339        7800.6039    -15.3613     -6.4339
          2     -35.4058   6717.2555    -32.9960         -35.4058   6728.6338    -32.9960
          3       0.0737    -59.1232   6632.8151           0.0737    -59.1232   6645.4227
          (    7047.1673   1179.6281      0.7887 ) (    7058.2201   1176.3976      0.7895 )
   51     1    7793.3037      0.0000      0.0000        7802.4764      0.0000      0.0000
          2      -0.0000   6715.1489    -46.7958          -0.0000   6726.5272    -46.7958
          3      -0.0000    -83.8019   6638.6165          -0.0000    -83.8019   6651.2240
          (    7049.0230   1192.1062      0.7460 ) (    7060.0759   1188.9771      0.7464 )
   52     1    7793.3037      0.0000     -0.0000        7802.4764     -0.0000     -0.0000
          2      -0.0000   6715.1489     46.7958          -0.0000   6726.5272     46.7958
          3      -0.0000     83.8019   6638.6165          -0.0000     83.8019   6651.2240
          (    7049.0230   1192.1062      0.7460 ) (    7060.0759   1188.9771      0.7464 )
   53     1    7792.5201      7.8510      4.9204        7801.6928      7.8510      4.9204
          2      20.0336   6716.1730    -39.8876          20.0336   6727.5512    -39.8876
          3       0.2324    -71.8374   6635.6117           0.2324    -71.8374   6648.2193
          (    7048.1016   1185.7449      0.7678 ) (    7059.1544   1182.5681      0.7684 )
   54     1    7793.3037      0.0000      0.0000        7802.4764      0.0000      0.0000
          2       0.0000   6715.1489    -46.7958           0.0000   6726.5272    -46.7958
          3      -0.0000    -83.8019   6638.6165          -0.0000    -83.8019   6651.2240
          (    7049.0230   1192.1062      0.7460 ) (    7060.0759   1188.9771      0.7464 )
   55     1    7789.5428     20.9381      5.1471        7798.7155     20.9381      5.1471
          2      53.7693   6720.3322    -16.7092          53.7693   6731.7104    -16.7092
          3       0.0703    -30.1976   6629.0603           0.0703    -30.1976   6641.6678
          (    7046.3118   1167.5737      0.8261 ) (    7057.3646   1164.2125      0.8274 )
   56     1    7789.5428    -20.9381      5.1471        7798.7155    -20.9381      5.1471
          2     -53.7693   6720.3322     16.7092         -53.7693   6731.7104     16.7092
          3       0.0703     30.1976   6629.0603           0.0703     30.1976   6641.6678
          (    7046.3118   1167.5737      0.8261 ) (    7057.3646   1164.2125      0.8274 )
   57     1    7792.5201      7.8510      4.9204        7801.6928      7.8510      4.9204
          2      20.0336   6716.1730    -39.8876          20.0336   6727.5512    -39.8876
          3       0.2324    -71.8374   6635.6117           0.2324    -71.8374   6648.2193
          (    7048.1016   1185.7449      0.7678 ) (    7059.1544   1182.5681      0.7684 )
   58     1    7791.4312     15.3613      6.4339        7800.6039     15.3613      6.4339
          2      35.4058   6717.2555    -32.9960          35.4058   6728.6338    -32.9960
          3      -0.0737    -59.1232   6632.8151          -0.0737    -59.1232   6645.4227
          (    7047.1673   1179.6281      0.7887 ) (    7058.2201   1176.3976      0.7895 )
   59     1    7791.4312    -15.3613      6.4339        7800.6039    -15.3613      6.4339
          2     -35.4058   6717.2555     32.9960         -35.4058   6728.6338     32.9960
          3      -0.0737     59.1232   6632.8151          -0.0737     59.1232   6645.4227
          (    7047.1673   1179.6281      0.7887 ) (    7058.2201   1176.3976      0.7895 )
   60     1    7789.5428    -20.9381      5.1471        7798.7155    -20.9381      5.1471
          2     -53.7693   6720.3322     16.7092         -53.7693   6731.7104     16.7092
          3       0.0703     30.1976   6629.0603           0.0703     30.1976   6641.6678
          (    7046.3118   1167.5737      0.8261 ) (    7057.3646   1164.2125      0.8274 )
   61     1    7792.5201     -7.8510      4.9204        7801.6928     -7.8510      4.9204
          2     -20.0336   6716.1730     39.8876         -20.0336   6727.5512     39.8876
          3       0.2324     71.8374   6635.6117           0.2324     71.8374   6648.2193
          (    7048.1016   1185.7449      0.7678 ) (    7059.1544   1182.5681      0.7684 )
   62     1    7789.5428     20.9381      5.1471        7798.7155     20.9381      5.1471
          2      53.7693   6720.3322    -16.7092          53.7693   6731.7104    -16.7092
          3       0.0703    -30.1976   6629.0603           0.0703    -30.1976   6641.6678
          (    7046.3118   1167.5737      0.8261 ) (    7057.3646   1164.2125      0.8274 )
   63     1    7792.5201     -7.8510     -4.9204        7801.6928     -7.8510     -4.9204
          2     -20.0336   6716.1730    -39.8876         -20.0336   6727.5512    -39.8876
          3      -0.2324    -71.8374   6635.6117          -0.2324    -71.8374   6648.2193
          (    7048.1016   1185.7449      0.7678 ) (    7059.1544   1182.5681      0.7684 )
   64     1    7792.5201     -7.8510     -4.9204        7801.6928     -7.8510     -4.9204
          2     -20.0336   6716.1730    -39.8876         -20.0336   6727.5512    -39.8876
          3      -0.2324    -71.8374   6635.6117          -0.2324    -71.8374   6648.2193
          (    7048.1016   1185.7449      0.7678 ) (    7059.1544   1182.5681      0.7684 )
```

The susceptibility's mean is -542.6. For a cell of 1276.2 Å³ that is -0.706×10⁻⁶ by volume, so the sample's own field adds −(8π/3) × (-0.706) = 5.91 ppm. Atom 1's tensor without that term has the diagonal -128.84, -148.97, 31.10, whose mean is -82.24. With the term, and averaged over like atoms, O1 has -76.32 ppm. Like atoms differ by at most 0.00 ppm before they are averaged.

| Site | σ₁₁ | σ₂₂ | σ₃₃ | Isotropic |
| --- | --- | --- | --- | --- |
| O1 | -142.6 | -125.2 | 38.9 | -76.3 |
| O2 | -143.2 | -125.6 | 39.2 | -76.5 |
| O3 | -143.9 | -126.1 | 39.7 | -76.7 |
| O4 | -143.2 | -125.5 | 39.5 | -76.4 |
| Pb1 | 6619.9 | 6743.6 | 7795.7 | 7053.1 |
| Pb2 | 6630.9 | 6731.2 | 7794.5 | 7052.2 |
| Pb3 | 6614.4 | 6751.3 | 7796.4 | 7054.0 |
| Pb4 | 6634.7 | 6725.5 | 7794.7 | 7051.6 |
| Pb5 | 6608.6 | 6759.3 | 7797.0 | 7054.9 |

| Site | Atoms | Isotropic shielding (ppm) | Span (ppm) | Skew |
| --- | --- | --- | --- | --- |
| O1 | 8 | -75.5 ± 0.9 | 43.8 ± 137.8 | +0.61 |
| O2 | 8 | -75.2 ± 1.3 | 43.7 ± 138.7 | +0.65 |
| O3 | 8 | -74.6 ± 2.1 | 43.1 ± 140.5 | +0.76 |
| O4 | 8 | -74.7 ± 1.7 | 43.2 ± 139.5 | +0.71 |
| Pb1 | 8 | 7072.8 ± 19.8 | 995.4 ± 180.4 | +0.84 |
| Pb2 | 8 | 7072.9 ± 20.7 | 976.5 ± 187.1 | +0.91 |
| Pb3 | 8 | 7073.0 ± 18.9 | 1004.2 ± 177.8 | +0.81 |
| Pb4 | 4 | 7072.9 ± 21.3 | 964.0 ± 196.0 | +0.96 |
| Pb5 | 4 | 7073.0 ± 18.1 | 1012.5 ± 175.9 | +0.78 |

### Shifts

O's mean shielding in K2Pb3O7 is -151.6 ppm, so O1 has a shift of -151.6 − (-30.7) = -120.9 ppm. The others follow in the same way.

| Element | Reference | Its mean shielding (ppm) |
| --- | --- | --- |
| O | K2Pb3O7 | -151.6 |
| K | K2Pb3O7 | 1176.3 |
| Pb | K2Pb3O7 | 7258.2 |

| Phase | Site | Reference | Shift (ppm) |
| --- | --- | --- | --- |
| F3-20 | O1 | K2Pb3O7 | -120.9 ± 32.4 |
| F3-20 | O2 | K2Pb3O7 | -122.1 ± 31.9 |
| F3-20 | O3 | K2Pb3O7 | -87.5 ± 25.5 |
| F3-20 | O4 | K2Pb3O7 | -88.8 ± 26.2 |
| F3-20 | O5 | K2Pb3O7 | +2.7 ± 15.6 |
| F3-20 | O6 | K2Pb3O7 | +0.4 ± 17.8 |
| F3-20 | O7 | K2Pb3O7 | -123.3 ± 31.9 |
| F3-20 | O8 | K2Pb3O7 | -128.7 ± 33.5 |
| F3-20 | O9 | K2Pb3O7 | -91.3 ± 25.3 |
| F3-20 | O10 | K2Pb3O7 | -124.2 ± 31.8 |
| F3-20 | O11 | K2Pb3O7 | +0.4 ± 19.6 |
| F3-20 | O12 | K2Pb3O7 | +0.3 ± 17.0 |
| F3-20 | O13 | K2Pb3O7 | -88.2 ± 33.4 |
| F3-20 | O14 | K2Pb3O7 | -90.0 ± 33.5 |
| F3-20 | O15 | K2Pb3O7 | -129.0 ± 28.5 |
| F3-20 | O16 | K2Pb3O7 | -124.4 ± 31.0 |
| F3-20 | O17 | K2Pb3O7 | -3.7 ± 22.6 |
| F3-20 | O18 | K2Pb3O7 | -1.7 ± 20.7 |
| F3-20 | O19 | K2Pb3O7 | -91.8 ± 33.1 |
| F3-20 | O20 | K2Pb3O7 | -87.4 ± 30.1 |
| F3-20 | O21 | K2Pb3O7 | -124.8 ± 31.9 |
| F3-20 | O22 | K2Pb3O7 | -92.2 ± 24.0 |
| F3-20 | O23 | K2Pb3O7 | -1.6 ± 18.9 |
| F3-20 | O24 | K2Pb3O7 | +0.0 ± 22.7 |
| F3-1 | O1 | K2Pb3O7 | -90.5 ± 32.6 |
| F3-1 | O2 | K2Pb3O7 | -123.0 ± 31.7 |
| F3-1 | O3 | K2Pb3O7 | -1.7 ± 19.6 |
| K2Pb3O7 | O1 | K2Pb3O7 | -41.3 ± 15.3 |
| K2Pb3O7 | O2 | K2Pb3O7 | +81.1 ± 6.7 |
| K2Pb3O7 | O3 | K2Pb3O7 | -24.0 ± 3.3 |
| K2Pb3O7 | O4 | K2Pb3O7 | +84.5 ± 6.2 |
| K2Pb3O7 | O5 | K2Pb3O7 | -75.1 ± 4.3 |
| K2Pb3O7 | O6 | K2Pb3O7 | -76.2 ± 4.6 |
| K2Pb3O7 | O7 | K2Pb3O7 | +51.1 ± 6.0 |
| KPbO2 | O1 | K2Pb3O7 | +50.3 ± 10.9 |
| KPbO2 | O2 | K2Pb3O7 | +21.9 ± 11.9 |
| KPbO2 | O3 | K2Pb3O7 | +172.0 ± 11.4 |
| KPbO2 | O4 | K2Pb3O7 | +44.5 ± 11.2 |
| PbO | O1 | K2Pb3O7 | -76.1 ± 11.2 |
| PbO | O2 | K2Pb3O7 | -76.3 ± 11.7 |
| PbO | O3 | K2Pb3O7 | -76.9 ± 12.5 |
| PbO | O4 | K2Pb3O7 | -76.8 ± 12.1 |
| F3-20 | K1 | K2Pb3O7 | +16.4 ± 5.4 |
| F3-20 | K2 | K2Pb3O7 | +58.6 ± 16.1 |
| F3-20 | K3 | K2Pb3O7 | +12.5 ± 3.8 |
| F3-20 | K4 | K2Pb3O7 | +55.8 ± 15.8 |
| F3-20 | K5 | K2Pb3O7 | +17.5 ± 3.9 |
| F3-20 | K6 | K2Pb3O7 | +59.0 ± 17.2 |
| F3-20 | K7 | K2Pb3O7 | +20.0 ± 5.5 |
| F3-20 | K8 | K2Pb3O7 | +60.0 ± 17.4 |
| F3-1 | K1 | K2Pb3O7 | +16.8 ± 4.5 |
| F3-1 | K2 | K2Pb3O7 | +58.0 ± 16.8 |
| K2Pb3O7 | K1 | K2Pb3O7 | -8.9 ± 1.6 |
| K2Pb3O7 | K2 | K2Pb3O7 | +8.9 ± 1.6 |
| KPbO2 | K1 | K2Pb3O7 | +50.2 ± 2.4 |
| KPbO2 | K2 | K2Pb3O7 | +50.1 ± 2.6 |
| F3-20 | Pb1 | K2Pb3O7 | +212.0 ± 8.0 |
| F3-20 | Pb2 | K2Pb3O7 | +229.2 ± 8.3 |
| F3-20 | Pb3 | K2Pb3O7 | -39.6 ± 8.1 |
| F3-20 | Pb4 | K2Pb3O7 | +106.2 ± 12.8 |
| F3-20 | Pb5 | K2Pb3O7 | +221.9 ± 6.5 |
| F3-20 | Pb6 | K2Pb3O7 | -78.4 ± 5.5 |
| F3-20 | Pb7 | K2Pb3O7 | +209.2 ± 0.7 |
| F3-20 | Pb8 | K2Pb3O7 | +188.1 ± 0.7 |
| F3-20 | Pb9 | K2Pb3O7 | -54.5 ± 5.6 |
| F3-20 | Pb10 | K2Pb3O7 | +298.4 ± 2.5 |
| F3-20 | Pb11 | K2Pb3O7 | +202.0 ± <0.1 |
| F3-20 | Pb12 | K2Pb3O7 | -19.3 ± 8.6 |
| F3-1 | Pb1 | K2Pb3O7 | +218.5 ± 0.2 |
| F3-1 | Pb2 | K2Pb3O7 | -51.7 ± 4.3 |
| K2Pb3O7 | Pb1 | K2Pb3O7 | -64.5 ± 3.2 |
| K2Pb3O7 | Pb2 | K2Pb3O7 | +65.7 ± 1.8 |
| K2Pb3O7 | Pb3 | K2Pb3O7 | -1.2 ± 1.4 |
| KPbO2 | Pb1 | K2Pb3O7 | +391.8 ± 5.0 |
| KPbO2 | Pb2 | K2Pb3O7 | +53.8 ± 4.7 |
| PbO | Pb1 | K2Pb3O7 | +185.4 ± 24.6 |
| PbO | Pb2 | K2Pb3O7 | +185.3 ± 25.5 |
| PbO | Pb3 | K2Pb3O7 | +185.3 ± 23.7 |
| PbO | Pb4 | K2Pb3O7 | +185.4 ± 26.1 |
| PbO | Pb5 | K2Pb3O7 | +185.2 ± 22.9 |

### Pictures

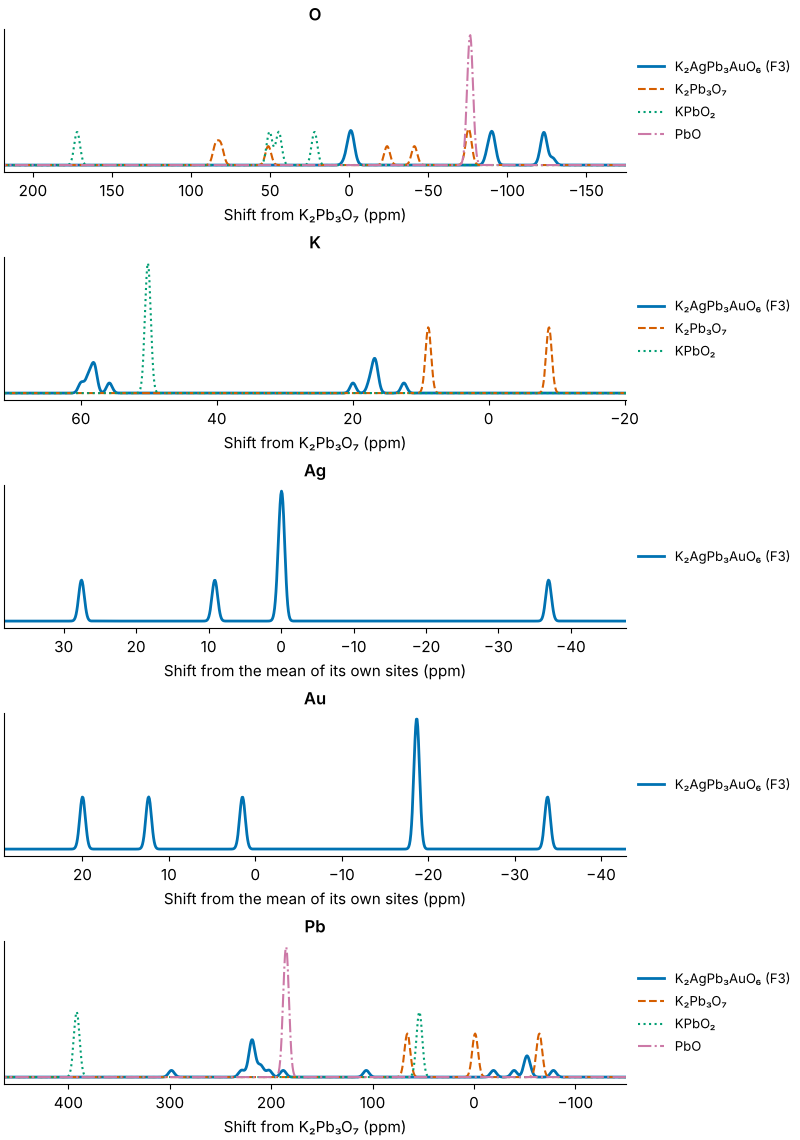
The isotropic NMR lines of K2AgPb3AuO6 (F3) and of its competing phases, as fast spinning would leave them, in r²SCAN-L. Areas follow the numbers of atoms. The widths are only for drawing, and quadrupolar shifts and broadening are left out.

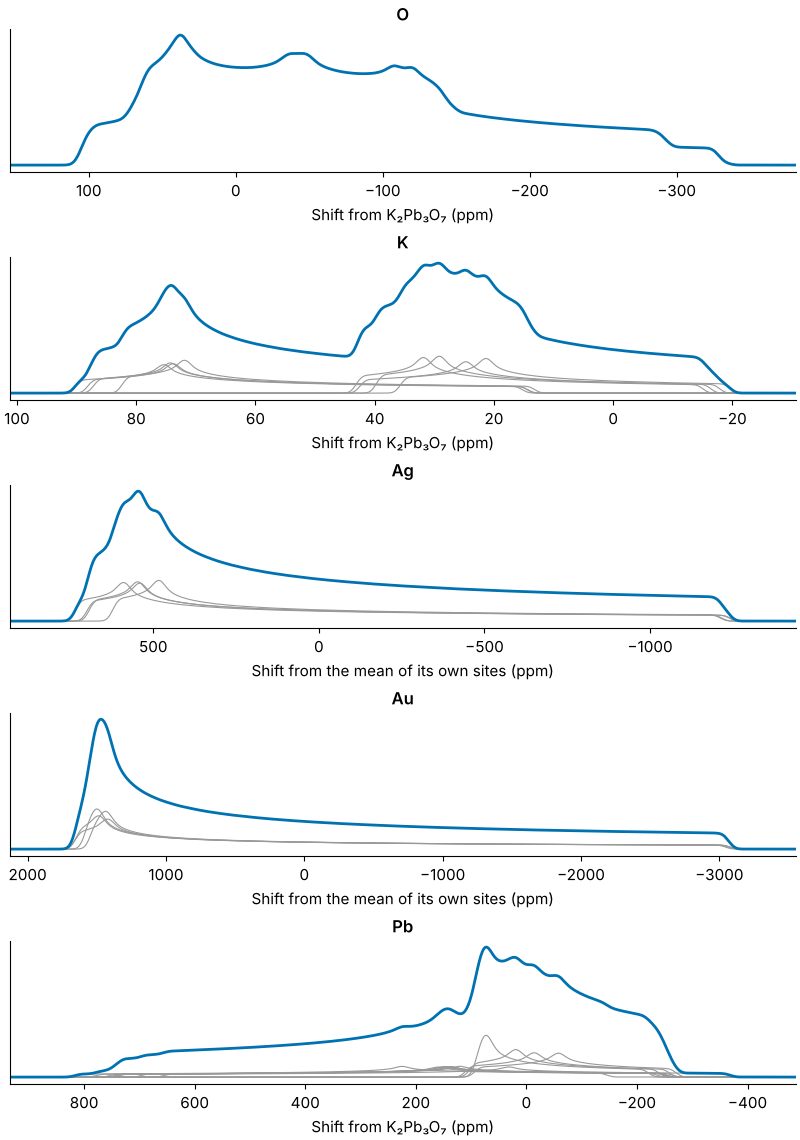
The lines of a powder of K2AgPb3AuO6 (F3-20) at rest, from the shieldings' anisotropy alone. Thick lines are the sums, and thin ones single sites. Quadrupolar and dipolar broadening are left out.

### Wall times

Each is the whole time from the start to the converged result. Like runs can differ several times over from one machine to another.

```
VASP, r²SCAN-L, NMR shieldings, K2AgPb3AuO6 (F3-20), 52 atoms, 600 eV, 6 k-points: 160.6 min on 16 virtual CPU cores (AMD EPYC)
VASP, r²SCAN-L, NMR shieldings, K2AgPb3AuO6 (F3-20), 52 atoms, 600 eV, 4 k-points: 201.1 min on 16 virtual CPU cores (AMD EPYC)
VASP, r²SCAN-L, NMR shieldings, K2AgPb3AuO6 (F3-1), 52 atoms, 600 eV, 6 k-points: 294.0 min on 16 virtual CPU cores (AMD EPYC)
VASP, r²SCAN-L, NMR shieldings, K2AgPb3AuO6 (F3-1), 52 atoms, 600 eV, 4 k-points: 276.2 min on 16 virtual CPU cores (AMD EPYC)
VASP, r²SCAN-L, NMR shieldings, K2Pb3O7, 48 atoms, 600 eV, 32 k-points: 232.1 min on 16 virtual CPU cores (AMD EPYC)
VASP, r²SCAN-L, NMR shieldings, K2Pb3O7, 48 atoms, 600 eV, 12 k-points: 150.9 min on 16 virtual CPU cores (AMD EPYC)
VASP, r²SCAN-L, NMR shieldings, KPbO2, 16 atoms, 600 eV, 80 k-points: 264.2 min on 16 virtual CPU cores (Intel(R) Xeon(R) Processor @ 2.80GHz)
VASP, r²SCAN-L, NMR shieldings, KPbO2, 16 atoms, 600 eV, 36 k-points: 55.3 min on 16 virtual CPU cores (AMD EPYC)
VASP, r²SCAN-L, NMR shieldings, PbO, 64 atoms, 600 eV, 9 k-points: 430.9 min on 60 virtual CPU cores (AMD EPYC)
VASP, r²SCAN-L, NMR shieldings, PbO, 64 atoms, 600 eV, 4 k-points: 269.4 min on 16 virtual CPU cores (AMD EPYC)
```

## Core-level photoemission of K2AgPb3AuO6, polymorph F3

A core electron's binding energy is the cost of taking it out, and has two parts. The first is the depth of its level in the ground state, which follows the electrostatic potential at the atom. The second is the energy that the other electrons gain as they screen the hole. The second's change between crystals can outweigh the first's, so both are calculated. What the hole adds to the depth is E(hole) − E(ground) + the level in that supercell + the images' correction, or in a metal less the Fermi level in place of that correction. Softer PAW files move the zero of all levels, so a supercell's level differs from that in the crystal's own cell.

The depths come from the crystal's own cell, in r²SCAN at a cutoff of 500 eV, on the structure that r²SCAN+rVV10 relaxed. They are repeated in LAK, a meta-GGA of another design, for an error bar. A level includes exchange and correlation, and feels the potential over its own shell, so its shifts differ from shell to shell, and from those of the electrostatic potential at the core. The holes are made one at a time in supercells, in the same functional at 450 eV with the atoms held, and with softer PAW files for the atoms that only screen. They are made on sites that are picked to differ in depth and in neighbours, and each other site takes the screening of the one that is most like it in both.

Every energy with a hole holds a constant of that atom's PAW file, so the sums below aren't binding energies, and only their differences between crystals or sites have meaning. Each crystal's energies are counted from its own valence top, or from its Fermi level if it has no gap. A spectrometer counts from the Fermi level, whose place in a gap depends on the sample, so a measurement would shift all of one insulator's lines together, and their spacings are the safer test. Spin–orbit partners, multiplets and satellites aren't calculated.

Orderings of polymorph F3: F3-20, P1, 52 atoms, standing for orderings with 52% of the polymorph's weight at 300 K; F3-1, P-1, 52 atoms, standing for orderings with 33% of the polymorph's weight at 300 K. Taken as metals: AgAu.

For reference, K2Pb3O7, KPbO2, AgAu and PbO are relaxed in the same way and put through the same calculation. They made up the lowest mixture of competing phases at 0 K in the learned potential of the structure search. DFT may favour another mixture, so a sample that split could hold other phases, with other spectra.

### K2AgPb3AuO6, polymorph F3, ordering F3-20

Within 0.02 Å its space group is P1, and its cell of 52 atoms has these vectors in Å, which fix x, y and z: a₁ = (5.9542, -0.0045, 0.0025); a₂ = (0.5590, 6.9271, 0.0008); a₃ = (2.5189, 1.7027, 22.9038). Each atom's number in VASP's tables for this cell (a supercell has its own), its site and its fractional coordinates are:

(This output is printed above, under “Field gradients at the nuclei of K2AgPb3AuO6, polymorph F3”.)

(This table is printed above, under “NMR shieldings of K2AgPb3AuO6, polymorph F3”.)

The ground state in r²SCAN, on a 4×4×1 mesh, where the highest filled level is at 3.0066 and the lowest empty one at 4.7851 eV. Its core levels, by atom, are:

```
       N       E                     dE             d eps       ncg     rms          rms(c)
DAV:  19    -0.121621203997E+04    0.35529E-06   -0.18186E-06  3928   0.877E-03
   1 F= -.12162120E+04 E0= -.12162120E+04  d E =-.297377E-40

the core state eigenenergies are
   1-  1s   -515.0961
   2-  1s   -515.1229
   3-  1s   -514.8858
   4-  1s   -514.9424
   5-  1s   -514.9267
   6-  1s   -514.9674
   7-  1s   -515.1392
   8-  1s   -515.2400
   9-  1s   -514.9425
  10-  1s   -515.1983
  11-  1s   -514.9481
  12-  1s   -515.0097
  13-  1s   -514.9821
  14-  1s   -514.9646
  15-  1s   -515.2201
  16-  1s   -515.1538
  17-  1s   -515.0105
  18-  1s   -514.9602
  19-  1s   -514.9777
  20-  1s   -514.8688
  21-  1s   -515.1610
  22-  1s   -514.9119
  23-  1s   -514.9876
  24-  1s   -514.9271
  25-  1s  -3551.1429  2s   -355.6631  2p   -282.6154
  26-  1s  -3550.9264  2s   -355.4586  2p   -282.4095
  27-  1s  -3551.2233  2s   -355.7435  2p   -282.6958
  28-  1s  -3550.9492  2s   -355.4820  2p   -282.4329
  29-  1s  -3551.1762  2s   -355.6976  2p   -282.6498
  30-  1s  -3550.9864  2s   -355.5196  2p   -282.4705
  31-  1s  -3551.1337  2s   -355.6542  2p   -282.6064
  32-  1s  -3550.9872  2s   -355.5182  2p   -282.4693
  33-  1s -25427.9194  2s  -3761.4062  2p  -3379.0737  3s   -694.1286  3p   -567.2971
       3d   -367.2399
  34-  1s -25427.8654  2s  -3761.3475  2p  -3379.0150  3s   -694.0724  3p   -567.2409
       3d   -367.1832
  35-  1s -25427.9240  2s  -3761.4096  2p  -3379.0769  3s   -694.1346  3p   -567.3031
       3d   -367.2456
  36-  1s -25427.9522  2s  -3761.4404  2p  -3379.1078  3s   -694.1626  3p   -567.3311
       3d   -367.2740
  37-  1s -80956.2304  2s -14322.2976  2p -12389.1141  3s  -3396.1887  3p  -2833.8906
       3d  -2235.1418  4s   -744.6289  4p   -559.1993  4d   -336.3087  4f    -88.5491
  38-  1s -80956.1982  2s -14322.2657  2p -12389.0819  3s  -3396.1613  3p  -2833.8633
       3d  -2235.1137  4s   -744.6083  4p   -559.1793  4d   -336.2893  4f    -88.5308
  39-  1s -80956.2237  2s -14322.2915  2p -12389.1077  3s  -3396.1869  3p  -2833.8889
       3d  -2235.1394  4s   -744.6339  4p   -559.2049  4d   -336.3149  4f    -88.5564
  40-  1s -80956.2583  2s -14322.3271  2p -12389.1434  3s  -3396.2211  3p  -2833.9230
       3d  -2235.1738  4s   -744.6657  4p   -559.2366  4d   -336.3464  4f    -88.5875
  41-  1s -88307.2243  2s -15832.4786  2p -13587.2524  3s  -3815.4236  3p  -3169.9838
       3d  -2513.8346  4s   -870.1497  4p   -657.5523  4d   -411.3251  4f   -139.4550
       5p    -84.0469  5p    -84.0469
  42-  1s -88307.2234  2s -15832.4781  2p -13587.2519  3s  -3815.4238  3p  -3169.9841
       3d  -2513.8348  4s   -870.1511  4p   -657.5538  4d   -411.3267  4f   -139.4568
       5p    -84.0510  5p    -84.0510
  43-  1s -88306.8772  2s -15832.0904  2p -13586.8616  3s  -3815.0803  3p  -3169.6413
       3d  -2513.4838  4s   -869.8676  4p   -657.2741  4d   -411.0489  4f   -139.1858
       5p    -83.9197  5p    -83.9197
  44-  1s -88307.2548  2s -15832.5097  2p -13587.2834  3s  -3815.4570  3p  -3170.0173
       3d  -2513.8678  4s   -870.1871  4p   -657.5902  4d   -411.3633  4f   -139.4936
       5p    -84.0946  5p    -84.0946
  45-  1s -88307.2069  2s -15832.4618  2p -13587.2355  3s  -3815.4087  3p  -3169.9690
       3d  -2513.8196  4s   -870.1378  4p   -657.5407  4d   -411.3137  4f   -139.4439
       5p    -84.0417  5p    -84.0417
  46-  1s -88306.9484  2s -15832.1617  2p -13586.9329  3s  -3815.1518  3p  -3169.7129
       3d  -2513.5552  4s   -869.9395  4p   -657.3461  4d   -411.1209  4f   -139.2578
       5p    -83.9927  5p    -83.9927
  47-  1s -88307.2416  2s -15832.4965  2p -13587.2702  3s  -3815.4429  3p  -3170.0032
       3d  -2513.8538  4s   -870.1713  4p   -657.5741  4d   -411.3471  4f   -139.4773
       5p    -84.0737  5p    -84.0737
  48-  1s -88307.2436  2s -15832.4983  2p -13587.2720  3s  -3815.4441  3p  -3170.0044
       3d  -2513.8551  4s   -870.1715  4p   -657.5743  4d   -411.3471  4f   -139.4772
       5p    -84.0719  5p    -84.0719
  49-  1s -88306.9196  2s -15832.1331  2p -13586.9043  3s  -3815.1227  3p  -3169.6837
       3d  -2513.5262  4s   -869.9096  4p   -657.3160  4d   -411.0908  4f   -139.2276
       5p    -83.9609  5p    -83.9609
  50-  1s -88307.2081  2s -15832.4628  2p -13587.2365  3s  -3815.4086  3p  -3169.9689
       3d  -2513.8196  4s   -870.1358  4p   -657.5385  4d   -411.3113  4f   -139.4414
       5p    -84.0348  5p    -84.0348
  51-  1s -88307.2672  2s -15832.5214  2p -13587.2953  3s  -3815.4648  3p  -3170.0250
       3d  -2513.8761  4s   -870.1886  4p   -657.5910  4d   -411.3636  4f   -139.4933
       5p    -84.0805  5p    -84.0805
  52-  1s -88306.8424  2s -15832.0560  2p -13586.8272  3s  -3815.0461  3p  -3169.6072
       3d  -2513.4496  4s   -869.8337  4p   -657.2402  4d   -411.0150  4f   -139.1519
       5p    -83.8863  5p    -83.8863
```

The ground state in LAK, on a 4×4×1 mesh, where the highest filled level is at 3.2171 and the lowest empty one at 5.0828 eV. Its core levels, by atom, are:

```
       N       E                     dE             d eps       ncg     rms          rms(c)
DAV:  11     0.820467805627E+03    0.90713E-05   -0.10111E-05  4560   0.231E-02
   1 F= 0.82046781E+03 E0= 0.82046781E+03  d E =-.185222E-70

the core state eigenenergies are
   1-  1s   -515.4696
   2-  1s   -515.4787
   3-  1s   -515.2245
   4-  1s   -515.2618
   5-  1s   -515.3313
   6-  1s   -515.3335
   7-  1s   -515.4845
   8-  1s   -515.6008
   9-  1s   -515.2745
  10-  1s   -515.5479
  11-  1s   -515.3423
  12-  1s   -515.3943
  13-  1s   -515.3021
  14-  1s   -515.2962
  15-  1s   -515.5759
  16-  1s   -515.5161
  17-  1s   -515.3896
  18-  1s   -515.3678
  19-  1s   -515.3122
  20-  1s   -515.1965
  21-  1s   -515.5140
  22-  1s   -515.2444
  23-  1s   -515.3682
  24-  1s   -515.3285
  25-  1s  -3557.0650  2s   -358.5405  2p   -285.5352
  26-  1s  -3556.8796  2s   -358.3692  2p   -285.3624
  27-  1s  -3557.1601  2s   -358.6340  2p   -285.6288
  28-  1s  -3556.9139  2s   -358.4025  2p   -285.3959
  29-  1s  -3557.1071  2s   -358.5831  2p   -285.5778
  30-  1s  -3556.9507  2s   -358.4400  2p   -285.4333
  31-  1s  -3557.0536  2s   -358.5302  2p   -285.5248
  32-  1s  -3556.9387  2s   -358.4282  2p   -285.4214
  33-  1s -25449.0456  2s  -3772.9039  2p  -3391.6273  3s   -698.6308  3p   -571.8129
       3d   -372.0084
  34-  1s -25448.9772  2s  -3772.8289  2p  -3391.5525  3s   -698.5567  3p   -571.7388
       3d   -371.9340
  35-  1s -25449.0291  2s  -3772.8839  2p  -3391.6073  3s   -698.6128  3p   -571.7948
       3d   -371.9900
  36-  1s -25449.0809  2s  -3772.9405  2p  -3391.6639  3s   -698.6675  3p   -571.8496
       3d   -372.0451
  37-  1s -80990.1396  2s -14343.6721  2p -12412.5710  3s  -3405.6708  3p  -2843.9198
       3d  -2246.4944  4s   -749.0587  4p   -563.5712  4d   -340.7248  4f    -92.3235
  38-  1s -80990.1081  2s -14343.6389  2p -12412.5378  3s  -3405.6388  3p  -2843.8879
       3d  -2246.4622  4s   -749.0283  4p   -563.5409  4d   -340.6945  4f    -92.2935
  39-  1s -80990.1328  2s -14343.6641  2p -12412.5630  3s  -3405.6640  3p  -2843.9131
       3d  -2246.4875  4s   -749.0537  4p   -563.5664  4d   -340.7200  4f    -92.3191
  40-  1s -80990.1762  2s -14343.7096  2p -12412.6084  3s  -3405.7091  3p  -2843.9581
       3d  -2246.5326  4s   -749.0981  4p   -563.6109  4d   -340.7646  4f    -92.3635
  41-  1s -88341.7635  2s -15854.7775  2p -13611.7899  3s  -3825.5413  3p  -3180.6987
       3d  -2525.8852  4s   -874.9099  4p   -662.2467  4d   -416.1325  4f   -143.7839
       5p    -85.5405  5p    -85.5405
  42-  1s -88341.7682  2s -15854.7820  2p -13611.7945  3s  -3825.5457  3p  -3180.7031
       3d  -2525.8895  4s   -874.9139  4p   -662.2507  4d   -416.1365  4f   -143.7878
       5p    -85.5437  5p    -85.5437
  43-  1s -88341.3813  2s -15854.3486  2p -13611.3584  3s  -3825.1681  3p  -3180.3269
       3d  -2525.5035  4s   -874.6132  4p   -661.9531  4d   -415.8406  4f   -143.5041
       5p    -85.5004  5p    -85.5004
  44-  1s -88341.8332  2s -15854.8470  2p -13611.8596  3s  -3825.6098  3p  -3180.7672
       3d  -2525.9538  4s   -874.9770  4p   -662.3137  4d   -416.1994  4f   -143.8506
       5p    -85.6032  5p    -85.6032
  45-  1s -88341.7630  2s -15854.7771  2p -13611.7896  3s  -3825.5411  3p  -3180.6986
       3d  -2525.8850  4s   -874.9099  4p   -662.2468  4d   -416.1326  4f   -143.7840
       5p    -85.5413  5p    -85.5413
  46-  1s -88341.4672  2s -15854.4346  2p -13611.4444  3s  -3825.2538  3p  -3180.4126
       3d  -2525.5892  4s   -874.6987  4p   -662.0385  4d   -415.9260  4f   -143.5895
       5p    -85.5850  5p    -85.5850
  47-  1s -88341.7919  2s -15854.8061  2p -13611.8186  3s  -3825.5703  3p  -3180.7277
       3d  -2525.9141  4s   -874.9393  4p   -662.2762  4d   -416.1620  4f   -143.8135
       5p    -85.5714  5p    -85.5714
  48-  1s -88341.7939  2s -15854.8081  2p -13611.8205  3s  -3825.5724  3p  -3180.7298
       3d  -2525.9162  4s   -874.9415  4p   -662.2784  4d   -416.1642  4f   -143.8157
       5p    -85.5739  5p    -85.5739
  49-  1s -88341.4177  2s -15854.3851  2p -13611.3948  3s  -3825.2051  3p  -3180.3638
       3d  -2525.5404  4s   -874.6510  4p   -661.9908  4d   -415.8784  4f   -143.5421
       5p    -85.5402  5p    -85.5402
  50-  1s -88341.7474  2s -15854.7613  2p -13611.7737  3s  -3825.5261  3p  -3180.6835
       3d  -2525.8698  4s   -874.8957  4p   -662.2326  4d   -416.1184  4f   -143.7700
       5p    -85.5301  5p    -85.5301
  51-  1s -88341.7900  2s -15854.8041  2p -13611.8165  3s  -3825.5682  3p  -3180.7257
       3d  -2525.9120  4s   -874.9372  4p   -662.2741  4d   -416.1599  4f   -143.8114
       5p    -85.5690  5p    -85.5690
  52-  1s -88341.3397  2s -15854.3068  2p -13611.3166  3s  -3825.1267  3p  -3180.2855
       3d  -2525.4620  4s   -874.5723  4p   -661.9122  4d   -415.7998  4f   -143.4633
       5p    -85.4609  5p    -85.4609
```

A level's depth is the highest filled level less its own energy:

| Site | Shell | Depth in r²SCAN (eV) | Depth in LAK (eV) |
| --- | --- | --- | --- |
| O1 | 1s | 518.103 | 518.687 |
| O2 | 1s | 518.130 | 518.696 |
| O3 | 1s | 517.892 | 518.442 |
| O4 | 1s | 517.949 | 518.479 |
| O5 | 1s | 517.933 | 518.548 |
| O6 | 1s | 517.974 | 518.551 |
| O7 | 1s | 518.146 | 518.702 |
| O8 | 1s | 518.247 | 518.818 |
| O9 | 1s | 517.949 | 518.492 |
| O10 | 1s | 518.205 | 518.765 |
| O11 | 1s | 517.955 | 518.559 |
| O12 | 1s | 518.016 | 518.611 |
| O13 | 1s | 517.989 | 518.519 |
| O14 | 1s | 517.971 | 518.513 |
| O15 | 1s | 518.227 | 518.793 |
| O16 | 1s | 518.160 | 518.733 |
| O17 | 1s | 518.017 | 518.607 |
| O18 | 1s | 517.967 | 518.585 |
| O19 | 1s | 517.984 | 518.529 |
| O20 | 1s | 517.875 | 518.414 |
| O21 | 1s | 518.168 | 518.731 |
| O22 | 1s | 517.918 | 518.462 |
| O23 | 1s | 517.994 | 518.585 |
| O24 | 1s | 517.934 | 518.546 |
| K1 | 2p | 285.622 | 288.752 |
| K2 | 2p | 285.416 | 288.579 |
| K3 | 2p | 285.702 | 288.846 |
| K4 | 2p | 285.440 | 288.613 |
| K5 | 2p | 285.656 | 288.795 |
| K6 | 2p | 285.477 | 288.650 |
| K7 | 2p | 285.613 | 288.742 |
| K8 | 2p | 285.476 | 288.639 |
| Ag1 | 3d | 370.246 | 375.226 |
| Ag2 | 3d | 370.190 | 375.151 |
| Ag3 | 3d | 370.252 | 375.207 |
| Ag4 | 3d | 370.281 | 375.262 |
| Au1 | 4f | 91.556 | 95.541 |
| Au2 | 4f | 91.537 | 95.511 |
| Au3 | 4f | 91.563 | 95.536 |
| Au4 | 4f | 91.594 | 95.581 |
| Pb1 | 4f | 142.462 | 147.001 |
| Pb2 | 4f | 142.463 | 147.005 |
| Pb3 | 4f | 142.192 | 146.721 |
| Pb4 | 4f | 142.500 | 147.068 |
| Pb5 | 4f | 142.451 | 147.001 |
| Pb6 | 4f | 142.264 | 146.807 |
| Pb7 | 4f | 142.484 | 147.031 |
| Pb8 | 4f | 142.484 | 147.033 |
| Pb9 | 4f | 142.234 | 146.759 |
| Pb10 | 4f | 142.448 | 146.987 |
| Pb11 | 4f | 142.500 | 147.028 |
| Pb12 | 4f | 142.159 | 146.680 |

Its holes are made in a supercell of 104 atoms, in which a hole's images lie at least 8.8 Å away. The electron leaves the cell, whose charge a uniform background cancels.

The charge's images are screened by the electrons' permittivity, which r²SCAN gives, for independent particles and at zero frequency, as:

```
  frequency dependent      REAL DIELECTRIC FUNCTION (independent particle, no local field effects) density-density
     E(ev)        X           Y           Z
  ------------------------------------------------
    0.000000    5.701605    5.478753    5.307799
```

Only the diagonal is shown and used.

With it, Ewald's sum for a point charge in this supercell gives 0.173 eV, which the images have taken off the hole's energy and is added back.

A hole in O5's 1s shell, on a 3×3×1 mesh. The settings with the hole are below, and then the last cycles without it and with it.

```
ENCUT = 450
LREAL = Auto
NBANDS = 352
ISMEAR = 0
SIGMA = 0.03
METAGGA = R2SCAN
ICORELEVEL = 2
CLNT = 1
CLN = 1
CLL = 0
CLZ = 1
NELECT = 672.0

       N       E                     dE             d eps       ncg     rms          rms(c)
DAV:   7    -0.242275971586E+04   -0.17270E-03   -0.26776E-03  3840   0.106E-01    0.101E-01
DAV:   8    -0.242275971583E+04    0.33244E-07   -0.39062E-04  2712   0.515E-02
   1 F= -.24227597E+04 E0= -.24227597E+04  d E =-.113556E-11
the core state eigenenergies are
   1-  1s   -516.0776

       N       E                     dE             d eps       ncg     rms          rms(c)
DAV:  22    -0.255273530970E+04    0.61374E-03   -0.36631E-03  4944   0.255E-01    0.109E-01
DAV:  23    -0.255273534842E+04   -0.38718E-04   -0.92885E-04  3592   0.501E-02
   1 F= -.25527353E+04 E0= -.25527353E+04  d E =-.584464E-14
```

VASP's list of core levels for the supercell without the hole has it at -516.0776 eV. So the hole adds (-2552.735) − (-2422.760) + (-516.078) + 0.173 = -645.880 eV to the level's depth.

A hole in O8's 1s shell, on a 3×3×1 mesh. The settings with the hole are below, and then the last cycles without it and with it.

```
ENCUT = 450
LREAL = Auto
NBANDS = 352
ISMEAR = 0
SIGMA = 0.03
METAGGA = R2SCAN
ICORELEVEL = 2
CLNT = 1
CLN = 1
CLL = 0
CLZ = 1
NELECT = 672.0

       N       E                     dE             d eps       ncg     rms          rms(c)
DAV:   7    -0.242275971576E+04   -0.79106E-04   -0.52268E-03  3624   0.143E-01    0.152E-01
DAV:   8    -0.242275966654E+04    0.49217E-04   -0.71400E-04  3480   0.696E-02
   1 F= -.24227597E+04 E0= -.24227597E+04  d E =-.956163E-13
the core state eigenenergies are
   1-  1s   -516.3798

       N       E                     dE             d eps       ncg     rms          rms(c)
DAV:  22    -0.255251899286E+04    0.27145E-03   -0.52373E-04  3040   0.973E-02    0.830E-02
DAV:  23    -0.255251896871E+04    0.24144E-04   -0.71393E-04  3352   0.609E-02
   1 F= -.25525190E+04 E0= -.25525190E+04  d E =-.738872E-19
```

VASP's list of core levels for the supercell without the hole has it at -516.3798 eV. So the hole adds (-2552.519) − (-2422.760) + (-516.380) + 0.173 = -645.966 eV to the level's depth.

A hole in O13's 1s shell, on a 3×3×1 mesh. The settings with the hole are below, and then the last cycles without it and with it.

```
ENCUT = 450
LREAL = Auto
NBANDS = 352
ISMEAR = 0
SIGMA = 0.03
METAGGA = R2SCAN
ICORELEVEL = 2
CLNT = 1
CLN = 1
CLL = 0
CLZ = 1
NELECT = 672.0

       N       E                     dE             d eps       ncg     rms          rms(c)
DAV:   7    -0.242275990214E+04   -0.13316E-03   -0.50262E-03  3680   0.140E-01    0.148E-01
DAV:   8    -0.242275987509E+04    0.27055E-04   -0.59052E-04  3360   0.622E-02
   1 F= -.24227599E+04 E0= -.24227599E+04  d E =-.113171E-11
the core state eigenenergies are
   1-  1s   -516.0943

       N       E                     dE             d eps       ncg     rms          rms(c)
DAV:  21    -0.255282998160E+04    0.19148E-03   -0.18909E-03  4704   0.150E-01    0.205E-01
DAV:  22    -0.255282989824E+04    0.83359E-04   -0.81600E-04  3400   0.723E-02
   1 F= -.25528299E+04 E0= -.25528299E+04  d E =-.656183E-22
```

VASP's list of core levels for the supercell without the hole has it at -516.0943 eV. So the hole adds (-2552.830) − (-2422.760) + (-516.094) + 0.173 = -645.991 eV to the level's depth.

A hole in O20's 1s shell, on a 3×3×1 mesh. The settings with the hole are below, and then the last cycles without it and with it.

```
ENCUT = 450
LREAL = Auto
NBANDS = 352
ISMEAR = 0
SIGMA = 0.03
METAGGA = R2SCAN
ICORELEVEL = 2
CLNT = 1
CLN = 1
CLL = 0
CLZ = 1
NELECT = 672.0

       N       E                     dE             d eps       ncg     rms          rms(c)
DAV:   7    -0.242275906884E+04   -0.11593E-03   -0.24985E-03  3976   0.104E-01    0.107E-01
DAV:   8    -0.242275907811E+04   -0.92723E-05   -0.40094E-04  2760   0.501E-02
   1 F= -.24227591E+04 E0= -.24227591E+04  d E =-.147226E-11
the core state eigenenergies are
   1-  1s   -515.9974

       N       E                     dE             d eps       ncg     rms          rms(c)
DAV:  24    -0.255293147285E+04   -0.45999E-04   -0.20290E-03  3536   0.795E-02    0.287E-01
DAV:  25    -0.255293148254E+04   -0.96891E-05   -0.75686E-05  2000   0.218E-02
   1 F= -.25529315E+04 E0= -.25529315E+04  d E =-.261146E-18
```

VASP's list of core levels for the supercell without the hole has it at -515.9974 eV. So the hole adds (-2552.931) − (-2422.759) + (-515.997) + 0.173 = -645.996 eV to the level's depth.

A hole in K2's 2p shell, on a 3×3×1 mesh. The settings with the hole are below, and then the last cycles without it and with it.

```
ENCUT = 450
LREAL = Auto
NBANDS = 353
ISMEAR = 0
SIGMA = 0.03
NELECT = 674.0
METAGGA = R2SCAN
ICORELEVEL = 2
CLNT = 2
CLN = 2
CLL = 1
CLZ = 1

       N       E                     dE             d eps       ncg     rms          rms(c)
DAV:   7    -0.242536006496E+04   -0.13676E-03   -0.23257E-03  3740   0.101E-01    0.102E-01
DAV:   8    -0.242536008860E+04   -0.23647E-04   -0.32958E-04  2512   0.584E-02
   1 F= -.24253601E+04 E0= -.24253601E+04  d E =-.125564E-13
the core state eigenenergies are
  49-  1s  -3551.8652  2s   -356.4039  2p   -283.3542

       N       E                     dE             d eps       ncg     rms          rms(c)
DAV:  18    -0.256534480586E+04   -0.28333E-03   -0.33440E-03  4472   0.115E-01    0.328E-01
DAV:  19    -0.256534480556E+04    0.30346E-06   -0.13720E-04  2092   0.293E-02
   1 F= -.25653448E+04 E0= -.25653448E+04  d E =-.417155E-14
```

VASP's list of core levels for the supercell without the hole has it at -283.3542 eV. So the hole adds (-2565.345) − (-2425.360) + (-283.354) + 0.173 = -423.166 eV to the level's depth.

A hole in K3's 2p shell, on a 3×3×1 mesh. The settings with the hole are below, and then the last cycles without it and with it.

```
ENCUT = 450
LREAL = Auto
NBANDS = 353
ISMEAR = 0
SIGMA = 0.03
NELECT = 674.0
METAGGA = R2SCAN
ICORELEVEL = 2
CLNT = 2
CLN = 2
CLL = 1
CLZ = 1

       N       E                     dE             d eps       ncg     rms          rms(c)
DAV:   7    -0.242532601482E+04   -0.13310E-03   -0.36815E-03  3568   0.124E-01    0.119E-01
DAV:   8    -0.242532603165E+04   -0.16823E-04   -0.46504E-04  3000   0.644E-02
   1 F= -.24253260E+04 E0= -.24253260E+04  d E =-.660357E-28
the core state eigenenergies are
  49-  1s  -3552.1697  2s   -356.6945  2p   -283.6464

       N       E                     dE             d eps       ncg     rms          rms(c)
DAV:  19    -0.256485736759E+04   -0.53138E-05   -0.24459E-03  3896   0.910E-02    0.243E-01
DAV:  20    -0.256485728233E+04    0.85259E-04   -0.15323E-04  2100   0.768E-02
   1 F= -.25648573E+04 E0= -.25648573E+04  d E =-.690086E-30
```

VASP's list of core levels for the supercell without the hole has it at -283.6464 eV. So the hole adds (-2564.857) − (-2425.326) + (-283.646) + 0.173 = -423.004 eV to the level's depth.

A hole in Ag1's 3d shell, on a 3×3×1 mesh. The settings with the hole are below, and then the last cycles without it and with it.

```
ENCUT = 450
LREAL = Auto
NBANDS = 356
ISMEAR = 0
SIGMA = 0.03
NELECT = 680.0
METAGGA = R2SCAN
ICORELEVEL = 2
CLNT = 3
CLN = 3
CLL = 2
CLZ = 1

       N       E                     dE             d eps       ncg     rms          rms(c)
DAV:  18    -0.242065192580E+04    0.57615E-03   -0.40064E-03  4552   0.142E-01    0.635E-02
DAV:  19    -0.242065202361E+04   -0.97811E-04   -0.10123E-03  3888   0.720E-02
   1 F= -.24206520E+04 E0= -.24206520E+04  d E =-.924366E-55
the core state eigenenergies are
  65-  1s -25428.7848  2s  -3762.3043  2p  -3379.9668  3s   -695.0855  3p   -568.2539
       3d   -368.1921

       N       E                     dE             d eps       ncg     rms          rms(c)
DAV:  18    -0.284652617035E+04   -0.25892E-03   -0.62441E-03  3912   0.139E-01    0.173E-01
DAV:  19    -0.284652625152E+04   -0.81168E-04   -0.43385E-04  2944   0.499E-02
   1 F= -.28465263E+04 E0= -.28465263E+04  d E =-.847797E-12
```

VASP's list of core levels for the supercell without the hole has it at -368.1921 eV. So the hole adds (-2846.526) − (-2420.652) + (-368.192) + 0.173 = -793.893 eV to the level's depth.

A hole in Ag2's 3d shell, on a 3×3×1 mesh. The settings with the hole are below, and then the last cycles without it and with it.

```
ENCUT = 450
LREAL = Auto
NBANDS = 356
ISMEAR = 0
SIGMA = 0.03
NELECT = 680.0
METAGGA = R2SCAN
ICORELEVEL = 2
CLNT = 3
CLN = 3
CLL = 2
CLZ = 1

       N       E                     dE             d eps       ncg     rms          rms(c)
DAV:  20    -0.242065267169E+04   -0.19857E-04   -0.22181E-03  4368   0.941E-02    0.132E-01
DAV:  21    -0.242065261711E+04    0.54587E-04   -0.10072E-03  4112   0.143E-01
   1 F= -.24206526E+04 E0= -.24206526E+04  d E =-.460747E-51
the core state eigenenergies are
  65-  1s -25428.7331  2s  -3762.2460  2p  -3379.9089  3s   -695.0269  3p   -568.1952
       3d   -368.1332

       N       E                     dE             d eps       ncg     rms          rms(c)
DAV:  18    -0.284659278263E+04   -0.19566E-03   -0.39101E-03  4024   0.116E-01    0.199E-01
DAV:  19    -0.284659271089E+04    0.71745E-04   -0.26017E-04  2536   0.386E-02
   1 F= -.28465927E+04 E0= -.28465927E+04  d E =-.280192E-87
```

VASP's list of core levels for the supercell without the hole has it at -368.1332 eV. So the hole adds (-2846.593) − (-2420.653) + (-368.133) + 0.173 = -793.900 eV to the level's depth.

A hole in Au1's 4f shell, on a 3×3×1 mesh. The settings with the hole are below, and then the last cycles without it and with it.

```
ENCUT = 450
LREAL = Auto
NBANDS = 356
ISMEAR = 0
SIGMA = 0.03
NELECT = 680.0
METAGGA = R2SCAN
ICORELEVEL = 2
CLNT = 4
CLN = 4
CLL = 3
CLZ = 1

       N       E                     dE             d eps       ncg     rms          rms(c)
DAV:   9    -0.242205639386E+04   -0.62038E-04   -0.29424E-03  5336   0.159E-01    0.100E-01
DAV:  10    -0.242205632943E+04    0.64435E-04   -0.77573E-04  4120   0.942E-02
   1 F= -.24220563E+04 E0= -.24220563E+04  d E =-.142245E-53
the core state eigenenergies are
  73-  1s -80957.2673  2s -14323.3371  2p -12390.1534  3s  -3397.2298  3p  -2834.9318
       3d  -2236.1828  4s   -745.6720  4p   -560.2426  4d   -337.3522  4f    -89.5927

       N       E                     dE             d eps       ncg     rms          rms(c)
DAV:  18    -0.278949145034E+04   -0.19208E-03   -0.14045E-03  4504   0.829E-02    0.617E-01
DAV:  19    -0.278949148468E+04   -0.34333E-04   -0.62733E-05  2080   0.308E-02
   1 F= -.27894915E+04 E0= -.27894915E+04  d E =-.835528E-35
```

VASP's list of core levels for the supercell without the hole has it at -89.5927 eV. So the hole adds (-2789.491) − (-2422.056) + (-89.593) + 0.173 = -456.854 eV to the level's depth.

A hole in Au2's 4f shell, on a 3×3×1 mesh. The settings with the hole are below, and then the last cycles without it and with it.

```
ENCUT = 450
LREAL = Auto
NBANDS = 356
ISMEAR = 0
SIGMA = 0.03
NELECT = 680.0
METAGGA = R2SCAN
ICORELEVEL = 2
CLNT = 4
CLN = 4
CLL = 3
CLZ = 1

       N       E                     dE             d eps       ncg     rms          rms(c)
DAV:  11    -0.242205696955E+04   -0.50824E-04   -0.11013E-03  3984   0.797E-02    0.575E-02
DAV:  12    -0.242205695178E+04    0.17778E-04   -0.42851E-05  1952   0.691E-02
   1 F= -.24220570E+04 E0= -.24220570E+04  d E =-.124295E-54
the core state eigenenergies are
  73-  1s -80957.2649  2s -14323.3328  2p -12390.1492  3s  -3397.2250  3p  -2834.9269
       3d  -2236.1779  4s   -745.6663  4p   -560.2368  4d   -337.3462  4f    -89.5866

       N       E                     dE             d eps       ncg     rms          rms(c)
DAV:  20    -0.278951955792E+04   -0.70267E-03   -0.87225E-03  4288   0.153E-01    0.263E-01
DAV:  21    -0.278951965762E+04   -0.99701E-04   -0.91798E-04  3912   0.865E-02
   1 F= -.27895197E+04 E0= -.27895197E+04  d E =-.315832E-22
```

VASP's list of core levels for the supercell without the hole has it at -89.5866 eV. So the hole adds (-2789.520) − (-2422.057) + (-89.587) + 0.173 = -456.876 eV to the level's depth.

A hole in Pb4's 4f shell, on a 3×3×1 mesh. The settings with the hole are below, and then the last cycles without it and with it.

```
ENCUT = 450
LREAL = Auto
NBANDS = 358
ISMEAR = 0
SIGMA = 0.03
NELECT = 684.0
METAGGA = R2SCAN
ICORELEVEL = 2
CLNT = 5
CLN = 4
CLL = 3
CLZ = 1

       N       E                     dE             d eps       ncg     rms          rms(c)
DAV:   7    -0.242239949897E+04   -0.87848E-04   -0.23757E-03  3760   0.109E-01    0.836E-02
DAV:   8    -0.242239953759E+04   -0.38617E-04   -0.63154E-04  3664   0.711E-02
   1 F= -.24223995E+04 E0= -.24223995E+04  d E =-.285953E-24
the core state eigenenergies are
  81-  1s -88308.3169  2s -15833.5738  2p -13588.3474  3s  -3816.5227  3p  -3171.0830
       3d  -2514.9333  4s   -871.2551  4p   -658.6584  4d   -412.4317  4f   -140.5621
       5p    -85.1638  5p    -85.1638

       N       E                     dE             d eps       ncg     rms          rms(c)
DAV:  19    -0.269342498165E+04   -0.28967E-03   -0.39736E-03  3728   0.108E-01    0.156E-01
DAV:  20    -0.269342499820E+04   -0.16550E-04   -0.21353E-04  2112   0.448E-02
   1 F= -.26934250E+04 E0= -.26934250E+04  d E =-.181948E-34
```

VASP's list of core levels for the supercell without the hole has it at -140.5621 eV. So the hole adds (-2693.425) − (-2422.400) + (-140.562) + 0.173 = -411.414 eV to the level's depth.

A hole in Pb8's 4f shell, on a 3×3×1 mesh. The settings with the hole are below, and then the last cycles without it and with it.

```
ENCUT = 450
LREAL = Auto
NBANDS = 358
ISMEAR = 0
SIGMA = 0.03
NELECT = 684.0
METAGGA = R2SCAN
ICORELEVEL = 2
CLNT = 5
CLN = 4
CLL = 3
CLZ = 1

       N       E                     dE             d eps       ncg     rms          rms(c)
DAV:   7    -0.242239955685E+04   -0.54536E-04   -0.24073E-03  3800   0.111E-01    0.836E-02
DAV:   8    -0.242239960014E+04   -0.43283E-04   -0.66405E-04  3896   0.710E-02
   1 F= -.24223996E+04 E0= -.24223996E+04  d E =-.100412E-23
the core state eigenenergies are
  81-  1s -88308.2785  2s -15833.5359  2p -13588.3095  3s  -3816.4861  3p  -3171.0465
       3d  -2514.8966  4s   -871.2201  4p   -658.6236  4d   -412.3970  4f   -140.5276
       5p    -85.1317  5p    -85.1317

       N       E                     dE             d eps       ncg     rms          rms(c)
DAV:  19    -0.269347442026E+04   -0.11032E-03   -0.17324E-03  4880   0.977E-02    0.237E-01
DAV:  20    -0.269347436427E+04    0.55989E-04   -0.96284E-05  2032   0.242E-02
   1 F= -.26934744E+04 E0= -.26934744E+04  d E =-.659999E-31
```

VASP's list of core levels for the supercell without the hole has it at -140.5276 eV. So the hole adds (-2693.474) − (-2422.400) + (-140.528) + 0.173 = -411.429 eV to the level's depth.

A hole in Pb10's 4f shell, on a 3×3×1 mesh. The settings with the hole are below, and then the last cycles without it and with it.

```
ENCUT = 450
LREAL = Auto
NBANDS = 358
ISMEAR = 0
SIGMA = 0.03
NELECT = 684.0
METAGGA = R2SCAN
ICORELEVEL = 2
CLNT = 5
CLN = 4
CLL = 3
CLZ = 1

       N       E                     dE             d eps       ncg     rms          rms(c)
DAV:   8    -0.242240123510E+04   -0.84258E-04   -0.11745E-03  4536   0.795E-02    0.632E-02
DAV:   9    -0.242240122557E+04    0.95327E-05   -0.99854E-05  2008   0.341E-02
   1 F= -.24224012E+04 E0= -.24224012E+04  d E =-.416388E-19
the core state eigenenergies are
  81-  1s -88308.2338  2s -15833.4910  2p -13588.2644  3s  -3816.4415  3p  -3171.0018
       3d  -2514.8519  4s   -871.1757  4p   -658.5791  4d   -412.3526  4f   -140.4832
       5p    -85.0872  5p    -85.0872

       N       E                     dE             d eps       ncg     rms          rms(c)
DAV:  20    -0.269353096951E+04   -0.57982E-04   -0.19270E-03  4432   0.894E-02    0.142E-01
DAV:  21    -0.269353092753E+04    0.41982E-04   -0.90313E-05  2032   0.283E-02
   1 F= -.26935309E+04 E0= -.26935309E+04  d E =-.465935E-33
```

VASP's list of core levels for the supercell without the hole has it at -140.4832 eV. So the hole adds (-2693.531) − (-2422.401) + (-140.483) + 0.173 = -411.440 eV to the level's depth.

A hole in Pb12's 4f shell, on a 3×3×1 mesh. The settings with the hole are below, and then the last cycles without it and with it.

```
ENCUT = 450
LREAL = Auto
NBANDS = 358
ISMEAR = 0
SIGMA = 0.03
NELECT = 684.0
METAGGA = R2SCAN
ICORELEVEL = 2
CLNT = 5
CLN = 4
CLL = 3
CLZ = 1

       N       E                     dE             d eps       ncg     rms          rms(c)
DAV:   8    -0.242232689855E+04   -0.98720E-04   -0.11172E-03  4464   0.719E-02    0.658E-02
DAV:   9    -0.242232688878E+04    0.97701E-05   -0.95983E-05  1992   0.366E-02
   1 F= -.24223269E+04 E0= -.24223269E+04  d E =-.171876E-19
the core state eigenenergies are
  81-  1s -88307.8675  2s -15833.0840  2p -13587.8550  3s  -3816.0794  3p  -3170.6405
       3d  -2514.4823  4s   -870.8750  4p   -658.2823  4d   -412.0579  4f   -140.1954
       5p    -84.9418  5p    -84.9418

       N       E                     dE             d eps       ncg     rms          rms(c)
DAV:  22    -0.269395725906E+04   -0.17143E-03   -0.81682E-04  3560   0.538E-02    0.152E-01
DAV:  23    -0.269395721800E+04    0.41060E-04   -0.24792E-05  1968   0.207E-02
   1 F= -.26939572E+04 E0= -.26939572E+04  d E =-.566972E-09
```

VASP's list of core levels for the supercell without the hole has it at -140.1954 eV. So the hole adds (-2693.957) − (-2422.327) + (-140.195) + 0.173 = -411.652 eV to the level's depth.

| Site | Depth (eV) | Hole taken from | What it adds (eV) | Sum (eV) |
| --- | --- | --- | --- | --- |
| O1 | 518.103 | O8 | -645.966 | -127.863 |
| O2 | 518.130 | O8 | -645.966 | -127.836 |
| O3 | 517.892 | O20 | -645.996 | -128.104 |
| O4 | 517.949 | O13 | -645.991 | -128.042 |
| O5 | 517.933 | O5 | -645.880 | -127.947 |
| O6 | 517.974 | O5 | -645.880 | -127.906 |
| O7 | 518.146 | O8 | -645.966 | -127.820 |
| O8 | 518.247 | O8 | -645.966 | -127.719 |
| O9 | 517.949 | O13 | -645.991 | -128.042 |
| O10 | 518.205 | O8 | -645.966 | -127.761 |
| O11 | 517.955 | O5 | -645.880 | -127.925 |
| O12 | 518.016 | O5 | -645.880 | -127.864 |
| O13 | 517.989 | O13 | -645.991 | -128.002 |
| O14 | 517.971 | O13 | -645.991 | -128.020 |
| O15 | 518.227 | O8 | -645.966 | -127.739 |
| O16 | 518.160 | O8 | -645.966 | -127.805 |
| O17 | 518.017 | O5 | -645.880 | -127.863 |
| O18 | 517.967 | O5 | -645.880 | -127.913 |
| O19 | 517.984 | O13 | -645.991 | -128.007 |
| O20 | 517.875 | O20 | -645.996 | -128.121 |
| O21 | 518.168 | O8 | -645.966 | -127.798 |
| O22 | 517.918 | O20 | -645.996 | -128.078 |
| O23 | 517.994 | O5 | -645.880 | -127.886 |
| O24 | 517.934 | O5 | -645.880 | -127.946 |
| K1 | 285.622 | K3 | -423.004 | -137.382 |
| K2 | 285.416 | K2 | -423.166 | -137.749 |
| K3 | 285.702 | K3 | -423.004 | -137.302 |
| K4 | 285.440 | K2 | -423.166 | -137.726 |
| K5 | 285.656 | K3 | -423.004 | -137.348 |
| K6 | 285.477 | K2 | -423.166 | -137.688 |
| K7 | 285.613 | K3 | -423.004 | -137.391 |
| K8 | 285.476 | K2 | -423.166 | -137.690 |
| Ag1 | 370.246 | Ag1 | -793.893 | -423.646 |
| Ag2 | 370.190 | Ag2 | -793.900 | -423.710 |
| Ag3 | 370.252 | Ag2 | -793.900 | -423.648 |
| Ag4 | 370.281 | Ag1 | -793.893 | -423.612 |
| Au1 | 91.556 | Au1 | -456.854 | -365.299 |
| Au2 | 91.537 | Au2 | -456.876 | -365.339 |
| Au3 | 91.563 | Au2 | -456.876 | -365.313 |
| Au4 | 91.594 | Au1 | -456.854 | -365.260 |
| Pb1 | 142.462 | Pb8 | -411.429 | -268.967 |
| Pb2 | 142.463 | Pb8 | -411.429 | -268.966 |
| Pb3 | 142.192 | Pb12 | -411.652 | -269.460 |
| Pb4 | 142.500 | Pb4 | -411.414 | -268.914 |
| Pb5 | 142.451 | Pb8 | -411.429 | -268.978 |
| Pb6 | 142.264 | Pb12 | -411.652 | -269.388 |
| Pb7 | 142.484 | Pb8 | -411.429 | -268.945 |
| Pb8 | 142.484 | Pb8 | -411.429 | -268.945 |
| Pb9 | 142.234 | Pb12 | -411.652 | -269.418 |
| Pb10 | 142.448 | Pb10 | -411.440 | -268.992 |
| Pb11 | 142.500 | Pb8 | -411.429 | -268.929 |
| Pb12 | 142.159 | Pb12 | -411.652 | -269.494 |

### K2AgPb3AuO6, polymorph F3, ordering F3-1

Within 0.02 Å its space group is P-1, and its cell of 52 atoms has these vectors in Å, which fix x, y and z: a₁ = (5.9546, -0.0093, 0.0025); a₂ = (0.5441, 6.9703, 0.0066); a₃ = (2.4769, 1.5115, 22.7742). Each atom's number in VASP's tables for this cell (a supercell has its own), its site and its fractional coordinates are:

(This output is printed above, under “Field gradients at the nuclei of K2AgPb3AuO6, polymorph F3”.)

(This table is printed above, under “NMR shieldings of K2AgPb3AuO6, polymorph F3”.)

The ground state in r²SCAN, on a 4×4×1 mesh, where the highest filled level is at 3.0046 and the lowest empty one at 4.7982 eV. Its core levels, by atom, are:

```
       N       E                     dE             d eps       ncg     rms          rms(c)
DAV:  17    -0.121626495581E+04    0.51983E-05   -0.14584E-05  4128   0.197E-02
   1 F= -.12162650E+04 E0= -.12162650E+04  d E =-.700006E-64

the core state eigenenergies are
   1-  1s   -514.9351
   2-  1s   -514.9467
   3-  1s   -515.1142
   4-  1s   -515.1238
   5-  1s   -514.9984
   6-  1s   -515.0305
   7-  1s   -514.9509
   8-  1s   -514.9511
   9-  1s   -515.1277
  10-  1s   -515.1172
  11-  1s   -515.0143
  12-  1s   -515.0013
  13-  1s   -514.9387
  14-  1s   -514.9404
  15-  1s   -515.1179
  16-  1s   -515.1127
  17-  1s   -515.0060
  18-  1s   -515.0035
  19-  1s   -514.9340
  20-  1s   -514.9412
  21-  1s   -515.1114
  22-  1s   -515.1128
  23-  1s   -515.0074
  24-  1s   -515.0030
  25-  1s  -3551.2059  2s   -355.7201  2p   -282.6730
  26-  1s  -3550.9964  2s   -355.5225  2p   -282.4741
  27-  1s  -3551.2035  2s   -355.7197  2p   -282.6723
  28-  1s  -3550.9980  2s   -355.5253  2p   -282.4768
  29-  1s  -3551.2084  2s   -355.7233  2p   -282.6761
  30-  1s  -3550.9997  2s   -355.5259  2p   -282.4775
  31-  1s  -3551.2071  2s   -355.7211  2p   -282.6740
  32-  1s  -3550.9952  2s   -355.5214  2p   -282.4730
  33-  1s -25427.8798  2s  -3761.3566  2p  -3379.0248  3s   -694.0746  3p   -567.2430
       3d   -367.1858
  34-  1s -25427.8876  2s  -3761.3645  2p  -3379.0328  3s   -694.0816  3p   -567.2500
       3d   -367.1929
  35-  1s -25427.8815  2s  -3761.3581  2p  -3379.0263  3s   -694.0756  3p   -567.2440
       3d   -367.1868
  36-  1s -25427.8818  2s  -3761.3583  2p  -3379.0266  3s   -694.0755  3p   -567.2439
       3d   -367.1867
  37-  1s -80956.2295  2s -14322.2968  2p -12389.1132  3s  -3396.1890  3p  -2833.8910
       3d  -2235.1419  4s   -744.6310  4p   -559.2016  4d   -336.3112  4f    -88.5519
  38-  1s -80956.2298  2s -14322.2977  2p -12389.1141  3s  -3396.1912  3p  -2833.8932
       3d  -2235.1439  4s   -744.6350  4p   -559.2058  4d   -336.3155  4f    -88.5566
  39-  1s -80956.2295  2s -14322.2975  2p -12389.1138  3s  -3396.1911  3p  -2833.8931
       3d  -2235.1439  4s   -744.6353  4p   -559.2061  4d   -336.3158  4f    -88.5569
  40-  1s -80956.2299  2s -14322.2976  2p -12389.1139  3s  -3396.1906  3p  -2833.8925
       3d  -2235.1434  4s   -744.6337  4p   -559.2044  4d   -336.3140  4f    -88.5550
  41-  1s -88307.2389  2s -15832.4935  2p -13587.2672  3s  -3815.4393  3p  -3169.9996
       3d  -2513.8503  4s   -870.1668  4p   -657.5696  4d   -411.3424  4f   -139.4725
       5p    -84.0676  5p    -84.0676
  42-  1s -88307.2661  2s -15832.5200  2p -13587.2939  3s  -3815.4627  3p  -3170.0228
       3d  -2513.8740  4s   -870.1854  4p   -657.5877  4d   -411.3602  4f   -139.4897
       5p    -84.0751  5p    -84.0751
  43-  1s -88306.8723  2s -15832.0858  2p -13586.8568  3s  -3815.0796  3p  -3169.6407
       3d  -2513.4825  4s   -869.8728  4p   -657.2799  4d   -411.0552  4f   -139.1926
       5p    -83.9382  5p    -83.9382
  44-  1s -88307.2485  2s -15832.5029  2p -13587.2767  3s  -3815.4481  3p  -3170.0083
       3d  -2513.8591  4s   -870.1746  4p   -657.5772  4d   -411.3500  4f   -139.4800
       5p    -84.0730  5p    -84.0730
  45-  1s -88307.2402  2s -15832.4949  2p -13587.2686  3s  -3815.4409  3p  -3170.0011
       3d  -2513.8518  4s   -870.1686  4p   -657.5714  4d   -411.3443  4f   -139.4744
       5p    -84.0697  5p    -84.0697
  46-  1s -88306.8776  2s -15832.0910  2p -13586.8621  3s  -3815.0843  3p  -3169.6454
       3d  -2513.4873  4s   -869.8768  4p   -657.2838  4d   -411.0590  4f   -139.1964
       5p    -83.9406  5p    -83.9406
  47-  1s -88307.2588  2s -15832.5130  2p -13587.2869  3s  -3815.4568  3p  -3170.0170
       3d  -2513.8680  4s   -870.1813  4p   -657.5837  4d   -411.3563  4f   -139.4861
       5p    -84.0748  5p    -84.0748
  48-  1s -88307.2454  2s -15832.4998  2p -13587.2736  3s  -3815.4451  3p  -3170.0053
       3d  -2513.8561  4s   -870.1717  4p   -657.5743  4d   -411.3471  4f   -139.4771
       5p    -84.0702  5p    -84.0702
  49-  1s -88306.8902  2s -15832.1033  2p -13586.8745  3s  -3815.0948  3p  -3169.6559
       3d  -2513.4981  4s   -869.8847  4p   -657.2914  4d   -411.0664  4f   -139.2035
       5p    -83.9426  5p    -83.9426
  50-  1s -88307.2568  2s -15832.5110  2p -13587.2849  3s  -3815.4548  3p  -3170.0150
       3d  -2513.8660  4s   -870.1792  4p   -657.5817  4d   -411.3543  4f   -139.4841
       5p    -84.0729  5p    -84.0729
  51-  1s -88307.2566  2s -15832.5106  2p -13587.2845  3s  -3815.4541  3p  -3170.0143
       3d  -2513.8654  4s   -870.1782  4p   -657.5805  4d   -411.3531  4f   -139.4829
       5p    -84.0710  5p    -84.0710
  52-  1s -88306.8959  2s -15832.1090  2p -13586.8802  3s  -3815.0996  3p  -3169.6606
       3d  -2513.5029  4s   -869.8881  4p   -657.2947  4d   -411.0696  4f   -139.2066
       5p    -83.9431  5p    -83.9431
```

The ground state in LAK, on a 4×4×1 mesh, where the highest filled level is at 3.2016 and the lowest empty one at 5.0949 eV. Its core levels, by atom, are:

```
       N       E                     dE             d eps       ncg     rms          rms(c)
DAV:  10     0.820395986351E+03    0.90914E-05   -0.17938E-05  4880   0.317E-02
   1 F= 0.82039599E+03 E0= 0.82039599E+03  d E =-.442417E-98

the core state eigenenergies are
   1-  1s   -515.3013
   2-  1s   -515.2971
   3-  1s   -515.4944
   4-  1s   -515.4936
   5-  1s   -515.3625
   6-  1s   -515.3586
   7-  1s   -515.3014
   8-  1s   -515.2986
   9-  1s   -515.4934
  10-  1s   -515.4966
  11-  1s   -515.3620
  12-  1s   -515.3591
  13-  1s   -515.3025
  14-  1s   -515.2958
  15-  1s   -515.4962
  16-  1s   -515.4942
  17-  1s   -515.3624
  18-  1s   -515.3585
  19-  1s   -515.3001
  20-  1s   -515.2956
  21-  1s   -515.4917
  22-  1s   -515.4954
  23-  1s   -515.3612
  24-  1s   -515.3578
  25-  1s  -3557.1023  2s   -358.5778  2p   -285.5725
  26-  1s  -3556.9248  2s   -358.4142  2p   -285.4075
  27-  1s  -3557.1044  2s   -358.5798  2p   -285.5745
  28-  1s  -3556.9285  2s   -358.4177  2p   -285.4110
  29-  1s  -3557.1048  2s   -358.5802  2p   -285.5749
  30-  1s  -3556.9263  2s   -358.4156  2p   -285.4089
  31-  1s  -3557.1034  2s   -358.5788  2p   -285.5735
  32-  1s  -3556.9237  2s   -358.4130  2p   -285.4063
  33-  1s -25449.0147  2s  -3772.8680  2p  -3391.5914  3s   -698.5966  3p   -571.7786
       3d   -371.9738
  34-  1s -25449.0167  2s  -3772.8701  2p  -3391.5935  3s   -698.5987  3p   -571.7808
       3d   -371.9759
  35-  1s -25449.0154  2s  -3772.8688  2p  -3391.5922  3s   -698.5973  3p   -571.7794
       3d   -371.9745
  36-  1s -25449.0137  2s  -3772.8670  2p  -3391.5905  3s   -698.5955  3p   -571.7776
       3d   -371.9727
  37-  1s -80990.1631  2s -14343.6959  2p -12412.5948  3s  -3405.6948  3p  -2843.9438
       3d  -2246.5184  4s   -749.0829  4p   -563.5955  4d   -340.7492  4f    -92.3479
  38-  1s -80990.1637  2s -14343.6965  2p -12412.5954  3s  -3405.6955  3p  -2843.9445
       3d  -2246.5191  4s   -749.0837  4p   -563.5963  4d   -340.7499  4f    -92.3487
  39-  1s -80990.1640  2s -14343.6969  2p -12412.5957  3s  -3405.6957  3p  -2843.9448
       3d  -2246.5194  4s   -749.0839  4p   -563.5965  4d   -340.7502  4f    -92.3489
  40-  1s -80990.1624  2s -14343.6952  2p -12412.5941  3s  -3405.6941  3p  -2843.9431
       3d  -2246.5177  4s   -749.0822  4p   -563.5948  4d   -340.7485  4f    -92.3472
  41-  1s -88341.7839  2s -15854.7979  2p -13611.8104  3s  -3825.5619  3p  -3180.7194
       3d  -2525.9058  4s   -874.9306  4p   -662.2675  4d   -416.1533  4f   -143.8047
       5p    -85.5618  5p    -85.5618
  42-  1s -88341.7829  2s -15854.7970  2p -13611.8095  3s  -3825.5610  3p  -3180.7185
       3d  -2525.9049  4s   -874.9298  4p   -662.2667  4d   -416.1525  4f   -143.8039
       5p    -85.5612  5p    -85.5612
  43-  1s -88341.4017  2s -15854.3691  2p -13611.3788  3s  -3825.1890  3p  -3180.3478
       3d  -2525.5244  4s   -874.6348  4p   -661.9747  4d   -415.8623  4f   -143.5259
       5p    -85.5238  5p    -85.5238
  44-  1s -88341.7863  2s -15854.8003  2p -13611.8128  3s  -3825.5643  3p  -3180.7217
       3d  -2525.9081  4s   -874.9331  4p   -662.2699  4d   -416.1557  4f   -143.8071
       5p    -85.5642  5p    -85.5642
  45-  1s -88341.7838  2s -15854.7979  2p -13611.8104  3s  -3825.5620  3p  -3180.7195
       3d  -2525.9059  4s   -874.9309  4p   -662.2678  4d   -416.1536  4f   -143.8050
       5p    -85.5625  5p    -85.5625
  46-  1s -88341.4023  2s -15854.3697  2p -13611.3794  3s  -3825.1896  3p  -3180.3484
       3d  -2525.5250  4s   -874.6355  4p   -661.9754  4d   -415.8630  4f   -143.5266
       5p    -85.5245  5p    -85.5245
  47-  1s -88341.7845  2s -15854.7985  2p -13611.8110  3s  -3825.5626  3p  -3180.7200
       3d  -2525.9064  4s   -874.9314  4p   -662.2683  4d   -416.1540  4f   -143.8055
       5p    -85.5627  5p    -85.5627
  48-  1s -88341.7831  2s -15854.7971  2p -13611.8096  3s  -3825.5612  3p  -3180.7187
       3d  -2525.9051  4s   -874.9301  4p   -662.2670  4d   -416.1528  4f   -143.8043
       5p    -85.5618  5p    -85.5618
  49-  1s -88341.4008  2s -15854.3682  2p -13611.3780  3s  -3825.1882  3p  -3180.3469
       3d  -2525.5235  4s   -874.6340  4p   -661.9739  4d   -415.8614  4f   -143.5250
       5p    -85.5229  5p    -85.5229
  50-  1s -88341.7837  2s -15854.7978  2p -13611.8102  3s  -3825.5618  3p  -3180.7192
       3d  -2525.9056  4s   -874.9305  4p   -662.2674  4d   -416.1532  4f   -143.8046
       5p    -85.5617  5p    -85.5617
  51-  1s -88341.7819  2s -15854.7959  2p -13611.8084  3s  -3825.5600  3p  -3180.7174
       3d  -2525.9038  4s   -874.9288  4p   -662.2657  4d   -416.1515  4f   -143.8029
       5p    -85.5604  5p    -85.5604
  52-  1s -88341.4001  2s -15854.3675  2p -13611.3773  3s  -3825.1875  3p  -3180.3463
       3d  -2525.5229  4s   -874.6334  4p   -661.9733  4d   -415.8609  4f   -143.5245
       5p    -85.5226  5p    -85.5226
```

A level's depth is the highest filled level less its own energy:

| Site | Shell | Depth in r²SCAN (eV) | Depth in LAK (eV) |
| --- | --- | --- | --- |
| O1 | 1s | 517.947 | 518.501 |
| O2 | 1s | 518.122 | 518.696 |
| O3 | 1s | 518.013 | 518.562 |
| K1 | 2p | 285.678 | 288.775 |
| K2 | 2p | 285.480 | 288.610 |
| Ag1 | 3d | 370.193 | 375.176 |
| Au1 | 4f | 91.560 | 95.550 |
| Pb1 | 4f | 142.485 | 147.006 |
| Pb2 | 4f | 142.204 | 146.727 |

Its holes are made in a supercell of 104 atoms, in which a hole's images lie at least 8.8 Å away. The electron leaves the cell, whose charge a uniform background cancels.

The run for its permittivity gave no value, so the images aren't corrected for, and only its lines' spacings can be set against another crystal's.

A hole in O1's 1s shell, on a 3×3×1 mesh. The settings with the hole are below, and then the last cycles without it and with it.

```
ENCUT = 450
LREAL = Auto
NBANDS = 352
ISMEAR = 0
SIGMA = 0.03
METAGGA = R2SCAN
ICORELEVEL = 2
CLNT = 1
CLN = 1
CLL = 0
CLZ = 1
NELECT = 672.0

       N       E                     dE             d eps       ncg     rms          rms(c)
DAV:   7    -0.242285015145E+04   -0.12360E-04   -0.25500E-03  4448   0.111E-01    0.138E-01
DAV:   8    -0.242285012588E+04    0.25574E-04   -0.40762E-04  2888   0.513E-02
   1 F= -.24228501E+04 E0= -.24228501E+04  d E =-.443912E-20
the core state eigenenergies are
   1-  1s   -516.0954

       N       E                     dE             d eps       ncg     rms          rms(c)
DAV:  23    -0.255292026933E+04    0.26570E-03   -0.83717E-04  3496   0.569E-02    0.345E-01
DAV:  24    -0.255292021881E+04    0.50521E-04   -0.83516E-05  2000   0.216E-02
   1 F= -.25529202E+04 E0= -.25529202E+04  d E =-.415397E-22
```

VASP's list of core levels for the supercell without the hole has it at -516.0954 eV. So the hole adds (-2552.920) − (-2422.850) + (-516.095) + 0.000 = -646.165 eV to the level's depth.

A hole in O2's 1s shell, on a 3×3×1 mesh. The settings with the hole are below, and then the last cycles without it and with it.

```
ENCUT = 450
LREAL = Auto
NBANDS = 352
ISMEAR = 0
SIGMA = 0.03
METAGGA = R2SCAN
ICORELEVEL = 2
CLNT = 1
CLN = 1
CLL = 0
CLZ = 1
NELECT = 672.0

       N       E                     dE             d eps       ncg     rms          rms(c)
DAV:   7    -0.242285161734E+04   -0.11897E-04   -0.23335E-03  4544   0.104E-01    0.137E-01
DAV:   8    -0.242285159316E+04    0.24181E-04   -0.34729E-04  2552   0.520E-02
   1 F= -.24228516E+04 E0= -.24228516E+04  d E =-.622139E-12
the core state eigenenergies are
   1-  1s   -516.2835

       N       E                     dE             d eps       ncg     rms          rms(c)
DAV:  19    -0.255266882907E+04   -0.57421E-04   -0.50083E-03  3760   0.168E-01    0.242E-01
DAV:  20    -0.255266890313E+04   -0.74060E-04   -0.55320E-04  3296   0.443E-02
   1 F= -.25526689E+04 E0= -.25526689E+04  d E =-.536748E-15
```

VASP's list of core levels for the supercell without the hole has it at -516.2835 eV. So the hole adds (-2552.669) − (-2422.852) + (-516.284) + 0.000 = -646.101 eV to the level's depth.

A hole in O3's 1s shell, on a 3×3×1 mesh. The settings with the hole are below, and then the last cycles without it and with it.

```
ENCUT = 450
LREAL = Auto
NBANDS = 352
ISMEAR = 0
SIGMA = 0.03
METAGGA = R2SCAN
ICORELEVEL = 2
CLNT = 1
CLN = 1
CLL = 0
CLZ = 1
NELECT = 672.0

       N       E                     dE             d eps       ncg     rms          rms(c)
DAV:   7    -0.242284904752E+04   -0.12266E-03   -0.16230E-03  4056   0.813E-02    0.986E-02
DAV:   8    -0.242284905186E+04   -0.43357E-05   -0.21305E-04  2072   0.457E-02
   1 F= -.24228491E+04 E0= -.24228491E+04  d E =-.311945E-20
the core state eigenenergies are
   1-  1s   -516.1073

       N       E                     dE             d eps       ncg     rms          rms(c)
DAV:  20    -0.255280052041E+04   -0.19949E-03   -0.17449E-03  4056   0.793E-02    0.271E-01
DAV:  21    -0.255280058716E+04   -0.66748E-04   -0.77966E-05  2000   0.191E-02
   1 F= -.25528006E+04 E0= -.25528006E+04  d E =-.179324E-11
```

VASP's list of core levels for the supercell without the hole has it at -516.1073 eV. So the hole adds (-2552.801) − (-2422.849) + (-516.107) + 0.000 = -646.059 eV to the level's depth.

A hole in K1's 2p shell, on a 3×3×1 mesh. The settings with the hole are below, and then the last cycles without it and with it.

```
ENCUT = 450
LREAL = Auto
NBANDS = 353
ISMEAR = 0
SIGMA = 0.03
NELECT = 674.0
METAGGA = R2SCAN
ICORELEVEL = 2
CLNT = 2
CLN = 2
CLL = 1
CLZ = 1

       N       E                     dE             d eps       ncg     rms          rms(c)
DAV:   7    -0.242541941024E+04   -0.23088E-03   -0.45368E-03  3672   0.131E-01    0.134E-01
DAV:   8    -0.242541939791E+04    0.12332E-04   -0.38879E-04  2688   0.618E-02
   1 F= -.24254194E+04 E0= -.24254194E+04  d E =-.708175E-30
the core state eigenenergies are
  49-  1s  -3552.1143  2s   -356.6407  2p   -283.5924

       N       E                     dE             d eps       ncg     rms          rms(c)
DAV:  19    -0.256501505513E+04   -0.20075E-03   -0.55150E-03  3728   0.122E-01    0.448E-01
DAV:  20    -0.256501496783E+04    0.87298E-04   -0.24666E-04  2328   0.425E-02
   1 F= -.25650150E+04 E0= -.25650150E+04  d E =-.314891E-31
```

VASP's list of core levels for the supercell without the hole has it at -283.5924 eV. So the hole adds (-2565.015) − (-2425.419) + (-283.592) + 0.000 = -423.188 eV to the level's depth.

A hole in K2's 2p shell, on a 3×3×1 mesh. The settings with the hole are below, and then the last cycles without it and with it.

```
ENCUT = 450
LREAL = Auto
NBANDS = 353
ISMEAR = 0
SIGMA = 0.03
NELECT = 674.0
METAGGA = R2SCAN
ICORELEVEL = 2
CLNT = 2
CLN = 2
CLL = 1
CLZ = 1

       N       E                     dE             d eps       ncg     rms          rms(c)
DAV:   7    -0.242544925113E+04   -0.13856E-03   -0.39468E-03  3668   0.129E-01    0.118E-01
DAV:   8    -0.242544927793E+04   -0.26798E-04   -0.61744E-04  3760   0.675E-02
   1 F= -.24254493E+04 E0= -.24254493E+04  d E =-.911380E-30
the core state eigenenergies are
  49-  1s  -3551.9090  2s   -356.4474  2p   -283.3977

       N       E                     dE             d eps       ncg     rms          rms(c)
DAV:  21    -0.256539162172E+04   -0.38373E-04   -0.18898E-03  4904   0.137E-01    0.102E-01
DAV:  22    -0.256539165358E+04   -0.31861E-04   -0.57879E-04  3340   0.465E-02
   1 F= -.25653917E+04 E0= -.25653917E+04  d E =-.159180E-16
```

VASP's list of core levels for the supercell without the hole has it at -283.3977 eV. So the hole adds (-2565.392) − (-2425.449) + (-283.398) + 0.000 = -423.340 eV to the level's depth.

A hole in Ag1's 3d shell, on a 3×3×1 mesh. The settings with the hole are below, and then the last cycles without it and with it.

```
ENCUT = 450
LREAL = Auto
NBANDS = 356
ISMEAR = 0
SIGMA = 0.03
NELECT = 680.0
METAGGA = R2SCAN
ICORELEVEL = 2
CLNT = 3
CLN = 3
CLL = 2
CLZ = 1

       N       E                     dE             d eps       ncg     rms          rms(c)
DAV:  10    -0.242074228738E+04    0.14155E-03   -0.14412E-03  4224   0.883E-02    0.937E-02
DAV:  11    -0.242074223941E+04    0.47969E-04   -0.27017E-04  2416   0.511E-02
   1 F= -.24207422E+04 E0= -.24207422E+04  d E =-.910521E-46
the core state eigenenergies are
  65-  1s -25428.7511  2s  -3762.2661  2p  -3379.9287  3s   -695.0491  3p   -568.2175
       3d   -368.1553

       N       E                     dE             d eps       ncg     rms          rms(c)
DAV:  18    -0.284669043295E+04   -0.70189E-03   -0.78777E-03  3912   0.145E-01    0.155E-01
DAV:  19    -0.284669049580E+04   -0.62857E-04   -0.53998E-04  3432   0.546E-02
   1 F= -.28466905E+04 E0= -.28466905E+04  d E =-.110505E-20
```

VASP's list of core levels for the supercell without the hole has it at -368.1553 eV. So the hole adds (-2846.690) − (-2420.742) + (-368.155) + 0.000 = -794.104 eV to the level's depth.

A hole in Au1's 4f shell, on a 3×3×1 mesh. The settings with the hole are below, and then the last cycles without it and with it.

```
ENCUT = 450
LREAL = Auto
NBANDS = 356
ISMEAR = 0
SIGMA = 0.03
NELECT = 680.0
METAGGA = R2SCAN
ICORELEVEL = 2
CLNT = 4
CLN = 4
CLL = 3
CLZ = 1

       N       E                     dE             d eps       ncg     rms          rms(c)
DAV:   8    -0.242214619154E+04   -0.10320E-03   -0.18776E-03  5560   0.142E-01    0.187E-01
DAV:   9    -0.242214622038E+04   -0.28834E-04   -0.50638E-04  3144   0.885E-02
   1 F= -.24221462E+04 E0= -.24221462E+04  d E =-.590905E-73
the core state eigenenergies are
  73-  1s -80957.3147  2s -14323.3843  2p -12390.2006  3s  -3397.2755  3p  -2834.9774
       3d  -2236.2287  4s   -745.7155  4p   -560.2859  4d   -337.3953  4f    -89.6354

       N       E                     dE             d eps       ncg     rms          rms(c)
DAV:  20    -0.278949575400E+04   -0.23962E-03   -0.28320E-03  3696   0.959E-02    0.666E-01
DAV:  21    -0.278949577751E+04   -0.23511E-04   -0.80707E-05  2072   0.484E-02
   1 F= -.27894958E+04 E0= -.27894958E+04  d E =-.511616E-89
```

VASP's list of core levels for the supercell without the hole has it at -89.6354 eV. So the hole adds (-2789.496) − (-2422.146) + (-89.635) + 0.000 = -456.985 eV to the level's depth.

A hole in Pb1's 4f shell, on a 3×3×1 mesh. The settings with the hole are below, and then the last cycles without it and with it.

```
ENCUT = 450
LREAL = Auto
NBANDS = 358
ISMEAR = 0
SIGMA = 0.03
NELECT = 684.0
METAGGA = R2SCAN
ICORELEVEL = 2
CLNT = 5
CLN = 4
CLL = 3
CLZ = 1

       N       E                     dE             d eps       ncg     rms          rms(c)
DAV:   7    -0.242249034492E+04   -0.71377E-06   -0.12741E-03  4080   0.901E-02    0.770E-02
DAV:   8    -0.242249042460E+04   -0.79681E-04   -0.71131E-04  3936   0.621E-02
   1 F= -.24224904E+04 E0= -.24224904E+04  d E =-.414953E-25
the core state eigenenergies are
  81-  1s -88308.2701  2s -15833.5273  2p -13588.3008  3s  -3816.4771  3p  -3171.0374
       3d  -2514.8877  4s   -871.2106  4p   -658.6140  4d   -412.3874  4f   -140.5180
       5p    -85.1211  5p    -85.1211

       N       E                     dE             d eps       ncg     rms          rms(c)
DAV:  20    -0.269356526322E+04    0.21820E-03   -0.29898E-03  4224   0.139E-01    0.904E-02
DAV:  21    -0.269356534225E+04   -0.79033E-04   -0.97817E-04  3712   0.583E-02
   1 F= -.26935653E+04 E0= -.26935653E+04  d E =-.118148E-23
```

VASP's list of core levels for the supercell without the hole has it at -140.5180 eV. So the hole adds (-2693.565) − (-2422.490) + (-140.518) + 0.000 = -411.593 eV to the level's depth.

A hole in Pb2's 4f shell, on a 3×3×1 mesh. The hole pulls an empty level down to the valence top or below it, and the gap, which is negative if an empty level of one spin lies under a filled one of the other, goes from 1.91 to 0.09 eV. Electrons flow into that level, and the charge may spread. The settings with the hole are below, and then the last cycles without it and with it.

```
ENCUT = 450
LREAL = Auto
NBANDS = 358
ISMEAR = 0
SIGMA = 0.03
NELECT = 684.0
METAGGA = R2SCAN
ICORELEVEL = 2
CLNT = 5
CLN = 4
CLL = 3
CLZ = 1

       N       E                     dE             d eps       ncg     rms          rms(c)
DAV:   7    -0.242241440438E+04    0.18907E-03   -0.34899E-03  4280   0.140E-01    0.965E-02
DAV:   8    -0.242241450412E+04   -0.99736E-04   -0.10375E-03  4552   0.703E-02
   1 F= -.24224145E+04 E0= -.24224145E+04  d E =-.528689E-29
the core state eigenenergies are
  81-  1s -88307.9226  2s -15833.1394  2p -13587.9103  3s  -3816.1348  3p  -3170.6960
       3d  -2514.5377  4s   -870.9306  4p   -658.3380  4d   -412.1136  4f   -140.2512
       5p    -84.9981  5p    -84.9981

       N       E                     dE             d eps       ncg     rms          rms(c)
DAV:  17    -0.269398829490E+04    0.20544E-03   -0.25969E-03  3896   0.118E-01    0.118E-01
DAV:  18    -0.269398819490E+04    0.10001E-03   -0.73702E-04  4168   0.786E-02
   1 F= -.26939882E+04 E0= -.26939877E+04  d E =-.108099E-02
```

VASP's list of core levels for the supercell without the hole has it at -140.2512 eV. So the hole adds (-2693.988) − (-2422.415) + (-140.251) + 0.000 = -411.824 eV to the level's depth.

| Site | Depth (eV) | Hole taken from | What it adds (eV) | Sum (eV) |
| --- | --- | --- | --- | --- |
| O1 | 517.947 | O1 | -646.165 | -128.219 |
| O2 | 518.122 | O2 | -646.101 | -127.979 |
| O3 | 518.013 | O3 | -646.059 | -128.046 |
| K1 | 285.678 | K1 | -423.188 | -137.510 |
| K2 | 285.480 | K2 | -423.340 | -137.860 |
| Ag1 | 370.193 | Ag1 | -794.104 | -423.911 |
| Au1 | 91.560 | Au1 | -456.985 | -365.425 |
| Pb1 | 142.485 | Pb1 | -411.593 | -269.107 |
| Pb2 | 142.204 | Pb2 | -411.824 | -269.620 |

### K2Pb3O7, a competing phase

Within 0.02 Å its space group is Pnma, and its cell of 48 atoms has these vectors in Å, which fix x, y and z: a₁ = (0.0000, 3.3058, 0.0000); a₂ = (0.0000, 0.0000, 12.8748); a₃ = (17.4507, 0.0000, 0.0000). Each atom's number in VASP's tables for this cell (a supercell has its own), its site and its fractional coordinates are:

(This output is printed above, under “NMR shieldings of K2AgPb3AuO6, polymorph F3”.)

(This table is printed above, under “NMR shieldings of K2AgPb3AuO6, polymorph F3”.)

The ground state in r²SCAN, on a 7×2×2 mesh, where the highest filled level is at 2.0164 and the lowest empty one at 3.1645 eV. Its core levels, by atom, are:

```
       N       E                     dE             d eps       ncg     rms          rms(c)
DAV:   9    -0.968313467216E+03    0.38638E-06   -0.11817E-05  6128   0.321E-02
   1 F= -.96831347E+03 E0= -.96831347E+03  d E =-.231464E-76

the core state eigenenergies are
   1-  1s   -514.8058
   2-  1s   -514.8058
   3-  1s   -514.8058
   4-  1s   -514.8058
   5-  1s   -515.2045
   6-  1s   -515.2045
   7-  1s   -515.2045
   8-  1s   -515.2045
   9-  1s   -514.8897
  10-  1s   -514.8897
  11-  1s   -514.8897
  12-  1s   -514.8897
  13-  1s   -515.2094
  14-  1s   -515.2094
  15-  1s   -515.2094
  16-  1s   -515.2094
  17-  1s   -515.3885
  18-  1s   -515.3885
  19-  1s   -515.3885
  20-  1s   -515.3885
  21-  1s   -514.7294
  22-  1s   -514.7294
  23-  1s   -514.7294
  24-  1s   -514.7294
  25-  1s   -515.3516
  26-  1s   -515.3516
  27-  1s   -515.3516
  28-  1s   -515.3516
  29-  1s  -3550.8789  2s   -355.3891  2p   -282.3424
  30-  1s  -3550.8789  2s   -355.3891  2p   -282.3424
  31-  1s  -3550.8789  2s   -355.3891  2p   -282.3424
  32-  1s  -3550.8789  2s   -355.3891  2p   -282.3424
  33-  1s  -3550.1975  2s   -354.7192  2p   -281.6714
  34-  1s  -3550.1975  2s   -354.7192  2p   -281.6714
  35-  1s  -3550.1975  2s   -354.7192  2p   -281.6714
  36-  1s  -3550.1975  2s   -354.7192  2p   -281.6714
  37-  1s -88307.1625  2s -15832.3716  2p -13587.1427  3s  -3815.3628  3p  -3169.9238
       3d  -2513.7659  4s   -870.1514  4p   -657.5579  4d   -411.3326  4f   -139.4695
       5p    -84.2051  5p    -84.2051
  38-  1s -88307.1625  2s -15832.3716  2p -13587.1427  3s  -3815.3628  3p  -3169.9238
       3d  -2513.7659  4s   -870.1514  4p   -657.5579  4d   -411.3326  4f   -139.4695
       5p    -84.2051  5p    -84.2051
  39-  1s -88307.1625  2s -15832.3716  2p -13587.1427  3s  -3815.3628  3p  -3169.9238
       3d  -2513.7659  4s   -870.1514  4p   -657.5579  4d   -411.3326  4f   -139.4695
       5p    -84.2051  5p    -84.2051
  40-  1s -88307.1625  2s -15832.3716  2p -13587.1427  3s  -3815.3628  3p  -3169.9238
       3d  -2513.7659  4s   -870.1514  4p   -657.5579  4d   -411.3326  4f   -139.4695
       5p    -84.2051  5p    -84.2051
  41-  1s -88307.0496  2s -15832.2611  2p -13587.0321  3s  -3815.2537  3p  -3169.8148
       3d  -2513.6568  4s   -870.0444  4p   -657.4511  4d   -411.2261  4f   -139.3633
       5p    -84.1035  5p    -84.1035
  42-  1s -88307.0496  2s -15832.2611  2p -13587.0321  3s  -3815.2537  3p  -3169.8148
       3d  -2513.6568  4s   -870.0444  4p   -657.4511  4d   -411.2261  4f   -139.3633
       5p    -84.1035  5p    -84.1035
  43-  1s -88307.0496  2s -15832.2611  2p -13587.0321  3s  -3815.2537  3p  -3169.8148
       3d  -2513.6568  4s   -870.0444  4p   -657.4511  4d   -411.2261  4f   -139.3633
       5p    -84.1035  5p    -84.1035
  44-  1s -88307.0496  2s -15832.2611  2p -13587.0321  3s  -3815.2537  3p  -3169.8148
       3d  -2513.6568  4s   -870.0444  4p   -657.4511  4d   -411.2261  4f   -139.3633
       5p    -84.1035  5p    -84.1035
  45-  1s -88306.9713  2s -15832.1798  2p -13586.9511  3s  -3815.1683  3p  -3169.7293
       3d  -2513.5718  4s   -869.9528  4p   -657.3589  4d   -411.1332  4f   -139.2697
       5p    -83.9956  5p    -83.9956
  46-  1s -88306.9713  2s -15832.1798  2p -13586.9511  3s  -3815.1683  3p  -3169.7293
       3d  -2513.5718  4s   -869.9528  4p   -657.3589  4d   -411.1332  4f   -139.2697
       5p    -83.9956  5p    -83.9956
  47-  1s -88306.9713  2s -15832.1798  2p -13586.9511  3s  -3815.1683  3p  -3169.7293
       3d  -2513.5718  4s   -869.9528  4p   -657.3589  4d   -411.1332  4f   -139.2697
       5p    -83.9956  5p    -83.9956
  48-  1s -88306.9713  2s -15832.1798  2p -13586.9511  3s  -3815.1683  3p  -3169.7293
       3d  -2513.5718  4s   -869.9528  4p   -657.3589  4d   -411.1332  4f   -139.2697
       5p    -83.9956  5p    -83.9956
```

The ground state in LAK, on a 7×2×2 mesh, where the highest filled level is at 2.1563 and the lowest empty one at 3.3754 eV. Its core levels, by atom, are:

```
       N       E                     dE             d eps       ncg     rms          rms(c)
DAV:  11     0.457982767118E+03   -0.25094E-05   -0.68575E-06  5528   0.186E-02
   1 F= 0.45798277E+03 E0= 0.45798277E+03  d E =-.198262-120

the core state eigenenergies are
   1-  1s   -515.2802
   2-  1s   -515.2802
   3-  1s   -515.2802
   4-  1s   -515.2802
   5-  1s   -515.6597
   6-  1s   -515.6597
   7-  1s   -515.6597
   8-  1s   -515.6597
   9-  1s   -515.3690
  10-  1s   -515.3690
  11-  1s   -515.3690
  12-  1s   -515.3690
  13-  1s   -515.6656
  14-  1s   -515.6656
  15-  1s   -515.6656
  16-  1s   -515.6656
  17-  1s   -515.8338
  18-  1s   -515.8338
  19-  1s   -515.8338
  20-  1s   -515.8338
  21-  1s   -515.2074
  22-  1s   -515.2074
  23-  1s   -515.2074
  24-  1s   -515.2074
  25-  1s   -515.8003
  26-  1s   -515.8003
  27-  1s   -515.8003
  28-  1s   -515.8003
  29-  1s  -3556.8363  2s   -358.3007  2p   -285.2965
  30-  1s  -3556.8363  2s   -358.3007  2p   -285.2965
  31-  1s  -3556.8363  2s   -358.3007  2p   -285.2965
  32-  1s  -3556.8363  2s   -358.3007  2p   -285.2965
  33-  1s  -3556.1342  2s   -357.6112  2p   -284.6057
  34-  1s  -3556.1342  2s   -357.6112  2p   -284.6057
  35-  1s  -3556.1342  2s   -357.6112  2p   -284.6057
  36-  1s  -3556.1342  2s   -357.6112  2p   -284.6057
  37-  1s -88341.7187  2s -15854.6801  2p -13611.6899  3s  -3825.4996  3p  -3180.6584
       3d  -2525.8348  4s   -874.9441  4p   -662.2834  4d   -416.1705  4f   -143.8341
       5p    -85.8293  5p    -85.8293
  38-  1s -88341.7187  2s -15854.6801  2p -13611.6899  3s  -3825.4996  3p  -3180.6584
       3d  -2525.8348  4s   -874.9441  4p   -662.2834  4d   -416.1705  4f   -143.8341
       5p    -85.8293  5p    -85.8293
  39-  1s -88341.7187  2s -15854.6801  2p -13611.6899  3s  -3825.4996  3p  -3180.6584
       3d  -2525.8348  4s   -874.9441  4p   -662.2834  4d   -416.1705  4f   -143.8341
       5p    -85.8293  5p    -85.8293
  40-  1s -88341.7187  2s -15854.6801  2p -13611.6899  3s  -3825.4996  3p  -3180.6584
       3d  -2525.8348  4s   -874.9441  4p   -662.2834  4d   -416.1705  4f   -143.8341
       5p    -85.8293  5p    -85.8293
  41-  1s -88341.6092  2s -15854.5732  2p -13611.5829  3s  -3825.3940  3p  -3180.5528
       3d  -2525.7292  4s   -874.8405  4p   -662.1801  4d   -416.0675  4f   -143.7313
       5p    -85.7321  5p    -85.7321
  42-  1s -88341.6092  2s -15854.5732  2p -13611.5829  3s  -3825.3940  3p  -3180.5528
       3d  -2525.7292  4s   -874.8405  4p   -662.1801  4d   -416.0675  4f   -143.7313
       5p    -85.7321  5p    -85.7321
  43-  1s -88341.6092  2s -15854.5732  2p -13611.5829  3s  -3825.3940  3p  -3180.5528
       3d  -2525.7292  4s   -874.8405  4p   -662.1801  4d   -416.0675  4f   -143.7313
       5p    -85.7321  5p    -85.7321
  44-  1s -88341.6092  2s -15854.5732  2p -13611.5829  3s  -3825.3940  3p  -3180.5528
       3d  -2525.7292  4s   -874.8405  4p   -662.1801  4d   -416.0675  4f   -143.7313
       5p    -85.7321  5p    -85.7321
  45-  1s -88341.5242  2s -15854.4854  2p -13611.4954  3s  -3825.3023  3p  -3180.4610
       3d  -2525.6378  4s   -874.7428  4p   -662.0818  4d   -415.9685  4f   -143.6317
       5p    -85.6167  5p    -85.6167
  46-  1s -88341.5242  2s -15854.4854  2p -13611.4954  3s  -3825.3023  3p  -3180.4610
       3d  -2525.6378  4s   -874.7428  4p   -662.0818  4d   -415.9685  4f   -143.6317
       5p    -85.6167  5p    -85.6167
  47-  1s -88341.5242  2s -15854.4854  2p -13611.4954  3s  -3825.3023  3p  -3180.4610
       3d  -2525.6378  4s   -874.7428  4p   -662.0818  4d   -415.9685  4f   -143.6317
       5p    -85.6167  5p    -85.6167
  48-  1s -88341.5242  2s -15854.4854  2p -13611.4954  3s  -3825.3023  3p  -3180.4610
       3d  -2525.6378  4s   -874.7428  4p   -662.0818  4d   -415.9685  4f   -143.6317
       5p    -85.6167  5p    -85.6167
```

A level's depth is the highest filled level less its own energy:

| Site | Shell | Depth in r²SCAN (eV) | Depth in LAK (eV) |
| --- | --- | --- | --- |
| O1 | 1s | 516.822 | 517.437 |
| O2 | 1s | 517.221 | 517.816 |
| O3 | 1s | 516.906 | 517.525 |
| O4 | 1s | 517.226 | 517.822 |
| O5 | 1s | 517.405 | 517.990 |
| O6 | 1s | 516.746 | 517.364 |
| O7 | 1s | 517.368 | 517.957 |
| K1 | 2p | 284.359 | 287.453 |
| K2 | 2p | 283.688 | 286.762 |
| Pb1 | 4f | 141.486 | 145.990 |
| Pb2 | 4f | 141.380 | 145.888 |
| Pb3 | 4f | 141.286 | 145.788 |

Its holes are made in a supercell of 144 atoms, in which a hole's images lie at least 9.9 Å away. The electron leaves the cell, whose charge a uniform background cancels.

The charge's images are screened by the electrons' permittivity, which r²SCAN gives, for independent particles and at zero frequency, as:

```
  frequency dependent      REAL DIELECTRIC FUNCTION (independent particle, no local field effects) density-density
     E(ev)        X           Y           Z          XY          YZ          ZX
  --------------------------------------------------------------------------------------------------------------
    0.000000    4.691294    5.042957    4.771324    0.000000    0.000000    0.000000
```

With it, Ewald's sum for a point charge in this supercell gives 0.291 eV, which the images have taken off the hole's energy and is added back.

A hole in O1's 1s shell, on a 2×2×2 mesh. The settings with the hole are below, and then the last cycles without it and with it.

```
ENCUT = 450
LREAL = Auto
NBANDS = 430
ISMEAR = 0
SIGMA = 0.03
METAGGA = R2SCAN
ICORELEVEL = 2
CLNT = 1
CLN = 1
CLL = 0
CLZ = 1
NELECT = 816.0

       N       E                     dE             d eps       ncg     rms          rms(c)
DAV:   7    -0.285792883308E+04    0.38795E-05   -0.16232E-03  8445   0.758E-02    0.501E-02
DAV:   8    -0.285792886341E+04   -0.30329E-04   -0.22425E-04  4200   0.288E-02
   1 F= -.28579289E+04 E0= -.28579289E+04  d E =-.178119E-13
the core state eigenenergies are
   1-  1s   -516.4250

       N       E                     dE             d eps       ncg     rms          rms(c)
DAV:  16    -0.298768835126E+04    0.72968E-03   -0.49171E-03  8055   0.147E-01    0.123E-01
DAV:  17    -0.298768823821E+04    0.11304E-03   -0.78402E-04  7065   0.605E-02
   1 F= -.29876882E+04 E0= -.29876882E+04  d E =-.363817E-19
```

VASP's list of core levels for the supercell without the hole has it at -516.4250 eV. So the hole adds (-2987.688) − (-2857.929) + (-516.425) + 0.291 = -645.893 eV to the level's depth.

A hole in O2's 1s shell, on a 2×2×2 mesh. The settings with the hole are below, and then the last cycles without it and with it.

```
ENCUT = 450
LREAL = Auto
NBANDS = 430
ISMEAR = 0
SIGMA = 0.03
METAGGA = R2SCAN
ICORELEVEL = 2
CLNT = 1
CLN = 1
CLL = 0
CLZ = 1
NELECT = 816.0

       N       E                     dE             d eps       ncg     rms          rms(c)
DAV:   7    -0.285792818308E+04    0.21998E-04   -0.15663E-03  8250   0.777E-02    0.523E-02
DAV:   8    -0.285792822192E+04   -0.38834E-04   -0.31343E-04  4845   0.324E-02
   1 F= -.28579282E+04 E0= -.28579282E+04  d E =-.343580E-21
the core state eigenenergies are
   1-  1s   -516.8264

       N       E                     dE             d eps       ncg     rms          rms(c)
DAV:  17    -0.298731739773E+04    0.23995E-03   -0.11262E-03  7065   0.668E-02    0.843E-02
DAV:  18    -0.298731739435E+04    0.33750E-05   -0.23575E-04  4350   0.340E-02
   1 F= -.29873174E+04 E0= -.29873174E+04  d E =-.228611E-13
```

VASP's list of core levels for the supercell without the hole has it at -516.8264 eV. So the hole adds (-2987.317) − (-2857.928) + (-516.826) + 0.291 = -645.924 eV to the level's depth.

A hole in K1's 2p shell, on a 2×2×2 mesh. The settings with the hole are below, and then the last cycles without it and with it.

```
ENCUT = 450
LREAL = Auto
NBANDS = 431
ISMEAR = 0
SIGMA = 0.03
NELECT = 818.0
METAGGA = R2SCAN
ICORELEVEL = 2
CLNT = 2
CLN = 2
CLL = 1
CLZ = 1

       N       E                     dE             d eps       ncg     rms          rms(c)
DAV:   7    -0.286046683703E+04   -0.88397E-04   -0.14703E-03  7440   0.758E-02    0.675E-02
DAV:   8    -0.286046691929E+04   -0.82265E-04   -0.23303E-04  4024   0.399E-02
   1 F= -.28604669E+04 E0= -.28604669E+04  d E =-.114521E-18
the core state eigenenergies are
  85-  1s  -3552.3049  2s   -356.8203  2p   -283.7731

       N       E                     dE             d eps       ncg     rms          rms(c)
DAV:  17    -0.299981877161E+04   -0.13894E-03   -0.16352E-03  7104   0.614E-02    0.105E-01
DAV:  18    -0.299981876120E+04    0.10414E-04   -0.45640E-05  4032   0.201E-02
   1 F= -.29998188E+04 E0= -.29998188E+04  d E =-.211560E-16
```

VASP's list of core levels for the supercell without the hole has it at -283.7731 eV. So the hole adds (-2999.819) − (-2860.467) + (-283.773) + 0.291 = -422.834 eV to the level's depth.

A hole in K2's 2p shell, on a 2×2×2 mesh. The settings with the hole are below, and then the last cycles without it and with it.

```
ENCUT = 450
LREAL = Auto
NBANDS = 431
ISMEAR = 0
SIGMA = 0.03
NELECT = 818.0
METAGGA = R2SCAN
ICORELEVEL = 2
CLNT = 2
CLN = 2
CLL = 1
CLZ = 1

       N       E                     dE             d eps       ncg     rms          rms(c)
DAV:   7    -0.286049525588E+04   -0.53887E-04   -0.17081E-03  7400   0.848E-02    0.676E-02
DAV:   8    -0.286049534109E+04   -0.85204E-04   -0.26749E-04  4120   0.425E-02
   1 F= -.28604953E+04 E0= -.28604953E+04  d E =-.115036E-13
the core state eigenenergies are
  85-  1s  -3551.6248  2s   -356.1518  2p   -283.1034

       N       E                     dE             d eps       ncg     rms          rms(c)
DAV:  16    -0.300061632481E+04   -0.10182E-03   -0.18545E-03  7112   0.793E-02    0.109E-01
DAV:  17    -0.300061633536E+04   -0.10541E-04   -0.11013E-04  4096   0.280E-02
   1 F= -.30006163E+04 E0= -.30006163E+04  d E =-.136125E-29
```

VASP's list of core levels for the supercell without the hole has it at -283.1034 eV. So the hole adds (-3000.616) − (-2860.495) + (-283.103) + 0.291 = -422.933 eV to the level's depth.

A hole in Pb1's 4f shell, on a 2×2×2 mesh. The settings with the hole are below, and then the last cycles without it and with it.

```
ENCUT = 450
LREAL = Auto
NBANDS = 436
ISMEAR = 0
SIGMA = 0.03
NELECT = 828.0
METAGGA = R2SCAN
ICORELEVEL = 2
CLNT = 3
CLN = 4
CLL = 3
CLZ = 1

       N       E                     dE             d eps       ncg     rms          rms(c)
DAV:   7    -0.285752967471E+04    0.19546E-03   -0.48566E-03  7508   0.129E-01    0.976E-02
DAV:   8    -0.285752964099E+04    0.33716E-04   -0.12618E-03  8928   0.829E-02
   1 F= -.28575296E+04 E0= -.28575296E+04  d E =-.382321E-19
the core state eigenenergies are
 109-  1s -88308.6785  2s -15833.8907  2p -13588.6616  3s  -3816.8862  3p  -3171.4473
       3d  -2515.2889  4s   -871.6814  4p   -659.0885  4d   -412.8638  4f   -141.0013
       5p    -85.7456  5p    -85.7456

       N       E                     dE             d eps       ncg     rms          rms(c)
DAV:  17    -0.312837475756E+04    0.34158E-03   -0.47464E-04  5360   0.948E-02    0.638E-02
DAV:  18    -0.312837476366E+04   -0.61014E-05   -0.12061E-03  7448   0.839E-02
   1 F= -.31283748E+04 E0= -.31283748E+04  d E =-.114561E-28
```

VASP's list of core levels for the supercell without the hole has it at -141.0013 eV. So the hole adds (-3128.375) − (-2857.530) + (-141.001) + 0.291 = -411.555 eV to the level's depth.

A hole in Pb2's 4f shell, on a 2×2×2 mesh. The settings with the hole are below, and then the last cycles without it and with it.

```
ENCUT = 450
LREAL = Auto
NBANDS = 436
ISMEAR = 0
SIGMA = 0.03
NELECT = 828.0
METAGGA = R2SCAN
ICORELEVEL = 2
CLNT = 3
CLN = 4
CLL = 3
CLZ = 1

       N       E                     dE             d eps       ncg     rms          rms(c)
DAV:   7    -0.285750742297E+04    0.13082E-03   -0.48704E-03  7780   0.131E-01    0.101E-01
DAV:   8    -0.285750737648E+04    0.46491E-04   -0.12419E-03  9048   0.790E-02
   1 F= -.28575074E+04 E0= -.28575074E+04  d E =-.258250E-23
the core state eigenenergies are
 109-  1s -88308.5728  2s -15833.7876  2p -13588.5584  3s  -3816.7845  3p  -3171.3457
       3d  -2515.1871  4s   -871.5817  4p   -658.9891  4d   -412.7646  4f   -140.9023
       5p    -85.6512  5p    -85.6512

       N       E                     dE             d eps       ncg     rms          rms(c)
DAV:  16    -0.312840857712E+04    0.19284E-03   -0.32576E-03  9096   0.130E-01    0.953E-02
DAV:  17    -0.312840857148E+04    0.56393E-05   -0.54111E-04  5724   0.496E-02
   1 F= -.31284086E+04 E0= -.31284086E+04  d E =-.790267E-16
```

VASP's list of core levels for the supercell without the hole has it at -140.9023 eV. So the hole adds (-3128.409) − (-2857.507) + (-140.902) + 0.291 = -411.512 eV to the level's depth.

| Site | Depth (eV) | Hole taken from | What it adds (eV) | Sum (eV) |
| --- | --- | --- | --- | --- |
| O1 | 516.822 | O1 | -645.893 | -129.071 |
| O2 | 517.221 | O2 | -645.924 | -128.704 |
| O3 | 516.906 | O1 | -645.893 | -128.987 |
| O4 | 517.226 | O2 | -645.924 | -128.699 |
| O5 | 517.405 | O2 | -645.924 | -128.520 |
| O6 | 516.746 | O1 | -645.893 | -129.147 |
| O7 | 517.368 | O2 | -645.924 | -128.556 |
| K1 | 284.359 | K1 | -422.834 | -138.475 |
| K2 | 283.688 | K2 | -422.933 | -139.245 |
| Pb1 | 141.486 | Pb1 | -411.555 | -270.069 |
| Pb2 | 141.380 | Pb2 | -411.512 | -270.133 |
| Pb3 | 141.286 | Pb1 | -411.555 | -270.269 |

### KPbO2, a competing phase

Within 0.02 Å its space group is P-1, and its cell of 16 atoms has these vectors in Å, which fix x, y and z: a₁ = (6.3519, -0.0532, -0.0078); a₂ = (-1.8141, 6.7316, -0.0092); a₃ = (-0.5312, -3.6891, 6.4498). Each atom's number in VASP's tables for this cell (a supercell has its own), its site and its fractional coordinates are:

(This output is printed above, under “NMR shieldings of K2AgPb3AuO6, polymorph F3”.)

(This table is printed above, under “NMR shieldings of K2AgPb3AuO6, polymorph F3”.)

The ground state in r²SCAN, on a 4×4×4 mesh, where the highest filled level is at 2.7856 and the lowest empty one at 4.6732 eV. Its core levels, by atom, are:

```
       N       E                     dE             d eps       ncg     rms          rms(c)
DAV:   8    -0.328031796549E+03    0.28440E-05   -0.11538E-05  6304   0.581E-02
   1 F= -.32803180E+03 E0= -.32803180E+03  d E =-.109966E-29

the core state eigenenergies are
   1-  1s   -514.4802
   2-  1s   -514.4802
   3-  1s   -514.5711
   4-  1s   -514.5711
   5-  1s   -514.8340
   6-  1s   -514.8340
   7-  1s   -514.4456
   8-  1s   -514.4456
   9-  1s  -3550.6023  2s   -355.1275  2p   -282.0792
  10-  1s  -3550.9121  2s   -355.4312  2p   -282.3836
  11-  1s  -3550.6023  2s   -355.1275  2p   -282.0792
  12-  1s  -3550.9121  2s   -355.4312  2p   -282.3836
  13-  1s -88306.8389  2s -15832.1040  2p -13586.8770  3s  -3815.0572  3p  -3169.6175
       3d  -2513.4679  4s   -869.7940  4p   -657.1978  4d   -410.9717  4f   -139.1029
       5p    -83.7103  5p    -83.7103
  14-  1s -88306.8389  2s -15832.1040  2p -13586.8770  3s  -3815.0572  3p  -3169.6175
       3d  -2513.4679  4s   -869.7940  4p   -657.1978  4d   -410.9717  4f   -139.1029
       5p    -83.7103  5p    -83.7103
  15-  1s -88306.8389  2s -15832.0496  2p -13586.8212  3s  -3815.0310  3p  -3169.5919
       3d  -2513.4355  4s   -869.8054  4p   -657.2106  4d   -410.9843  4f   -139.1197
       5p    -83.8212  5p    -83.8212
  16-  1s -88306.8389  2s -15832.0496  2p -13586.8212  3s  -3815.0310  3p  -3169.5919
       3d  -2513.4355  4s   -869.8054  4p   -657.2106  4d   -410.9843  4f   -139.1197
       5p    -83.8212  5p    -83.8212
```

The ground state in LAK, on a 4×4×4 mesh, where the highest filled level is at 2.9760 and the lowest empty one at 4.9416 eV. Its core levels, by atom, are:

```
       N       E                     dE             d eps       ncg     rms          rms(c)
DAV:  10     0.156242178675E+03   -0.20553E-05   -0.88826E-06  6048   0.292E-02
   1 F= 0.15624218E+03 E0= 0.15624218E+03  d E =-.506396E-15

the core state eigenenergies are
   1-  1s   -514.9227
   2-  1s   -514.9227
   3-  1s   -515.0211
   4-  1s   -515.0211
   5-  1s   -515.2321
   6-  1s   -515.2321
   7-  1s   -514.8726
   8-  1s   -514.8726
   9-  1s  -3556.5563  2s   -358.0386  2p   -285.0326
  10-  1s  -3556.8872  2s   -358.3641  2p   -285.3586
  11-  1s  -3556.5563  2s   -358.0386  2p   -285.0326
  12-  1s  -3556.8872  2s   -358.3641  2p   -285.3586
  13-  1s -88341.3925  2s -15854.4160  2p -13611.4277  3s  -3825.1872  3p  -3180.3447
       3d  -2525.5307  4s   -874.5658  4p   -661.9038  4d   -415.7906  4f   -143.4433
       5p    -85.2199  5p    -85.2199
  14-  1s -88341.3925  2s -15854.4160  2p -13611.4277  3s  -3825.1872  3p  -3180.3447
       3d  -2525.5307  4s   -874.5658  4p   -661.9038  4d   -415.7906  4f   -143.4433
       5p    -85.2199  5p    -85.2199
  15-  1s -88341.3710  2s -15854.3360  2p -13611.3463  3s  -3825.1457  3p  -3180.3042
       3d  -2525.4822  4s   -874.5760  4p   -661.9144  4d   -415.8007  4f   -143.4624
       5p    -85.4185  5p    -85.4185
  16-  1s -88341.3710  2s -15854.3360  2p -13611.3463  3s  -3825.1457  3p  -3180.3042
       3d  -2525.4822  4s   -874.5760  4p   -661.9144  4d   -415.8007  4f   -143.4624
       5p    -85.4185  5p    -85.4185
```

A level's depth is the highest filled level less its own energy:

| Site | Shell | Depth in r²SCAN (eV) | Depth in LAK (eV) |
| --- | --- | --- | --- |
| O1 | 1s | 517.266 | 517.899 |
| O2 | 1s | 517.357 | 517.997 |
| O3 | 1s | 517.620 | 518.208 |
| O4 | 1s | 517.231 | 517.849 |
| K1 | 2p | 284.865 | 288.009 |
| K2 | 2p | 285.169 | 288.335 |
| Pb1 | 4f | 141.888 | 146.419 |
| Pb2 | 4f | 141.905 | 146.438 |

Its holes are made in a supercell of 64 atoms, in which a hole's images lie at least 10.1 Å away. The electron leaves the cell, whose charge a uniform background cancels.

The charge's images are screened by the electrons' permittivity, which r²SCAN gives, for independent particles and at zero frequency, as:

```
  frequency dependent      REAL DIELECTRIC FUNCTION (independent particle, no local field effects) density-density
     E(ev)        X           Y           Z          XY          YZ          ZX
  --------------------------------------------------------------------------------------------------------------
    0.000000    4.919589    4.925094    4.853646    0.081438    0.111114    0.276082
```

With it, Ewald's sum for a point charge in this supercell gives 0.409 eV, which the images have taken off the hole's energy and is added back.

A hole in O2's 1s shell, on a 3×3×2 mesh. The settings with the hole are below, and then the last cycles without it and with it.

```
ENCUT = 450
LREAL = Auto
NBANDS = 194
ISMEAR = 0
SIGMA = 0.03
METAGGA = R2SCAN
ICORELEVEL = 2
CLNT = 1
CLN = 1
CLL = 0
CLZ = 1
NELECT = 368.0

       N       E                     dE             d eps       ncg     rms          rms(c)
DAV:   7    -0.127696908588E+04   -0.47665E-04   -0.10004E-03  4558   0.106E-01    0.813E-02
DAV:   8    -0.127696913755E+04   -0.51671E-04   -0.20167E-04  2880   0.487E-02
   1 F= -.12769691E+04 E0= -.12769691E+04  d E =-.815430E-11
the core state eigenenergies are
   1-  1s   -516.7668

       N       E                     dE             d eps       ncg     rms          rms(c)
DAV:  13    -0.140644395017E+04   -0.12323E-04   -0.10411E-03  4088   0.105E-01    0.147E-01
DAV:  14    -0.140644398658E+04   -0.36411E-04   -0.18710E-04  2856   0.560E-02
   1 F= -.14064440E+04 E0= -.14064440E+04  d E =-.108939E-12
```

VASP's list of core levels for the supercell without the hole has it at -516.7668 eV. So the hole adds (-1406.444) − (-1276.969) + (-516.767) + 0.409 = -645.833 eV to the level's depth.

A hole in O3's 1s shell, on a 3×3×2 mesh. The settings with the hole are below, and then the last cycles without it and with it.

```
ENCUT = 450
LREAL = Auto
NBANDS = 194
ISMEAR = 0
SIGMA = 0.03
METAGGA = R2SCAN
ICORELEVEL = 2
CLNT = 1
CLN = 1
CLL = 0
CLZ = 1
NELECT = 368.0

       N       E                     dE             d eps       ncg     rms          rms(c)
DAV:   8    -0.127696697438E+04   -0.78511E-04   -0.14150E-04  2416   0.475E-02    0.339E-02
DAV:   9    -0.127696702085E+04   -0.46466E-04   -0.77493E-05  2192   0.299E-02
   1 F= -.12769670E+04 E0= -.12769670E+04  d E =-.306574E-15
the core state eigenenergies are
   1-  1s   -517.0486

       N       E                     dE             d eps       ncg     rms          rms(c)
DAV:  15    -0.140633932538E+04    0.91480E-04   -0.68830E-04  3752   0.807E-02    0.168E-01
DAV:  16    -0.140633928916E+04    0.36211E-04   -0.21500E-04  2800   0.568E-02
   1 F= -.14063393E+04 E0= -.14063393E+04  d E =-.636323E-17
```

VASP's list of core levels for the supercell without the hole has it at -517.0486 eV. So the hole adds (-1406.339) − (-1276.967) + (-517.049) + 0.409 = -646.012 eV to the level's depth.

A hole in O4's 1s shell, on a 3×3×2 mesh. The settings with the hole are below, and then the last cycles without it and with it.

```
ENCUT = 450
LREAL = Auto
NBANDS = 194
ISMEAR = 0
SIGMA = 0.03
METAGGA = R2SCAN
ICORELEVEL = 2
CLNT = 1
CLN = 1
CLL = 0
CLZ = 1
NELECT = 368.0

       N       E                     dE             d eps       ncg     rms          rms(c)
DAV:   7    -0.127697018872E+04   -0.47093E-04   -0.13555E-03  4504   0.122E-01    0.798E-02
DAV:   8    -0.127697024937E+04   -0.60651E-04   -0.17365E-04  2616   0.471E-02
   1 F= -.12769702E+04 E0= -.12769702E+04  d E =-.896554E-11
the core state eigenenergies are
   1-  1s   -516.6373

       N       E                     dE             d eps       ncg     rms          rms(c)
DAV:  14    -0.140658243390E+04   -0.10855E-03   -0.10837E-03  3920   0.785E-02    0.171E-01
DAV:  15    -0.140658246968E+04   -0.35779E-04   -0.68556E-05  2560   0.346E-02
   1 F= -.14065825E+04 E0= -.14065825E+04  d E =-.527139E-12
```

VASP's list of core levels for the supercell without the hole has it at -516.6373 eV. So the hole adds (-1406.582) − (-1276.970) + (-516.637) + 0.409 = -645.841 eV to the level's depth.

A hole in K1's 2p shell, on a 3×3×2 mesh. The settings with the hole are below, and then the last cycles without it and with it.

```
ENCUT = 450
LREAL = Auto
NBANDS = 195
ISMEAR = 0
SIGMA = 0.03
NELECT = 370.0
METAGGA = R2SCAN
ICORELEVEL = 2
CLNT = 2
CLN = 2
CLL = 1
CLZ = 1

       N       E                     dE             d eps       ncg     rms          rms(c)
DAV:   7    -0.127954431449E+04    0.13908E-03   -0.17778E-03  4316   0.118E-01    0.201E-01
DAV:   8    -0.127954430282E+04    0.11668E-04   -0.24936E-04  3216   0.611E-02
   1 F= -.12795443E+04 E0= -.12795443E+04  d E =-.645716E-15
the core state eigenenergies are
  33-  1s  -3552.5565  2s   -357.0857  2p   -284.0371

       N       E                     dE             d eps       ncg     rms          rms(c)
DAV:  15    -0.141893427799E+04    0.11937E-03   -0.61859E-04  4096   0.717E-02    0.187E-01
DAV:  16    -0.141893423423E+04    0.43759E-04   -0.13323E-04  2664   0.383E-02
   1 F= -.14189342E+04 E0= -.14189342E+04  d E =-.258584E-12
```

VASP's list of core levels for the supercell without the hole has it at -284.0371 eV. So the hole adds (-1418.934) − (-1279.544) + (-284.037) + 0.409 = -423.018 eV to the level's depth.

A hole in K2's 2p shell, on a 3×3×2 mesh. The settings with the hole are below, and then the last cycles without it and with it.

```
ENCUT = 450
LREAL = Auto
NBANDS = 195
ISMEAR = 0
SIGMA = 0.03
NELECT = 370.0
METAGGA = R2SCAN
ICORELEVEL = 2
CLNT = 2
CLN = 2
CLL = 1
CLZ = 1

       N       E                     dE             d eps       ncg     rms          rms(c)
DAV:   7    -0.127953648018E+04    0.79023E-04   -0.19844E-03  4696   0.117E-01    0.211E-01
DAV:   8    -0.127953646308E+04    0.17099E-04   -0.18348E-04  2744   0.541E-02
   1 F= -.12795365E+04 E0= -.12795365E+04  d E =-.449446E-28
the core state eigenenergies are
  33-  1s  -3552.8739  2s   -357.3974  2p   -284.3493

       N       E                     dE             d eps       ncg     rms          rms(c)
DAV:  18    -0.141864382975E+04    0.96863E-04   -0.49286E-04  4020   0.723E-02    0.838E-02
DAV:  19    -0.141864381683E+04    0.12925E-04   -0.75754E-05  2376   0.370E-02
   1 F= -.14186438E+04 E0= -.14186438E+04  d E =-.384843E-13
```

VASP's list of core levels for the supercell without the hole has it at -284.3493 eV. So the hole adds (-1418.644) − (-1279.536) + (-284.349) + 0.409 = -423.048 eV to the level's depth.

A hole in Pb1's 4f shell, on a 3×3×2 mesh. The settings with the hole are below, and then the last cycles without it and with it.

```
ENCUT = 450
LREAL = Auto
NBANDS = 200
ISMEAR = 0
SIGMA = 0.03
NELECT = 380.0
METAGGA = R2SCAN
ICORELEVEL = 2
CLNT = 3
CLN = 4
CLL = 3
CLZ = 1

       N       E                     dE             d eps       ncg     rms          rms(c)
DAV:   7    -0.127663140052E+04   -0.79993E-04   -0.15734E-03  5416   0.110E-01    0.853E-02
DAV:   8    -0.127663143676E+04   -0.36238E-04   -0.16569E-04  2968   0.569E-02
   1 F= -.12766314E+04 E0= -.12766314E+04  d E =-.498632E-37
the core state eigenenergies are
  49-  1s -88308.9777  2s -15834.2458  2p -13589.0186  3s  -3817.2030  3p  -3171.7634
       3d  -2515.6133  4s   -871.9457  4p   -659.3502  4d   -413.1247  4f   -141.2563
       5p    -85.8720  5p    -85.8720

       N       E                     dE             d eps       ncg     rms          rms(c)
DAV:  12    -0.154718866134E+04    0.77468E-04   -0.33645E-04  3672   0.700E-02    0.739E-02
DAV:  13    -0.154718859776E+04    0.63581E-04   -0.51226E-04  4264   0.916E-02
   1 F= -.15471886E+04 E0= -.15471886E+04  d E =-.947767E-24
```

VASP's list of core levels for the supercell without the hole has it at -141.2563 eV. So the hole adds (-1547.189) − (-1276.631) + (-141.256) + 0.409 = -411.404 eV to the level's depth.

A hole in Pb2's 4f shell, on a 3×3×2 mesh. The settings with the hole are below, and then the last cycles without it and with it.

```
ENCUT = 450
LREAL = Auto
NBANDS = 200
ISMEAR = 0
SIGMA = 0.03
NELECT = 380.0
METAGGA = R2SCAN
ICORELEVEL = 2
CLNT = 3
CLN = 4
CLL = 3
CLZ = 1

       N       E                     dE             d eps       ncg     rms          rms(c)
DAV:   7    -0.127656070162E+04   -0.11955E-03   -0.14806E-03  4872   0.108E-01    0.132E-01
DAV:   8    -0.127656067722E+04    0.24399E-04   -0.16066E-04  2736   0.487E-02
   1 F= -.12765607E+04 E0= -.12765607E+04  d E =-.491957E-29
the core state eigenenergies are
  49-  1s -88308.9697  2s -15834.1839  2p -13588.9553  3s  -3817.1695  3p  -3171.7305
       3d  -2515.5736  4s   -871.9504  4p   -659.3563  4d   -413.1306  4f   -141.2665
       5p    -85.9765  5p    -85.9765

       N       E                     dE             d eps       ncg     rms          rms(c)
DAV:  12    -0.154730776445E+04    0.14029E-03   -0.99889E-04  4968   0.130E-01    0.590E-02
DAV:  13    -0.154730774833E+04    0.16121E-04   -0.27691E-04  3360   0.608E-02
   1 F= -.15473077E+04 E0= -.15473077E+04  d E =-.128089E-72
```

VASP's list of core levels for the supercell without the hole has it at -141.2665 eV. So the hole adds (-1547.308) − (-1276.561) + (-141.267) + 0.409 = -411.605 eV to the level's depth.

| Site | Depth (eV) | Hole taken from | What it adds (eV) | Sum (eV) |
| --- | --- | --- | --- | --- |
| O1 | 517.266 | O4 | -645.841 | -128.575 |
| O2 | 517.357 | O2 | -645.833 | -128.476 |
| O3 | 517.620 | O3 | -646.012 | -128.392 |
| O4 | 517.231 | O4 | -645.841 | -128.609 |
| K1 | 284.865 | K1 | -423.018 | -138.153 |
| K2 | 285.169 | K2 | -423.048 | -137.878 |
| Pb1 | 141.888 | Pb1 | -411.404 | -269.516 |
| Pb2 | 141.905 | Pb2 | -411.605 | -269.699 |

### AgAu, a competing phase

Within 0.02 Å its space group is P4/mmm, and its cell of 2 atoms has these vectors in Å, which fix x, y and z: a₁ = (2.8978, 0.0000, 0.0000); a₂ = (0.0000, 2.8978, 0.0000); a₃ = (0.0000, 0.0000, 4.0718). Each atom's number in VASP's tables for this cell (a supercell has its own), its site and its fractional coordinates are:

```
  1 Ag1   0.50000 0.50000 0.50000
  2 Au1   0.00000 0.00000 0.00000
```

(This table is printed above, under “Field gradients at the nuclei of K2AgPb3AuO6, polymorph F3”.)

The ground state in r²SCAN, on a 11×11×8 mesh, where the Fermi level is at 8.0116 eV. Its core levels, by atom, are:

```
       N       E                     dE             d eps       ncg     rms          rms(c)
DAV:   7    -0.692975152839E+02    0.18356E-06   -0.38589E-07  5080   0.172E-02
   1 F= -.69297515E+02 E0= -.69296308E+02  d E =-.241533E-02

the core state eigenenergies are
   1-  1s -25424.5369  2s  -3758.0289  2p  -3375.6961  3s   -690.7477  3p   -563.9162
       3d   -363.8598
   2-  1s -80952.6702  2s -14318.7282  2p -12385.5445  3s  -3392.6212  3p  -2830.3231
       3d  -2231.5737  4s   -741.0587  4p   -555.6284  4d   -332.7370  4f    -84.9783
```

The ground state in LAK, on a 11×11×8 mesh, where the Fermi level is at 8.4961 eV. Its core levels, by atom, are:

```
       N       E                     dE             d eps       ncg     rms          rms(c)
DAV:   9     0.856788953824E+02   -0.84369E-07   -0.53924E-07  4216   0.139E-02
   1 F= 0.85678895E+02 E0= 0.85680124E+02  d E =-.245749E-02

the core state eigenenergies are
   1-  1s -25445.4876  2s  -3769.3498  2p  -3388.0721  3s   -695.0901  3p   -568.2723
       3d   -368.4669
   2-  1s -80986.3422  2s -14339.8657  2p -12408.7643  3s  -3401.8709  3p  -2840.1201
       3d  -2242.6935  4s   -745.2642  4p   -559.7762  4d   -336.9289  4f    -88.5287
```

A level's depth is the Fermi level less its own energy:

| Site | Shell | Depth in r²SCAN (eV) | Depth in LAK (eV) |
| --- | --- | --- | --- |
| Ag1 | 3d | 371.871 | 376.963 |
| Au1 | 4f | 92.990 | 97.025 |

Its holes are made in a supercell of 34 atoms, in which a hole's images lie at least 8.6 Å away. It has no gap, so the electron stays in the cell, at the Fermi level.

A hole in Ag1's 3d shell, on a 4×4×4 mesh. The settings with the hole are below, and then the last cycles without it and with it.

```
ENCUT = 450
LREAL = Auto
NBANDS = 207
ISMEAR = 0
SIGMA = 0.1
NELECT = 383.0
METAGGA = R2SCAN
ICORELEVEL = 2
CLNT = 1
CLN = 3
CLL = 2
CLZ = 1

       N       E                     dE             d eps       ncg     rms          rms(c)
DAV:   7    -0.122369611572E+04   -0.13156E-03   -0.18156E-03 22629   0.135E-01    0.431E-02
DAV:   8    -0.122369609743E+04    0.18290E-04   -0.40983E-05  8478   0.126E-01
   1 F= -.12236961E+04 E0= -.12236745E+04  d E =-.432886E-01
the core state eigenenergies are
   1-  1s -25423.4793  2s  -3757.0048  2p  -3374.6671  3s   -689.7814  3p   -562.9499
       3d   -362.8891

       N       E                     dE             d eps       ncg     rms          rms(c)
DAV:   9    -0.164677308431E+04    0.12377E-03   -0.75304E-04 19640   0.120E-01    0.574E-02
DAV:  10    -0.164677310679E+04   -0.22483E-04   -0.19970E-04 10945   0.676E-02
   1 F= -.16467731E+04 E0= -.16467486E+04  d E =-.490253E-01
```

VASP's list of core levels for the supercell without the hole has it at -362.8891 eV, and that run has its Fermi level at 8.8054 eV. So the hole adds (-1646.749) − (-1223.674) + (-362.889) − (8.805) = -794.769 eV to the level's depth.

A hole in Au1's 4f shell, on a 4×4×4 mesh. The settings with the hole are below, and then the last cycles without it and with it.

```
ENCUT = 450
LREAL = Auto
NBANDS = 207
ISMEAR = 0
SIGMA = 0.1
NELECT = 383.0
METAGGA = R2SCAN
ICORELEVEL = 2
CLNT = 2
CLN = 4
CLL = 3
CLZ = 1

       N       E                     dE             d eps       ncg     rms          rms(c)
DAV:   8    -0.122510544878E+04    0.42218E-04   -0.31357E-05  8695   0.980E-02    0.481E-02
DAV:   9    -0.122510542968E+04    0.19102E-04   -0.46365E-05  9128   0.798E-02
   1 F= -.12251054E+04 E0= -.12250838E+04  d E =-.432958E-01
the core state eigenenergies are
  18-  1s -80951.7821  2s -14317.8410  2p -12384.6573  3s  -3391.7314  3p  -2829.4333
       3d  -2230.6844  4s   -740.1648  4p   -554.7340  4d   -331.8422  4f    -84.0825

       N       E                     dE             d eps       ncg     rms          rms(c)
DAV:   9    -0.158986831523E+04   -0.42117E-05   -0.15422E-03 16328   0.112E-01    0.426E-01
DAV:  10    -0.158986831508E+04    0.15028E-06   -0.24590E-04 18376   0.814E-02
   1 F= -.15898683E+04 E0= -.15898435E+04  d E =-.496273E-01
```

VASP's list of core levels for the supercell without the hole has it at -84.0825 eV, and that run has its Fermi level at 8.8212 eV. So the hole adds (-1589.844) − (-1225.084) + (-84.082) − (8.821) = -457.663 eV to the level's depth.

| Site | Depth (eV) | Hole taken from | What it adds (eV) | Sum (eV) |
| --- | --- | --- | --- | --- |
| Ag1 | 371.871 | Ag1 | -794.769 | -422.897 |
| Au1 | 92.990 | Au1 | -457.663 | -364.674 |

### PbO, a competing phase

This crystal would need a supercell of 320 atoms, which wasn't run.

### Shifts

The mean of O's sums in K2Pb3O7, weighted by atoms, is -128.812 eV. So O1's line lies at -127.863 − (-128.812) = +0.95 eV from it. The column without the hole is the same difference of the depths alone, and the error bar is how much that changes in LAK.

| Element | Reference | Mean of its sums (eV) |
| --- | --- | --- |
| O | K2Pb3O7 | -128.812 |
| K | K2Pb3O7 | -138.860 |
| Ag | AgAu | -422.897 |
| Au | AgAu | -364.674 |
| Pb | K2Pb3O7 | -270.157 |

| Line | Phase | Site | Atoms | Reference | Shift (eV) | That shell's level, without the hole (eV) | Own hole |
| --- | --- | --- | --- | --- | --- | --- | --- |
| O 1s | F3-20 | O1 | 1 | K2Pb3O7 | +0.95 ± 0.02 | +1.00 | no |
| O 1s | F3-20 | O2 | 1 | K2Pb3O7 | +0.98 ± 0.04 | +1.03 | no |
| O 1s | F3-20 | O3 | 1 | K2Pb3O7 | +0.71 ± 0.05 | +0.79 | no |
| O 1s | F3-20 | O4 | 1 | K2Pb3O7 | +0.77 ± 0.07 | +0.85 | no |
| O 1s | F3-20 | O5 | 1 | K2Pb3O7 | +0.87 ± 0.01 | +0.83 | yes |
| O 1s | F3-20 | O6 | 1 | K2Pb3O7 | +0.91 ± 0.03 | +0.87 | no |
| O 1s | F3-20 | O7 | 1 | K2Pb3O7 | +0.99 ± 0.05 | +1.05 | no |
| O 1s | F3-20 | O8 | 1 | K2Pb3O7 | +1.09 ± 0.03 | +1.15 | yes |
| O 1s | F3-20 | O9 | 1 | K2Pb3O7 | +0.77 ± 0.06 | +0.85 | no |
| O 1s | F3-20 | O10 | 1 | K2Pb3O7 | +1.05 ± 0.04 | +1.11 | no |
| O 1s | F3-20 | O11 | 1 | K2Pb3O7 | +0.89 ± <0.01 | +0.86 | no |
| O 1s | F3-20 | O12 | 1 | K2Pb3O7 | +0.95 ± 0.01 | +0.92 | no |
| O 1s | F3-20 | O13 | 1 | K2Pb3O7 | +0.81 ± 0.07 | +0.89 | yes |
| O 1s | F3-20 | O14 | 1 | K2Pb3O7 | +0.79 ± 0.06 | +0.87 | no |
| O 1s | F3-20 | O15 | 1 | K2Pb3O7 | +1.07 ± 0.04 | +1.13 | no |
| O 1s | F3-20 | O16 | 1 | K2Pb3O7 | +1.01 ± 0.03 | +1.06 | no |
| O 1s | F3-20 | O17 | 1 | K2Pb3O7 | +0.95 ± 0.01 | +0.92 | no |
| O 1s | F3-20 | O18 | 1 | K2Pb3O7 | +0.90 ± 0.02 | +0.87 | no |
| O 1s | F3-20 | O19 | 1 | K2Pb3O7 | +0.81 ± 0.06 | +0.89 | no |
| O 1s | F3-20 | O20 | 1 | K2Pb3O7 | +0.69 ± 0.06 | +0.78 | yes |
| O 1s | F3-20 | O21 | 1 | K2Pb3O7 | +1.01 ± 0.04 | +1.07 | no |
| O 1s | F3-20 | O22 | 1 | K2Pb3O7 | +0.73 ± 0.06 | +0.82 | no |
| O 1s | F3-20 | O23 | 1 | K2Pb3O7 | +0.93 ± 0.01 | +0.90 | no |
| O 1s | F3-20 | O24 | 1 | K2Pb3O7 | +0.87 ± 0.01 | +0.83 | no |
| O 1s | K2Pb3O7 | O1 | 4 | K2Pb3O7 | -0.26 ± 0.01 | -0.28 | yes |
| O 1s | K2Pb3O7 | O2 | 4 | K2Pb3O7 | +0.11 ± 0.01 | +0.12 | yes |
| O 1s | K2Pb3O7 | O3 | 4 | K2Pb3O7 | -0.18 ± 0.02 | -0.19 | no |
| O 1s | K2Pb3O7 | O4 | 4 | K2Pb3O7 | +0.11 ± 0.01 | +0.13 | no |
| O 1s | K2Pb3O7 | O5 | 4 | K2Pb3O7 | +0.29 ± 0.02 | +0.31 | no |
| O 1s | K2Pb3O7 | O6 | 4 | K2Pb3O7 | -0.34 ± 0.02 | -0.35 | no |
| O 1s | K2Pb3O7 | O7 | 4 | K2Pb3O7 | +0.26 ± 0.01 | +0.27 | no |
| O 1s | KPbO2 | O1 | 2 | K2Pb3O7 | +0.24 ± 0.03 | +0.17 | no |
| O 1s | KPbO2 | O2 | 2 | K2Pb3O7 | +0.34 ± 0.04 | +0.26 | yes |
| O 1s | KPbO2 | O3 | 2 | K2Pb3O7 | +0.42 ± 0.01 | +0.52 | yes |
| O 1s | KPbO2 | O4 | 2 | K2Pb3O7 | +0.20 ± 0.02 | +0.13 | yes |
| K 2p | F3-20 | K1 | 1 | K2Pb3O7 | +1.48 ± 0.05 | +1.60 | no |
| K 2p | F3-20 | K2 | 1 | K2Pb3O7 | +1.11 ± 0.08 | +1.39 | yes |
| K 2p | F3-20 | K3 | 1 | K2Pb3O7 | +1.56 ± 0.06 | +1.68 | yes |
| K 2p | F3-20 | K4 | 1 | K2Pb3O7 | +1.13 ± 0.09 | +1.42 | no |
| K 2p | F3-20 | K5 | 1 | K2Pb3O7 | +1.51 ± 0.05 | +1.63 | no |
| K 2p | F3-20 | K6 | 1 | K2Pb3O7 | +1.17 ± 0.09 | +1.45 | no |
| K 2p | F3-20 | K7 | 1 | K2Pb3O7 | +1.47 ± 0.04 | +1.59 | no |
| K 2p | F3-20 | K8 | 1 | K2Pb3O7 | +1.17 ± 0.08 | +1.45 | no |
| K 2p | K2Pb3O7 | K1 | 4 | K2Pb3O7 | +0.39 ± 0.01 | +0.34 | yes |
| K 2p | K2Pb3O7 | K2 | 4 | K2Pb3O7 | -0.39 ± 0.01 | -0.34 | yes |
| K 2p | KPbO2 | K1 | 2 | K2Pb3O7 | +0.71 ± 0.06 | +0.84 | yes |
| K 2p | KPbO2 | K2 | 2 | K2Pb3O7 | +0.98 ± 0.08 | +1.15 | yes |
| Ag 3d | F3-20 | Ag1 | 1 | AgAu | -0.75 ± 0.11 | -1.62 | yes |
| Ag 3d | F3-20 | Ag2 | 1 | AgAu | -0.81 ± 0.13 | -1.68 | yes |
| Ag 3d | F3-20 | Ag3 | 1 | AgAu | -0.75 ± 0.14 | -1.62 | no |
| Ag 3d | F3-20 | Ag4 | 1 | AgAu | -0.72 ± 0.11 | -1.59 | no |
| Au 4f | F3-20 | Au1 | 1 | AgAu | -0.63 ± 0.05 | -1.43 | yes |
| Au 4f | F3-20 | Au2 | 1 | AgAu | -0.67 ± 0.06 | -1.45 | yes |
| Au 4f | F3-20 | Au3 | 1 | AgAu | -0.64 ± 0.06 | -1.43 | no |
| Au 4f | F3-20 | Au4 | 1 | AgAu | -0.59 ± 0.05 | -1.40 | no |
| Pb 4f | F3-20 | Pb1 | 1 | K2Pb3O7 | +1.19 ± 0.03 | +1.08 | no |
| Pb 4f | F3-20 | Pb2 | 1 | K2Pb3O7 | +1.19 ± 0.04 | +1.08 | no |
| Pb 4f | F3-20 | Pb3 | 1 | K2Pb3O7 | +0.70 ± 0.02 | +0.81 | no |
| Pb 4f | F3-20 | Pb4 | 1 | K2Pb3O7 | +1.24 ± 0.06 | +1.12 | yes |
| Pb 4f | F3-20 | Pb5 | 1 | K2Pb3O7 | +1.18 ± 0.05 | +1.07 | no |
| Pb 4f | F3-20 | Pb6 | 1 | K2Pb3O7 | +0.77 ± 0.04 | +0.88 | no |
| Pb 4f | F3-20 | Pb7 | 1 | K2Pb3O7 | +1.21 ± 0.04 | +1.10 | no |
| Pb 4f | F3-20 | Pb8 | 1 | K2Pb3O7 | +1.21 ± 0.04 | +1.10 | yes |
| Pb 4f | F3-20 | Pb9 | 1 | K2Pb3O7 | +0.74 ± 0.02 | +0.85 | no |
| Pb 4f | F3-20 | Pb10 | 1 | K2Pb3O7 | +1.17 ± 0.03 | +1.06 | yes |
| Pb 4f | F3-20 | Pb11 | 1 | K2Pb3O7 | +1.23 ± 0.02 | +1.12 | no |
| Pb 4f | F3-20 | Pb12 | 1 | K2Pb3O7 | +0.66 ± 0.02 | +0.77 | yes |
| Pb 4f | K2Pb3O7 | Pb1 | 4 | K2Pb3O7 | +0.09 ± <0.01 | +0.10 | yes |
| Pb 4f | K2Pb3O7 | Pb2 | 4 | K2Pb3O7 | +0.02 ± <0.01 | +0.00 | yes |
| Pb 4f | K2Pb3O7 | Pb3 | 4 | K2Pb3O7 | -0.11 ± <0.01 | -0.10 | no |
| Pb 4f | KPbO2 | Pb1 | 2 | K2Pb3O7 | +0.64 ± 0.03 | +0.50 | yes |
| Pb 4f | KPbO2 | Pb2 | 2 | K2Pb3O7 | +0.46 ± 0.03 | +0.52 | yes |

Where a hole closes the gap in one of two crystals that are compared, that crystal's correction for images is added to the ± of that line's shifts and spacings, and where it does in both, the difference between their corrections is.

The spacing of two elements' lines needs no valence top, and no correction for images while both holes stay compact, so its change from a competing phase is the surer mark. Its error bar is how much the same change, taken from the depths alone, differs in LAK.

| Lines | Phase | Competing phase | Difference of the mean sums (eV) | The same in the competing phase (eV) | Change (eV) |
| --- | --- | --- | --- | --- | --- |
| K 2p − O 1s | F3-20 | K2Pb3O7 | -9.618 | -10.048 | +0.43 ± 0.10 |
| K 2p − O 1s | F3-20 | KPbO2 | -9.618 | -9.503 | -0.11 ± 0.05 |
| K 2p − O 1s | F3-1 | K2Pb3O7 | -9.604 | -10.048 | +0.44 ± 0.07 |
| K 2p − O 1s | F3-1 | KPbO2 | -9.604 | -9.503 | -0.10 ± 0.02 |
| Pb 4f − O 1s | F3-20 | K2Pb3O7 | -141.199 | -141.345 | +0.15 ± 0.07 |
| Pb 4f − O 1s | F3-20 | KPbO2 | -141.199 | -141.095 | -0.10 ± 0.06 |
| Pb 4f − O 1s | F3-1 | K2Pb3O7 | -141.197 | -141.345 | +0.15 ± 0.06 |
| Pb 4f − O 1s | F3-1 | KPbO2 | -141.197 | -141.095 | -0.10 ± 0.05 |
| Pb 4f − K 2p | F3-20 | K2Pb3O7 | -131.582 | -131.297 | -0.28 ± 0.03 |
| Pb 4f − K 2p | F3-20 | KPbO2 | -131.582 | -131.592 | +0.01 ± 0.01 |
| Pb 4f − K 2p | F3-1 | K2Pb3O7 | -131.593 | -131.297 | -0.30 ± 0.01 |
| Pb 4f − K 2p | F3-1 | KPbO2 | -131.593 | -131.592 | +0.00 ± 0.03 |
| Au 4f − Ag 3d | F3-20 | AgAu | 58.352 | 58.224 | +0.13 ± 0.07 |
| Au 4f − Ag 3d | F3-1 | AgAu | 58.486 | 58.224 | +0.26 ± 0.06 |

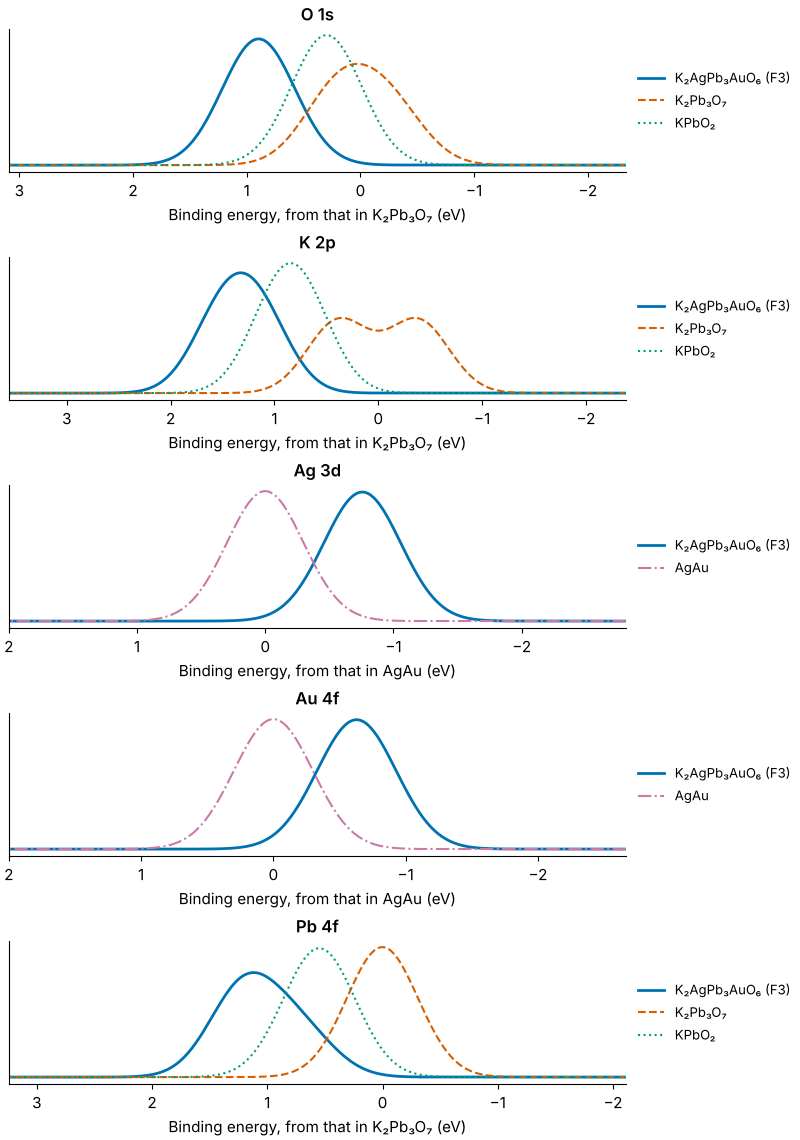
The core-level photoemission lines of K2AgPb3AuO6 (F3) and of its competing phases, with a core hole, in r²SCAN. Each crystal's energies are counted from its own valence top, or Fermi level if it has no gap, so unless both are metals, an offset between two crystals' lines includes the difference between those zeros. Each panel's zero is the mean line of the phase that its axis names. Lines are drawn 0.7 eV wide, without spin–orbit partners or satellites.

In a crystal with no correction for images nothing is added, so there ± leaves out the doubt from a hole that closes the gap, which can far exceed it.

### Wall times

Each is the whole time from the start to the converged result. Like runs can differ several times over from one machine to another.

```
VASP, r²SCAN, core levels, K2AgPb3AuO6 (F3-20), 52 atoms, 500 eV, 4×4×1 k-points: 24.2 min on 16 virtual CPU cores (AMD EPYC)
VASP, LAK, core levels, K2AgPb3AuO6 (F3-20), 52 atoms, 500 eV, 4×4×1 k-points: 20.1 min on 16 virtual CPU cores (AMD EPYC)
VASP, r²SCAN, permittivity, K2AgPb3AuO6 (F3-20), 52 atoms, 450 eV, 5×4×2 k-points: 14.2 min on 60 virtual CPU cores (AMD EPYC)
VASP, r²SCAN, ground state, a hole in O5's 1s and its K edge, K2AgPb3AuO6 (F3-20), 104 atoms, 450 eV, 3×3×1 k-points, then 1392 bands on 3×3×1: 35.1 min on 16 virtual CPU cores (Intel(R) Xeon(R) Processor)
VASP, r²SCAN, ground state, a hole in O8's 1s and its K edge, K2AgPb3AuO6 (F3-20), 104 atoms, 450 eV, 3×3×1 k-points, then 1392 bands on 3×3×1: 60.8 min on 16 virtual CPU cores (AMD EPYC)
VASP, r²SCAN, ground state, a hole in O13's 1s and its K edge, K2AgPb3AuO6 (F3-20), 104 atoms, 450 eV, 3×3×1 k-points, then 1392 bands on 3×3×1: 21.4 min on 16 virtual CPU cores (AMD EPYC)
VASP, r²SCAN, ground state, a hole in O20's 1s and its K edge, K2AgPb3AuO6 (F3-20), 104 atoms, 450 eV, 3×3×1 k-points, then 1392 bands on 3×3×1: 46.1 min on 16 virtual CPU cores (Intel(R) Xeon(R) Processor)
VASP, r²SCAN, ground state and a hole in K2's 2p, K2AgPb3AuO6 (F3-20), 104 atoms, 450 eV, 3×3×1 k-points: 23.4 min on 16 virtual CPU cores (AMD EPYC)
VASP, r²SCAN, ground state and a hole in K3's 2p, K2AgPb3AuO6 (F3-20), 104 atoms, 450 eV, 3×3×1 k-points: 23.7 min on 16 virtual CPU cores (AMD EPYC)
VASP, r²SCAN, ground state and a hole in Ag1's 3d, K2AgPb3AuO6 (F3-20), 104 atoms, 450 eV, 3×3×1 k-points: 20.6 min on 16 virtual CPU cores (AMD EPYC)
VASP, r²SCAN, ground state and a hole in Ag2's 3d, K2AgPb3AuO6 (F3-20), 104 atoms, 450 eV, 3×3×1 k-points: 37.0 min on 16 virtual CPU cores (Intel(R) Xeon(R) Processor)
VASP, r²SCAN, ground state and a hole in Au1's 4f, K2AgPb3AuO6 (F3-20), 104 atoms, 450 eV, 3×3×1 k-points: 33.8 min on 16 virtual CPU cores (AMD EPYC)
VASP, r²SCAN, ground state and a hole in Au2's 4f, K2AgPb3AuO6 (F3-20), 104 atoms, 450 eV, 3×3×1 k-points: 15.0 min on 16 virtual CPU cores (AMD EPYC)
VASP, r²SCAN, ground state and a hole in Pb4's 4f, K2AgPb3AuO6 (F3-20), 104 atoms, 450 eV, 3×3×1 k-points: 20.1 min on 16 virtual CPU cores (AMD EPYC)
VASP, r²SCAN, ground state and a hole in Pb8's 4f, K2AgPb3AuO6 (F3-20), 104 atoms, 450 eV, 3×3×1 k-points: 31.0 min on 16 virtual CPU cores (Intel(R) Xeon(R) Processor @ 2.80GHz)
VASP, r²SCAN, ground state and a hole in Pb10's 4f, K2AgPb3AuO6 (F3-20), 104 atoms, 450 eV, 3×3×1 k-points: 26.7 min on 16 virtual CPU cores (AMD EPYC)
VASP, r²SCAN, ground state and a hole in Pb12's 4f, K2AgPb3AuO6 (F3-20), 104 atoms, 450 eV, 3×3×1 k-points: 15.6 min on 16 virtual CPU cores (AMD EPYC)
VASP, r²SCAN, core levels, K2AgPb3AuO6 (F3-1), 52 atoms, 500 eV, 4×4×1 k-points: 29.5 min on 16 virtual CPU cores (AMD EPYC)
VASP, LAK, core levels, K2AgPb3AuO6 (F3-1), 52 atoms, 500 eV, 4×4×1 k-points: 16.4 min on 16 virtual CPU cores (AMD EPYC)
VASP, r²SCAN, ground state, a hole in O1's 1s and its K edge, K2AgPb3AuO6 (F3-1), 104 atoms, 450 eV, 3×3×1 k-points, then 1392 bands on 3×3×1: 88.0 min on 16 virtual CPU cores (AMD EPYC)
VASP, r²SCAN, ground state, a hole in O2's 1s and its K edge, K2AgPb3AuO6 (F3-1), 104 atoms, 450 eV, 3×3×1 k-points, then 1392 bands on 3×3×1: 46.1 min on 16 virtual CPU cores (AMD EPYC)
VASP, r²SCAN, ground state, a hole in O3's 1s and its K edge, K2AgPb3AuO6 (F3-1), 104 atoms, 450 eV, 3×3×1 k-points, then 1392 bands on 3×3×1: 70.2 min on 16 virtual CPU cores (Intel(R) Xeon(R) Processor)
VASP, r²SCAN, ground state and a hole in K1's 2p, K2AgPb3AuO6 (F3-1), 104 atoms, 450 eV, 3×3×1 k-points: 30.5 min on 16 virtual CPU cores (AMD EPYC)
VASP, r²SCAN, ground state and a hole in K2's 2p, K2AgPb3AuO6 (F3-1), 104 atoms, 450 eV, 3×3×1 k-points: 18.0 min on 16 virtual CPU cores (AMD EPYC)
VASP, r²SCAN, ground state and a hole in Ag1's 3d, K2AgPb3AuO6 (F3-1), 104 atoms, 450 eV, 3×3×1 k-points: 14.1 min on 16 virtual CPU cores (AMD EPYC)
VASP, r²SCAN, ground state and a hole in Au1's 4f, K2AgPb3AuO6 (F3-1), 104 atoms, 450 eV, 3×3×1 k-points: 23.6 min on 16 virtual CPU cores (AMD EPYC)
VASP, r²SCAN, ground state and a hole in Pb1's 4f, K2AgPb3AuO6 (F3-1), 104 atoms, 450 eV, 3×3×1 k-points: 26.7 min on 16 virtual CPU cores (AMD EPYC)
VASP, r²SCAN, ground state and a hole in Pb2's 4f, K2AgPb3AuO6 (F3-1), 104 atoms, 450 eV, 3×3×1 k-points: 15.3 min on 16 virtual CPU cores (AMD EPYC)
VASP, r²SCAN, core levels, K2Pb3O7, 48 atoms, 500 eV, 7×2×2 k-points: 18.1 min on 16 virtual CPU cores (AMD EPYC)
VASP, LAK, core levels, K2Pb3O7, 48 atoms, 500 eV, 7×2×2 k-points: 24.1 min on 16 virtual CPU cores (AMD EPYC)
VASP, r²SCAN, permittivity, K2Pb3O7, 48 atoms, 450 eV, 10×3×2 k-points: 10.7 min on 60 virtual CPU cores (AMD EPYC)
VASP, r²SCAN, ground state, a hole in O1's 1s and its K edge, K2Pb3O7, 144 atoms, 450 eV, 2×2×2 k-points, then 1680 bands on 3×2×2: 27.7 min on 60 virtual CPU cores (AMD EPYC)
VASP, r²SCAN, ground state, a hole in O2's 1s and its K edge, K2Pb3O7, 144 atoms, 450 eV, 2×2×2 k-points, then 1680 bands on 3×2×2: 67.3 min on 60 virtual CPU cores (AMD EPYC)
VASP, r²SCAN, ground state and a hole in K1's 2p, K2Pb3O7, 144 atoms, 450 eV, 2×2×2 k-points: 27.6 min on 16 virtual CPU cores (AMD EPYC)
VASP, r²SCAN, ground state and a hole in K2's 2p, K2Pb3O7, 144 atoms, 450 eV, 2×2×2 k-points: 30.3 min on 16 virtual CPU cores (AMD EPYC)
VASP, r²SCAN, ground state and a hole in Pb1's 4f, K2Pb3O7, 144 atoms, 450 eV, 2×2×2 k-points: 43.7 min on 16 virtual CPU cores (Intel(R) Xeon(R) Processor)
VASP, r²SCAN, ground state and a hole in Pb2's 4f, K2Pb3O7, 144 atoms, 450 eV, 2×2×2 k-points: 27.2 min on 16 virtual CPU cores (AMD EPYC)
VASP, r²SCAN, core levels, KPbO2, 16 atoms, 500 eV, 4×4×4 k-points: 4.8 min on 16 virtual CPU cores (Intel(R) Xeon(R) Processor @ 2.80GHz)
VASP, LAK, core levels, KPbO2, 16 atoms, 500 eV, 4×4×4 k-points: 2.5 min on 16 virtual CPU cores (AMD EPYC)
VASP, r²SCAN, permittivity, KPbO2, 16 atoms, 450 eV, 5×5×4 k-points: 5.3 min on 16 virtual CPU cores (Intel(R) Xeon(R) Processor)
VASP, r²SCAN, ground state, a hole in O2's 1s and its K edge, KPbO2, 64 atoms, 450 eV, 3×3×2 k-points, then 800 bands on 3×3×3: 21.7 min on 16 virtual CPU cores (Intel(R) Xeon(R) Processor)
VASP, r²SCAN, ground state, a hole in O3's 1s and its K edge, KPbO2, 64 atoms, 450 eV, 3×3×2 k-points, then 800 bands on 3×3×3: 27.3 min on 16 virtual CPU cores (AMD EPYC)
VASP, r²SCAN, ground state, a hole in O4's 1s and its K edge, KPbO2, 64 atoms, 450 eV, 3×3×2 k-points, then 800 bands on 3×3×3: 31.9 min on 16 virtual CPU cores (AMD EPYC)
VASP, r²SCAN, ground state and a hole in K1's 2p, KPbO2, 64 atoms, 450 eV, 3×3×2 k-points: 6.7 min on 16 virtual CPU cores (AMD EPYC)
VASP, r²SCAN, ground state and a hole in K2's 2p, KPbO2, 64 atoms, 450 eV, 3×3×2 k-points: 5.9 min on 16 virtual CPU cores (AMD EPYC)
VASP, r²SCAN, ground state and a hole in Pb1's 4f, KPbO2, 64 atoms, 450 eV, 3×3×2 k-points: 11.6 min on 16 virtual CPU cores (Intel(R) Xeon(R) Processor)
VASP, r²SCAN, ground state and a hole in Pb2's 4f, KPbO2, 64 atoms, 450 eV, 3×3×2 k-points: 11.4 min on 16 virtual CPU cores (AMD EPYC)
VASP, r²SCAN, core levels, AgAu, 2 atoms, 500 eV, 11×11×8 k-points: 0.30 min on 16 virtual CPU cores (AMD EPYC)
VASP, LAK, core levels, AgAu, 2 atoms, 500 eV, 11×11×8 k-points: 0.27 min on 16 virtual CPU cores (AMD EPYC)
VASP, r²SCAN, ground state and a hole in Ag1's 3d, AgAu, 34 atoms, 450 eV, 4×4×4 k-points: 19.2 min on 16 virtual CPU cores (AMD EPYC)
VASP, r²SCAN, ground state and a hole in Au1's 4f, AgAu, 34 atoms, 450 eV, 4×4×4 k-points: 11.3 min on 16 virtual CPU cores (AMD EPYC)
VASP, r²SCAN, core levels, PbO, 64 atoms, 500 eV, 5×4×1 k-points: 27.3 min on 16 virtual CPU cores (AMD EPYC)
VASP, LAK, core levels, PbO, 64 atoms, 500 eV, 5×4×1 k-points: 38.9 min on 16 virtual CPU cores (AMD EPYC)
```

## Valence photoemission of K2AgPb3AuO6, polymorph F3

An X-ray ejects a valence electron from close to a nucleus, where its orbital is much as in the free atom. So the spectrum is the density of filled states, with each element's s, p, d and f parts weighted by that atomic shell's cross-section: I(E) = Σ (σ/s) × D(E), with s the share that is explained below. The weights fall at different rates as the photons harden, so two photon energies tell the orbitals apart.

The states are from r²SCAN, at a cutoff of 500 eV, on the structure that r²SCAN+rVV10 relaxed, and are repeated in LAK, a meta-GGA of another design, for an error bar. Their energies are Kohn–Sham levels, which put localised bands at too small a binding energy. Spin–orbit splitting, satellites, lifetimes and the angle of emission are left out. Spectra are broadened to 0.6 eV at half height.

A cross-section is for a whole electron, while D(E) counts only the part of each state that lies inside the atoms' spheres. So each cross-section is divided by the share of the free atom's orbital that lies inside the same sphere. That is rough where the share is small, as for a cation's empty outer shells.

Nothing bound by more than 34 eV is shown.

Orderings of polymorph F3: F3-20, P1, 52 atoms, standing for orderings with 52% of the polymorph's weight at 300 K; F3-1, P-1, 52 atoms, standing for orderings with 33% of the polymorph's weight at 300 K. Taken as metals: AgAu.

For reference, K2Pb3O7, KPbO2, AgAu and PbO are relaxed in the same way and put through the same calculation. They made up the lowest mixture of competing phases at 0 K in the learned potential of the structure search. DFT may favour another mixture, so a sample that split could hold other phases, with other spectra.

The cross-sections are calculated for free atoms in their ground configurations, in the Hartree–Fock–Slater model, without relativity. For each electron of a shell l they are σ = (4π²αω/3)[l R(l − 1)² + (l + 1) R(l + 1)²]/(2l + 1), with R the radial dipole integral to the continuum. Each orbital is given the cross-section of the element's outermost shell of that kind. Where the filled s or p shell beneath is in the valence too, states within 6 eV of that deep band's peak are given the deep shell's cross-section instead. A d or f part with no such shell in the valence is mostly the neighbours' tails, and gets no weight.

| Shell | Level in the free atom (eV) | Barns per electron at 1.5 keV | Barns per electron at 6 keV | Radius set for the sphere (Å) | Share inside it |
| --- | --- | --- | --- | --- | --- |
| O 2s | -29.2 | 934 | 18.3 | 0.85 | 0.85 |
| O 2p | -14.2 | 63.5 | 0.31 | 0.85 | 0.778 |
| K 4s | -4.2 | 92.7 | 3.65 | 1.45 | 0.0918 |
| K 3s | -40.2 | 1890 | 75.2 | 1.45 | 0.992 |
| K 4p | -2.7 | 19.1 | 0.226 | 1.45 | 0.0236 |
| K 3p | -23.6 | 799 | 9.34 | 1.45 | 0.975 |
| K 3d | -1.8 | 2.96 | 0.00784 | 1.45 | 0.185 |
| Ag 5s | -6.4 | 271 | 18.3 | 1.45 | 0.375 |
| Ag 5p | -3.3 | 85 | 3.48 | 1.45 | 0.101 |
| Ag 4d | -12.7 | 2100 | 24.3 | 1.45 | 0.969 |
| Au 6s | -6.5 | 273 | 21.2 | 1.36 | 0.304 |
| Au 6p | -3.3 | 84.4 | 5.98 | 1.36 | 0.0732 |
| Au 5d | -12.6 | 2590 | 94.9 | 1.36 | 0.938 |
| Pb 6s | -12.1 | 567 | 44.1 | 1.45 | 0.658 |
| Pb 6p | -5.8 | 339 | 24.6 | 1.45 | 0.385 |
| Pb 5d | -30.8 | 3830 | 153 | 1.45 | 0.992 |

### K2AgPb3AuO6, polymorph F3, ordering F3-20

In r²SCAN, on a 5×4×2 mesh, the highest filled level is at 3.0197 eV. The settings and the last cycles are below, and then, as a sample of VASP's projections, those of the highest filled band at the first k-point. The atoms are 24 O, 8 K, 4 Ag, 4 Au, 12 Pb, in that order.

```
ENCUT = 500
ISMEAR = 0
SIGMA = 0.03
METAGGA = R2SCAN
LORBIT = 1
RWIGS = 0.85 1.45 1.45 1.36 1.45

       N       E                     dE             d eps       ncg     rms          rms(c)
DAV:  42    -0.121621225409E+04    0.70734E-04   -0.64379E-05  9376   0.543E-02    0.452E-01
DAV:  43    -0.121621226150E+04   -0.74127E-05   -0.22903E-05  8368   0.303E-02
   1 F= -.12162123E+04 E0= -.12162123E+04  d E =-.755411E-51

band   280 # energy    2.89320314 # occ.  2.00000000
ion      s     py     pz     px    dxy    dyz    dz2    dxz  x2-y2  fy3x2   fxyz   fyz2    fz3   fxz2   fzx2    fx3    tot
    1  0.000  0.013  0.000  0.000  0.000  0.000  0.000  0.000  0.000  0.000  0.000  0.000  0.000  0.000  0.000  0.000  0.014
    2  0.000  0.013  0.000  0.000  0.000  0.000  0.000  0.000  0.000  0.000  0.000  0.000  0.000  0.000  0.000  0.000  0.014
    3  0.000  0.012  0.006  0.003  0.000  0.000  0.000  0.000  0.000  0.000  0.000  0.000  0.000  0.000  0.000  0.000  0.021
    4  0.000  0.012  0.006  0.004  0.000  0.000  0.000  0.000  0.000  0.000  0.000  0.000  0.000  0.000  0.000  0.000  0.021
    5  0.000  0.004  0.001  0.000  0.000  0.000  0.000  0.000  0.000  0.000  0.000  0.000  0.000  0.000  0.000  0.000  0.005
    6  0.000  0.003  0.000  0.000  0.000  0.000  0.000  0.000  0.000  0.000  0.000  0.000  0.000  0.000  0.000  0.000  0.004
    7  0.000  0.009  0.001  0.000  0.000  0.000  0.000  0.000  0.000  0.000  0.000  0.000  0.000  0.000  0.000  0.000  0.010
    8  0.000  0.004  0.000  0.000  0.000  0.000  0.000  0.000  0.000  0.000  0.000  0.000  0.000  0.000  0.000  0.000  0.004
    9  0.000  0.011  0.004  0.006  0.000  0.000  0.000  0.000  0.000  0.000  0.000  0.000  0.000  0.000  0.000  0.000  0.021
   10  0.000  0.003  0.002  0.000  0.000  0.000  0.000  0.000  0.000  0.000  0.000  0.000  0.000  0.000  0.000  0.000  0.004
   11  0.000  0.005  0.001  0.000  0.000  0.000  0.000  0.000  0.000  0.000  0.000  0.000  0.000  0.000  0.000  0.000  0.006
   12  0.000  0.002  0.001  0.000  0.000  0.000  0.000  0.000  0.000  0.000  0.000  0.000  0.000  0.000  0.000  0.000  0.003
   13  0.000  0.008  0.002  0.003  0.000  0.000  0.000  0.000  0.000  0.000  0.000  0.000  0.000  0.000  0.000  0.000  0.013
   14  0.000  0.009  0.002  0.004  0.000  0.000  0.000  0.000  0.000  0.000  0.000  0.000  0.000  0.000  0.000  0.000  0.014
   15  0.000  0.004  0.002  0.000  0.000  0.000  0.000  0.000  0.000  0.000  0.000  0.000  0.000  0.000  0.000  0.000  0.006
   16  0.000  0.004  0.004  0.000  0.000  0.000  0.000  0.000  0.000  0.000  0.000  0.000  0.000  0.000  0.000  0.000  0.008
   17  0.000  0.003  0.001  0.000  0.000  0.000  0.000  0.000  0.000  0.000  0.000  0.000  0.000  0.000  0.000  0.000  0.004
   18  0.000  0.003  0.001  0.000  0.000  0.000  0.000  0.000  0.000  0.000  0.000  0.000  0.000  0.000  0.000  0.000  0.005
   19  0.000  0.011  0.001  0.002  0.000  0.000  0.000  0.000  0.000  0.000  0.000  0.000  0.000  0.000  0.000  0.000  0.015
   20  0.000  0.018  0.002  0.003  0.000  0.000  0.000  0.000  0.000  0.000  0.000  0.000  0.000  0.000  0.000  0.000  0.023
   21  0.000  0.004  0.003  0.000  0.000  0.000  0.000  0.000  0.000  0.000  0.000  0.000  0.000  0.000  0.000  0.000  0.008
   22  0.000  0.014  0.007  0.004  0.000  0.000  0.000  0.000  0.000  0.000  0.000  0.000  0.000  0.000  0.000  0.000  0.025
   23  0.000  0.002  0.001  0.000  0.000  0.000  0.000  0.000  0.000  0.000  0.000  0.000  0.000  0.000  0.000  0.000  0.003
   24  0.000  0.005  0.000  0.000  0.000  0.000  0.000  0.000  0.000  0.000  0.000  0.000  0.000  0.000  0.000  0.000  0.006
   25  0.000  0.000  0.000  0.000  0.000  0.000  0.000  0.000  0.000  0.000  0.000  0.000  0.000  0.000  0.000  0.000  0.001
   26  0.000  0.000  0.000  0.000  0.000  0.000  0.000  0.000  0.000  0.000  0.000  0.000  0.000  0.000  0.000  0.000  0.000
   27  0.000  0.000  0.000  0.000  0.000  0.000  0.000  0.000  0.000  0.000  0.000  0.000  0.000  0.000  0.000  0.000  0.000
   28  0.000  0.000  0.000  0.000  0.000  0.000  0.000  0.000  0.000  0.000  0.000  0.000  0.000  0.000  0.000  0.000  0.000
   29  0.000  0.000  0.000  0.000  0.000  0.000  0.000  0.000  0.000  0.000  0.000  0.000  0.000  0.000  0.000  0.000  0.000
   30  0.000  0.000  0.000  0.000  0.000  0.000  0.000  0.000  0.000  0.000  0.000  0.000  0.000  0.000  0.000  0.000  0.000
   31  0.000  0.000  0.000  0.000  0.000  0.000  0.000  0.000  0.000  0.000  0.000  0.000  0.000  0.000  0.000  0.000  0.001
   32  0.000  0.000  0.000  0.000  0.000  0.000  0.000  0.000  0.000  0.000  0.000  0.000  0.000  0.000  0.000  0.000  0.000
   33  0.023  0.000  0.000  0.000  0.026  0.012  0.028  0.004  0.000  0.000  0.000  0.000  0.000  0.000  0.000  0.000  0.094
   34  0.021  0.000  0.000  0.000  0.024  0.015  0.029  0.005  0.000  0.000  0.000  0.000  0.000  0.000  0.000  0.000  0.095
   35  0.014  0.000  0.000  0.000  0.015  0.024  0.005  0.005  0.001  0.000  0.000  0.000  0.000  0.000  0.000  0.000  0.063
   36  0.018  0.000  0.000  0.000  0.017  0.026  0.005  0.007  0.002  0.000  0.000  0.000  0.000  0.000  0.000  0.000  0.076
   37  0.022  0.000  0.000  0.000  0.009  0.019  0.006  0.005  0.010  0.000  0.000  0.000  0.000  0.000  0.000  0.000  0.071
   38  0.017  0.000  0.000  0.000  0.008  0.018  0.006  0.002  0.004  0.000  0.000  0.000  0.000  0.000  0.000  0.000  0.055
   39  0.013  0.000  0.000  0.000  0.005  0.006  0.017  0.002  0.001  0.000  0.000  0.000  0.000  0.000  0.000  0.000  0.043
   40  0.014  0.000  0.000  0.000  0.007  0.004  0.018  0.001  0.001  0.000  0.000  0.000  0.000  0.000  0.000  0.000  0.047
   41  0.000  0.000  0.000  0.000  0.000  0.000  0.000  0.000  0.000  0.000  0.000  0.000  0.000  0.000  0.000  0.000  0.001
   42  0.000  0.000  0.000  0.000  0.000  0.000  0.000  0.000  0.000  0.000  0.000  0.000  0.000  0.000  0.000  0.000  0.001
   43  0.000  0.000  0.000  0.000  0.000  0.000  0.000  0.000  0.000  0.000  0.000  0.000  0.000  0.000  0.000  0.000  0.001
   44  0.000  0.000  0.000  0.000  0.000  0.000  0.000  0.000  0.000  0.000  0.000  0.000  0.000  0.000  0.000  0.000  0.001
   45  0.000  0.000  0.000  0.000  0.000  0.000  0.000  0.000  0.000  0.000  0.000  0.000  0.000  0.000  0.000  0.000  0.001
   46  0.000  0.000  0.000  0.000  0.000  0.000  0.000  0.000  0.000  0.000  0.000  0.000  0.000  0.000  0.000  0.000  0.000
   47  0.000  0.000  0.000  0.000  0.000  0.000  0.000  0.000  0.000  0.000  0.000  0.000  0.000  0.000  0.000  0.000  0.001
   48  0.000  0.000  0.000  0.000  0.000  0.000  0.000  0.000  0.000  0.000  0.000  0.000  0.000  0.000  0.000  0.000  0.001
   49  0.000  0.000  0.000  0.000  0.000  0.000  0.000  0.000  0.000  0.000  0.000  0.000  0.000  0.000  0.000  0.000  0.000
   50  0.000  0.000  0.000  0.000  0.000  0.000  0.000  0.000  0.000  0.000  0.000  0.000  0.000  0.000  0.000  0.000  0.001
   51  0.000  0.000  0.000  0.000  0.000  0.000  0.000  0.000  0.000  0.000  0.000  0.000  0.000  0.000  0.000  0.000  0.001
   52  0.000  0.000  0.000  0.000  0.000  0.000  0.000  0.000  0.000  0.000  0.000  0.000  0.000  0.000  0.000  0.000  0.001
tot    0.142  0.176  0.050  0.029  0.113  0.126  0.118  0.033  0.021  0.000  0.000  0.000  0.000  0.000  0.000  0.000  0.809
```

In LAK, on a 5×4×2 mesh, the highest filled level is at 3.2223 eV. The settings and the last cycles are below, and then, as a sample of VASP's projections, those of the highest filled band at the first k-point. The atoms are 24 O, 8 K, 4 Ag, 4 Au, 12 Pb, in that order.

```
ENCUT = 500
ISMEAR = 0
SIGMA = 0.03
METAGGA = LAK
LORBIT = 1
RWIGS = 0.85 1.45 1.45 1.36 1.45

       N       E                     dE             d eps       ncg     rms          rms(c)
DAV:   9     0.820467765602E+03   -0.17928E-04   -0.63005E-04 21488   0.158E-01    0.397E-02
DAV:  10     0.820467790049E+03    0.24447E-04   -0.79440E-05 10056   0.717E-02
   1 F= 0.82046779E+03 E0= 0.82046779E+03  d E =-.654714E-92

band   280 # energy    3.09741133 # occ.  2.00000000
ion      s     py     pz     px    dxy    dyz    dz2    dxz  x2-y2  fy3x2   fxyz   fyz2    fz3   fxz2   fzx2    fx3    tot
    1  0.000  0.014  0.000  0.000  0.000  0.000  0.000  0.000  0.000  0.000  0.000  0.000  0.000  0.000  0.000  0.000  0.014
    2  0.000  0.013  0.000  0.000  0.000  0.000  0.000  0.000  0.000  0.000  0.000  0.000  0.000  0.000  0.000  0.000  0.014
    3  0.000  0.013  0.006  0.003  0.000  0.000  0.000  0.000  0.000  0.000  0.000  0.000  0.000  0.000  0.000  0.000  0.022
    4  0.000  0.012  0.006  0.004  0.000  0.000  0.000  0.000  0.000  0.000  0.000  0.000  0.000  0.000  0.000  0.000  0.022
    5  0.000  0.004  0.001  0.000  0.000  0.000  0.000  0.000  0.000  0.000  0.000  0.000  0.000  0.000  0.000  0.000  0.005
    6  0.000  0.003  0.000  0.000  0.000  0.000  0.000  0.000  0.000  0.000  0.000  0.000  0.000  0.000  0.000  0.000  0.004
    7  0.000  0.009  0.000  0.000  0.000  0.000  0.000  0.000  0.000  0.000  0.000  0.000  0.000  0.000  0.000  0.000  0.009
    8  0.000  0.004  0.000  0.000  0.000  0.000  0.000  0.000  0.000  0.000  0.000  0.000  0.000  0.000  0.000  0.000  0.004
    9  0.000  0.011  0.004  0.006  0.000  0.000  0.000  0.000  0.000  0.000  0.000  0.000  0.000  0.000  0.000  0.000  0.022
   10  0.000  0.002  0.002  0.000  0.000  0.000  0.000  0.000  0.000  0.000  0.000  0.000  0.000  0.000  0.000  0.000  0.004
   11  0.000  0.005  0.001  0.000  0.000  0.000  0.000  0.000  0.000  0.000  0.000  0.000  0.000  0.000  0.000  0.000  0.006
   12  0.000  0.002  0.001  0.000  0.000  0.000  0.000  0.000  0.000  0.000  0.000  0.000  0.000  0.000  0.000  0.000  0.003
   13  0.000  0.008  0.002  0.003  0.000  0.000  0.000  0.000  0.000  0.000  0.000  0.000  0.000  0.000  0.000  0.000  0.013
   14  0.000  0.009  0.002  0.004  0.000  0.000  0.000  0.000  0.000  0.000  0.000  0.000  0.000  0.000  0.000  0.000  0.014
   15  0.000  0.003  0.002  0.000  0.000  0.000  0.000  0.000  0.000  0.000  0.000  0.000  0.000  0.000  0.000  0.000  0.005
   16  0.000  0.004  0.004  0.000  0.000  0.000  0.000  0.000  0.000  0.000  0.000  0.000  0.000  0.000  0.000  0.000  0.007
   17  0.000  0.003  0.001  0.000  0.000  0.000  0.000  0.000  0.000  0.000  0.000  0.000  0.000  0.000  0.000  0.000  0.003
   18  0.000  0.003  0.001  0.000  0.000  0.000  0.000  0.000  0.000  0.000  0.000  0.000  0.000  0.000  0.000  0.000  0.004
   19  0.000  0.011  0.001  0.002  0.000  0.000  0.000  0.000  0.000  0.000  0.000  0.000  0.000  0.000  0.000  0.000  0.015
   20  0.000  0.019  0.003  0.003  0.000  0.000  0.000  0.000  0.000  0.000  0.000  0.000  0.000  0.000  0.000  0.000  0.024
   21  0.000  0.004  0.003  0.000  0.000  0.000  0.000  0.000  0.000  0.000  0.000  0.000  0.000  0.000  0.000  0.000  0.007
   22  0.000  0.015  0.007  0.004  0.000  0.000  0.000  0.000  0.000  0.000  0.000  0.000  0.000  0.000  0.000  0.000  0.026
   23  0.000  0.002  0.001  0.000  0.000  0.000  0.000  0.000  0.000  0.000  0.000  0.000  0.000  0.000  0.000  0.000  0.003
   24  0.000  0.005  0.000  0.000  0.000  0.000  0.000  0.000  0.000  0.000  0.000  0.000  0.000  0.000  0.000  0.000  0.006
   25  0.000  0.000  0.000  0.000  0.000  0.000  0.000  0.000  0.000  0.000  0.000  0.000  0.000  0.000  0.000  0.000  0.001
   26  0.000  0.000  0.000  0.000  0.000  0.000  0.000  0.000  0.000  0.000  0.000  0.000  0.000  0.000  0.000  0.000  0.000
   27  0.000  0.000  0.000  0.000  0.000  0.000  0.000  0.000  0.000  0.000  0.000  0.000  0.000  0.000  0.000  0.000  0.000
   28  0.000  0.000  0.000  0.000  0.000  0.000  0.000  0.000  0.000  0.000  0.000  0.000  0.000  0.000  0.000  0.000  0.000
   29  0.000  0.000  0.000  0.000  0.000  0.000  0.000  0.000  0.000  0.000  0.000  0.000  0.000  0.000  0.000  0.000  0.000
   30  0.000  0.000  0.000  0.000  0.000  0.000  0.000  0.000  0.000  0.000  0.000  0.000  0.000  0.000  0.000  0.000  0.000
   31  0.000  0.000  0.000  0.000  0.000  0.000  0.000  0.000  0.000  0.000  0.000  0.000  0.000  0.000  0.000  0.000  0.001
   32  0.000  0.000  0.000  0.000  0.000  0.000  0.000  0.000  0.000  0.000  0.000  0.000  0.000  0.000  0.000  0.000  0.000
   33  0.024  0.000  0.000  0.000  0.028  0.012  0.028  0.004  0.000  0.000  0.000  0.000  0.000  0.000  0.000  0.000  0.095
   34  0.021  0.000  0.000  0.000  0.025  0.014  0.028  0.005  0.000  0.000  0.000  0.000  0.000  0.000  0.000  0.000  0.094
   35  0.013  0.000  0.000  0.000  0.015  0.023  0.005  0.005  0.001  0.000  0.000  0.000  0.000  0.000  0.000  0.000  0.061
   36  0.019  0.000  0.000  0.000  0.017  0.026  0.005  0.008  0.002  0.000  0.000  0.000  0.000  0.000  0.000  0.000  0.076
   37  0.022  0.000  0.000  0.000  0.009  0.019  0.005  0.006  0.010  0.000  0.000  0.000  0.000  0.000  0.000  0.000  0.070
   38  0.016  0.000  0.000  0.000  0.007  0.018  0.006  0.002  0.004  0.000  0.000  0.000  0.000  0.000  0.000  0.000  0.054
   39  0.012  0.000  0.000  0.000  0.005  0.006  0.016  0.002  0.001  0.000  0.000  0.000  0.000  0.000  0.000  0.000  0.042
   40  0.014  0.000  0.000  0.000  0.007  0.004  0.018  0.001  0.001  0.000  0.000  0.000  0.000  0.000  0.000  0.000  0.045
   41  0.000  0.000  0.000  0.000  0.000  0.000  0.000  0.000  0.000  0.000  0.000  0.000  0.000  0.000  0.000  0.000  0.001
   42  0.000  0.000  0.000  0.000  0.000  0.000  0.000  0.000  0.000  0.000  0.000  0.000  0.000  0.000  0.000  0.000  0.001
   43  0.000  0.000  0.000  0.000  0.000  0.000  0.000  0.000  0.000  0.000  0.000  0.000  0.000  0.000  0.000  0.000  0.001
   44  0.000  0.000  0.000  0.000  0.000  0.000  0.000  0.000  0.000  0.000  0.000  0.000  0.000  0.000  0.000  0.000  0.001
   45  0.000  0.000  0.000  0.000  0.000  0.000  0.000  0.000  0.000  0.000  0.000  0.000  0.000  0.000  0.000  0.000  0.001
   46  0.000  0.000  0.000  0.000  0.000  0.000  0.000  0.000  0.000  0.000  0.000  0.000  0.000  0.000  0.000  0.000  0.000
   47  0.000  0.000  0.000  0.000  0.000  0.000  0.000  0.000  0.000  0.000  0.000  0.000  0.000  0.000  0.000  0.000  0.001
   48  0.000  0.000  0.000  0.000  0.000  0.000  0.000  0.000  0.000  0.000  0.000  0.000  0.000  0.000  0.000  0.000  0.001
   49  0.000  0.000  0.000  0.000  0.000  0.000  0.000  0.000  0.000  0.000  0.000  0.000  0.000  0.000  0.000  0.000  0.000
   50  0.000  0.000  0.000  0.000  0.000  0.000  0.000  0.000  0.000  0.000  0.000  0.000  0.000  0.000  0.000  0.000  0.001
   51  0.000  0.000  0.000  0.000  0.000  0.000  0.000  0.000  0.000  0.000  0.000  0.000  0.000  0.000  0.000  0.000  0.001
   52  0.000  0.000  0.000  0.000  0.000  0.000  0.000  0.000  0.000  0.000  0.000  0.000  0.000  0.000  0.000  0.000  0.001
tot    0.143  0.177  0.050  0.032  0.114  0.123  0.113  0.034  0.020  0.000  0.000  0.000  0.000  0.000  0.000  0.000  0.806
```

The filled states of r²SCAN, per eV and atom, summed from VASP's projections with a Gaussian of standard deviation 0.15 eV, and the two spectra in barns per eV and atom, are below. Rows with next to no filled states are left out.

| Binding energy (eV) | O s | O p | K s | K p | K d | Ag s | Ag p | Ag d | Au s | Au p | Au d | Pb s | Pb p | Pb d | Pb f | At 1.5 keV | At 6 keV |
| --- | --- | --- | --- | --- | --- | --- | --- | --- | --- | --- | --- | --- | --- | --- | --- | --- | --- |
| -0.2 | 0.000 | 0.005 | 0.000 | 0.000 | 0.000 | 0.001 | 0.000 | 0.002 | 0.001 | 0.000 | 0.003 | 0.001 | 0.000 | 0.000 | 0.000 | 55.5 | 1.81 |
| 0.0 | 0.000 | 0.049 | 0.000 | 0.000 | 0.000 | 0.004 | 0.000 | 0.016 | 0.003 | 0.000 | 0.022 | 0.006 | 0.002 | 0.001 | 0.000 | 155 | 5.07 |
| 0.2 | 0.000 | 0.144 | 0.000 | 0.001 | 0.001 | 0.009 | 0.000 | 0.039 | 0.007 | 0.000 | 0.062 | 0.016 | 0.006 | 0.003 | 0.001 | 296 | 9.67 |
| 0.4 | 0.001 | 0.211 | 0.000 | 0.001 | 0.002 | 0.012 | 0.001 | 0.052 | 0.009 | 0.001 | 0.093 | 0.020 | 0.009 | 0.006 | 0.001 | 423 | 13.8 |
| 0.6 | 0.001 | 0.255 | 0.001 | 0.002 | 0.002 | 0.012 | 0.001 | 0.060 | 0.007 | 0.001 | 0.114 | 0.019 | 0.009 | 0.009 | 0.002 | 495 | 15.8 |
| 0.8 | 0.001 | 0.254 | 0.001 | 0.002 | 0.002 | 0.010 | 0.001 | 0.067 | 0.006 | 0.001 | 0.097 | 0.018 | 0.010 | 0.009 | 0.002 | 514 | 15.9 |
| 1.0 | 0.001 | 0.260 | 0.001 | 0.002 | 0.002 | 0.009 | 0.001 | 0.083 | 0.008 | 0.001 | 0.080 | 0.016 | 0.013 | 0.009 | 0.002 | 518 | 15.6 |
| 1.2 | 0.002 | 0.291 | 0.001 | 0.002 | 0.002 | 0.009 | 0.001 | 0.093 | 0.010 | 0.001 | 0.085 | 0.018 | 0.017 | 0.009 | 0.003 | 528 | 15.7 |
| 1.4 | 0.002 | 0.318 | 0.001 | 0.003 | 0.002 | 0.009 | 0.002 | 0.084 | 0.012 | 0.001 | 0.080 | 0.022 | 0.020 | 0.010 | 0.004 | 530 | 16 |
| 1.6 | 0.001 | 0.429 | 0.001 | 0.005 | 0.003 | 0.008 | 0.003 | 0.079 | 0.014 | 0.001 | 0.074 | 0.022 | 0.023 | 0.013 | 0.005 | 522 | 15.9 |
| 1.8 | 0.001 | 0.492 | 0.001 | 0.006 | 0.004 | 0.005 | 0.005 | 0.074 | 0.011 | 0.002 | 0.066 | 0.017 | 0.025 | 0.015 | 0.006 | 513 | 15.6 |
| 2.0 | 0.002 | 0.460 | 0.001 | 0.004 | 0.004 | 0.004 | 0.010 | 0.071 | 0.008 | 0.004 | 0.064 | 0.012 | 0.024 | 0.013 | 0.006 | 544 | 16.5 |
| 2.2 | 0.002 | 0.480 | 0.001 | 0.003 | 0.003 | 0.004 | 0.013 | 0.078 | 0.006 | 0.007 | 0.093 | 0.009 | 0.028 | 0.013 | 0.006 | 690 | 21.3 |
| 2.4 | 0.002 | 0.459 | 0.002 | 0.004 | 0.002 | 0.005 | 0.010 | 0.098 | 0.007 | 0.010 | 0.199 | 0.007 | 0.030 | 0.012 | 0.006 | 982 | 30.6 |
| 2.6 | 0.002 | 0.381 | 0.002 | 0.004 | 0.002 | 0.006 | 0.007 | 0.148 | 0.008 | 0.010 | 0.368 | 0.005 | 0.029 | 0.010 | 0.004 | 1310 | 39.2 |
| 2.8 | 0.002 | 0.278 | 0.001 | 0.004 | 0.002 | 0.005 | 0.006 | 0.254 | 0.007 | 0.007 | 0.328 | 0.005 | 0.025 | 0.008 | 0.002 | 1480 | 40.4 |
| 3.0 | 0.002 | 0.219 | 0.001 | 0.003 | 0.002 | 0.004 | 0.004 | 0.434 | 0.007 | 0.005 | 0.187 | 0.005 | 0.025 | 0.007 | 0.002 | 1460 | 35.2 |
| 3.2 | 0.003 | 0.203 | 0.001 | 0.002 | 0.001 | 0.005 | 0.003 | 0.407 | 0.009 | 0.004 | 0.126 | 0.006 | 0.026 | 0.007 | 0.002 | 1310 | 29.1 |
| 3.4 | 0.003 | 0.211 | 0.001 | 0.002 | 0.002 | 0.005 | 0.002 | 0.303 | 0.010 | 0.002 | 0.116 | 0.006 | 0.031 | 0.008 | 0.002 | 1110 | 25 |
| 3.6 | 0.003 | 0.227 | 0.001 | 0.002 | 0.002 | 0.003 | 0.002 | 0.230 | 0.006 | 0.002 | 0.113 | 0.006 | 0.036 | 0.009 | 0.002 | 933 | 22.3 |
| 3.8 | 0.003 | 0.218 | 0.001 | 0.003 | 0.001 | 0.002 | 0.002 | 0.174 | 0.004 | 0.002 | 0.110 | 0.004 | 0.035 | 0.007 | 0.002 | 797 | 20.2 |
| 4.0 | 0.003 | 0.206 | 0.001 | 0.003 | 0.001 | 0.001 | 0.002 | 0.137 | 0.003 | 0.002 | 0.120 | 0.003 | 0.031 | 0.005 | 0.002 | 683 | 18.3 |
| 4.2 | 0.003 | 0.177 | 0.001 | 0.003 | 0.001 | 0.001 | 0.002 | 0.090 | 0.002 | 0.002 | 0.099 | 0.002 | 0.029 | 0.004 | 0.001 | 584 | 16.2 |
| 4.4 | 0.004 | 0.183 | 0.001 | 0.003 | 0.001 | 0.003 | 0.001 | 0.091 | 0.001 | 0.001 | 0.079 | 0.003 | 0.032 | 0.004 | 0.001 | 531 | 14.8 |
| 4.6 | 0.006 | 0.205 | 0.001 | 0.002 | 0.001 | 0.005 | 0.001 | 0.111 | 0.002 | 0.001 | 0.083 | 0.004 | 0.035 | 0.004 | 0.001 | 509 | 14 |
| 4.8 | 0.006 | 0.185 | 0.000 | 0.002 | 0.001 | 0.005 | 0.001 | 0.099 | 0.003 | 0.001 | 0.078 | 0.004 | 0.030 | 0.003 | 0.001 | 448 | 12.5 |
| 5.0 | 0.004 | 0.114 | 0.000 | 0.001 | 0.000 | 0.003 | 0.000 | 0.053 | 0.004 | 0.000 | 0.053 | 0.004 | 0.016 | 0.002 | 0.001 | 338 | 9.84 |
| 5.2 | 0.004 | 0.078 | 0.000 | 0.001 | 0.000 | 0.001 | 0.000 | 0.019 | 0.005 | 0.000 | 0.045 | 0.005 | 0.007 | 0.002 | 0.000 | 242 | 7.72 |
| 5.4 | 0.004 | 0.078 | 0.000 | 0.001 | 0.000 | 0.001 | 0.000 | 0.010 | 0.006 | 0.000 | 0.048 | 0.006 | 0.008 | 0.001 | 0.000 | 191 | 6.65 |
| 5.6 | 0.003 | 0.073 | 0.000 | 0.001 | 0.000 | 0.001 | 0.000 | 0.007 | 0.006 | 0.000 | 0.046 | 0.005 | 0.008 | 0.001 | 0.000 | 150 | 5.48 |
| 5.8 | 0.001 | 0.038 | 0.000 | 0.000 | 0.000 | 0.000 | 0.000 | 0.003 | 0.003 | 0.000 | 0.025 | 0.003 | 0.005 | 0.000 | 0.000 | 94.8 | 3.52 |
| 6.0 | 0.000 | 0.009 | 0.000 | 0.000 | 0.000 | 0.000 | 0.000 | 0.001 | 0.001 | 0.000 | 0.006 | 0.001 | 0.001 | 0.000 | 0.000 | 42.1 | 1.58 |
| 6.2 | 0.000 | 0.001 | 0.000 | 0.000 | 0.000 | 0.000 | 0.000 | 0.000 | 0.000 | 0.000 | 0.000 | 0.000 | 0.000 | 0.000 | 0.000 | 13.8 | 0.558 |
| 6.4 | 0.000 | 0.000 | 0.000 | 0.000 | 0.000 | 0.000 | 0.000 | 0.000 | 0.000 | 0.000 | 0.000 | 0.001 | 0.000 | 0.000 | 0.000 | 12.3 | 0.694 |
| 6.6 | 0.002 | 0.004 | 0.000 | 0.000 | 0.000 | 0.000 | 0.000 | 0.000 | 0.000 | 0.000 | 0.000 | 0.012 | 0.000 | 0.000 | 0.000 | 38.6 | 2.33 |
| 6.8 | 0.010 | 0.020 | 0.000 | 0.000 | 0.000 | 0.000 | 0.000 | 0.002 | 0.000 | 0.000 | 0.003 | 0.066 | 0.000 | 0.001 | 0.000 | 90 | 5.43 |
| 7.0 | 0.019 | 0.041 | 0.000 | 0.001 | 0.000 | 0.000 | 0.001 | 0.005 | 0.001 | 0.000 | 0.007 | 0.140 | 0.000 | 0.001 | 0.000 | 133 | 8.07 |
| 7.2 | 0.014 | 0.032 | 0.000 | 0.001 | 0.000 | 0.000 | 0.000 | 0.004 | 0.001 | 0.000 | 0.006 | 0.113 | 0.000 | 0.001 | 0.000 | 139 | 8.57 |
| 7.4 | 0.006 | 0.025 | 0.000 | 0.000 | 0.000 | 0.000 | 0.000 | 0.002 | 0.000 | 0.000 | 0.002 | 0.070 | 0.000 | 0.001 | 0.000 | 149 | 9.49 |
| 7.6 | 0.011 | 0.072 | 0.000 | 0.001 | 0.000 | 0.001 | 0.001 | 0.004 | 0.001 | 0.000 | 0.005 | 0.188 | 0.001 | 0.002 | 0.000 | 199 | 13 |
| 7.8 | 0.012 | 0.100 | 0.000 | 0.002 | 0.000 | 0.001 | 0.001 | 0.005 | 0.001 | 0.001 | 0.009 | 0.278 | 0.001 | 0.003 | 0.000 | 227 | 15 |
| 8.0 | 0.006 | 0.060 | 0.000 | 0.001 | 0.000 | 0.000 | 0.000 | 0.003 | 0.001 | 0.000 | 0.006 | 0.170 | 0.000 | 0.002 | 0.000 | 173 | 11.5 |
| 8.2 | 0.001 | 0.014 | 0.000 | 0.000 | 0.000 | 0.000 | 0.000 | 0.001 | 0.000 | 0.000 | 0.002 | 0.038 | 0.000 | 0.000 | 0.000 | 83.1 | 5.5 |
| 8.4 | 0.000 | 0.001 | 0.000 | 0.000 | 0.000 | 0.000 | 0.000 | 0.000 | 0.000 | 0.000 | 0.000 | 0.003 | 0.000 | 0.000 | 0.000 | 24.5 | 1.62 |
| 12.0 | 0.000 | 0.000 | 0.000 | 0.009 | 0.000 | 0.000 | 0.000 | 0.000 | 0.000 | 0.000 | 0.000 | 0.000 | 0.000 | 0.000 | 0.000 | 31.4 | 0.369 |
| 12.2 | 0.000 | 0.000 | 0.000 | 0.083 | 0.000 | 0.000 | 0.000 | 0.000 | 0.000 | 0.000 | 0.000 | 0.000 | 0.000 | 0.000 | 0.000 | 92.7 | 1.1 |
| 12.4 | 0.000 | 0.000 | 0.000 | 0.209 | 0.000 | 0.000 | 0.000 | 0.000 | 0.000 | 0.000 | 0.000 | 0.000 | 0.000 | 0.000 | 0.000 | 215 | 2.6 |
| 12.6 | 0.002 | 0.001 | 0.000 | 0.355 | 0.000 | 0.000 | 0.000 | 0.000 | 0.000 | 0.000 | 0.000 | 0.000 | 0.000 | 0.001 | 0.000 | 443 | 5.44 |
| 12.8 | 0.010 | 0.003 | 0.000 | 1.069 | 0.000 | 0.000 | 0.000 | 0.000 | 0.000 | 0.000 | 0.000 | 0.001 | 0.000 | 0.004 | 0.000 | 712 | 8.77 |
| 13.0 | 0.010 | 0.003 | 0.000 | 1.222 | 0.000 | 0.000 | 0.000 | 0.000 | 0.000 | 0.000 | 0.000 | 0.001 | 0.000 | 0.004 | 0.000 | 768 | 9.44 |
| 13.2 | 0.004 | 0.001 | 0.000 | 0.585 | 0.000 | 0.000 | 0.000 | 0.000 | 0.000 | 0.000 | 0.000 | 0.000 | 0.000 | 0.002 | 0.000 | 555 | 6.81 |
| 13.4 | 0.002 | 0.001 | 0.000 | 0.244 | 0.000 | 0.000 | 0.000 | 0.000 | 0.000 | 0.000 | 0.000 | 0.000 | 0.000 | 0.001 | 0.000 | 315 | 3.92 |
| 13.6 | 0.004 | 0.001 | 0.000 | 0.189 | 0.000 | 0.000 | 0.000 | 0.000 | 0.000 | 0.000 | 0.000 | 0.000 | 0.000 | 0.002 | 0.000 | 192 | 2.48 |
| 13.8 | 0.004 | 0.001 | 0.000 | 0.184 | 0.000 | 0.000 | 0.000 | 0.000 | 0.000 | 0.000 | 0.000 | 0.000 | 0.000 | 0.002 | 0.000 | 131 | 1.75 |
| 14.0 | 0.001 | 0.000 | 0.000 | 0.054 | 0.000 | 0.000 | 0.000 | 0.000 | 0.000 | 0.000 | 0.000 | 0.000 | 0.000 | 0.001 | 0.000 | 70.5 | 0.952 |
| 14.2 | 0.000 | 0.000 | 0.000 | 0.004 | 0.000 | 0.000 | 0.000 | 0.000 | 0.000 | 0.000 | 0.000 | 0.000 | 0.000 | 0.000 | 0.000 | 24.1 | 0.337 |
| 14.8 | 0.004 | 0.000 | 0.000 | 0.000 | 0.000 | 0.000 | 0.000 | 0.000 | 0.000 | 0.000 | 0.000 | 0.000 | 0.000 | 0.011 | 0.000 | 296 | 11.2 |
| 15.0 | 0.049 | 0.002 | 0.000 | 0.003 | 0.000 | 0.000 | 0.000 | 0.001 | 0.000 | 0.000 | 0.000 | 0.000 | 0.000 | 0.153 | 0.000 | 814 | 30.9 |
| 15.2 | 0.139 | 0.005 | 0.000 | 0.009 | 0.000 | 0.001 | 0.001 | 0.002 | 0.000 | 0.001 | 0.001 | 0.001 | 0.001 | 0.443 | 0.000 | 1310 | 50 |
| 15.4 | 0.107 | 0.005 | 0.000 | 0.006 | 0.000 | 0.000 | 0.001 | 0.001 | 0.001 | 0.001 | 0.002 | 0.001 | 0.001 | 0.358 | 0.000 | 1390 | 53.3 |
| 15.6 | 0.044 | 0.002 | 0.000 | 0.002 | 0.000 | 0.000 | 0.000 | 0.000 | 0.000 | 0.000 | 0.001 | 0.000 | 0.001 | 0.204 | 0.000 | 1450 | 56.4 |
| 15.8 | 0.043 | 0.001 | 0.000 | 0.003 | 0.000 | 0.000 | 0.000 | 0.000 | 0.000 | 0.000 | 0.000 | 0.001 | 0.001 | 0.356 | 0.000 | 2590 | 102 |
| 16.0 | 0.034 | 0.003 | 0.000 | 0.002 | 0.000 | 0.000 | 0.000 | 0.000 | 0.000 | 0.000 | 0.000 | 0.001 | 0.001 | 1.007 | 0.000 | 5680 | 225 |
| 16.2 | 0.024 | 0.006 | 0.000 | 0.001 | 0.000 | 0.000 | 0.000 | 0.000 | 0.000 | 0.000 | 0.000 | 0.001 | 0.000 | 3.099 | 0.000 | 9360 | 372 |
| 16.4 | 0.013 | 0.008 | 0.000 | 0.002 | 0.000 | 0.000 | 0.000 | 0.000 | 0.000 | 0.000 | 0.000 | 0.001 | 0.000 | 3.627 | 0.000 | 9690 | 385 |
| 16.6 | 0.003 | 0.003 | 0.000 | 0.001 | 0.000 | 0.000 | 0.000 | 0.000 | 0.000 | 0.000 | 0.000 | 0.000 | 0.000 | 1.167 | 0.000 | 5960 | 237 |
| 16.8 | 0.000 | 0.000 | 0.000 | 0.000 | 0.000 | 0.000 | 0.000 | 0.000 | 0.000 | 0.000 | 0.000 | 0.000 | 0.000 | 0.088 | 0.000 | 2120 | 84.2 |
| 17.0 | 0.000 | 0.000 | 0.000 | 0.000 | 0.000 | 0.000 | 0.000 | 0.000 | 0.000 | 0.000 | 0.000 | 0.000 | 0.000 | 0.001 | 0.000 | 430 | 17.1 |
| 17.6 | 0.001 | 0.000 | 0.000 | 0.000 | 0.000 | 0.000 | 0.000 | 0.000 | 0.000 | 0.000 | 0.000 | 0.000 | 0.000 | 0.000 | 0.000 | 27 | 0.657 |
| 17.8 | 0.027 | 0.000 | 0.000 | 0.000 | 0.000 | 0.000 | 0.000 | 0.000 | 0.000 | 0.000 | 0.000 | 0.000 | 0.001 | 0.001 | 0.000 | 108 | 2.64 |
| 18.0 | 0.174 | 0.000 | 0.000 | 0.001 | 0.000 | 0.001 | 0.002 | 0.001 | 0.000 | 0.001 | 0.000 | 0.001 | 0.004 | 0.011 | 0.001 | 267 | 6.61 |
| 18.2 | 0.366 | 0.001 | 0.000 | 0.002 | 0.000 | 0.002 | 0.003 | 0.003 | 0.001 | 0.003 | 0.001 | 0.001 | 0.009 | 0.025 | 0.002 | 442 | 11.2 |
| 18.4 | 0.343 | 0.001 | 0.000 | 0.002 | 0.000 | 0.001 | 0.002 | 0.003 | 0.002 | 0.003 | 0.003 | 0.002 | 0.009 | 0.030 | 0.002 | 598 | 16.2 |
| 18.6 | 0.356 | 0.001 | 0.000 | 0.003 | 0.000 | 0.001 | 0.001 | 0.001 | 0.001 | 0.001 | 0.003 | 0.005 | 0.008 | 0.073 | 0.002 | 823 | 24 |
| 18.8 | 0.544 | 0.003 | 0.000 | 0.004 | 0.000 | 0.001 | 0.002 | 0.003 | 0.001 | 0.002 | 0.003 | 0.015 | 0.008 | 0.162 | 0.002 | 1070 | 32.7 |
| 19.0 | 0.552 | 0.004 | 0.000 | 0.003 | 0.000 | 0.001 | 0.001 | 0.003 | 0.003 | 0.002 | 0.005 | 0.019 | 0.005 | 0.185 | 0.001 | 1090 | 33.8 |
| 19.2 | 0.344 | 0.002 | 0.000 | 0.003 | 0.000 | 0.000 | 0.000 | 0.001 | 0.002 | 0.000 | 0.004 | 0.015 | 0.003 | 0.107 | 0.000 | 770 | 24 |
| 19.4 | 0.074 | 0.000 | 0.000 | 0.001 | 0.000 | 0.000 | 0.000 | 0.000 | 0.000 | 0.000 | 0.001 | 0.004 | 0.001 | 0.020 | 0.000 | 353 | 11 |
| 19.6 | 0.004 | 0.000 | 0.000 | 0.000 | 0.000 | 0.000 | 0.000 | 0.000 | 0.000 | 0.000 | 0.000 | 0.000 | 0.000 | 0.001 | 0.000 | 99.5 | 3.08 |
| 29.6 | 0.000 | 0.000 | 0.001 | 0.000 | 0.000 | 0.000 | 0.000 | 0.000 | 0.000 | 0.000 | 0.000 | 0.000 | 0.000 | 0.000 | 0.000 | 50.9 | 2.03 |
| 29.8 | 0.000 | 0.000 | 0.032 | 0.000 | 0.000 | 0.000 | 0.000 | 0.000 | 0.000 | 0.000 | 0.000 | 0.000 | 0.000 | 0.000 | 0.000 | 214 | 8.49 |
| 30.0 | 0.000 | 0.000 | 0.266 | 0.000 | 0.000 | 0.000 | 0.000 | 0.000 | 0.000 | 0.000 | 0.000 | 0.000 | 0.000 | 0.000 | 0.000 | 523 | 20.8 |
| 30.2 | 0.000 | 0.000 | 0.561 | 0.000 | 0.000 | 0.000 | 0.000 | 0.000 | 0.000 | 0.000 | 0.000 | 0.000 | 0.000 | 0.000 | 0.000 | 767 | 30.5 |
| 30.4 | 0.000 | 0.000 | 0.460 | 0.000 | 0.000 | 0.000 | 0.000 | 0.000 | 0.000 | 0.000 | 0.000 | 0.000 | 0.000 | 0.000 | 0.000 | 687 | 27.3 |
| 30.6 | 0.000 | 0.000 | 0.126 | 0.000 | 0.000 | 0.000 | 0.000 | 0.000 | 0.000 | 0.000 | 0.000 | 0.000 | 0.000 | 0.000 | 0.000 | 374 | 14.9 |
| 30.8 | 0.000 | 0.000 | 0.008 | 0.000 | 0.000 | 0.000 | 0.000 | 0.000 | 0.000 | 0.000 | 0.000 | 0.000 | 0.000 | 0.000 | 0.000 | 121 | 4.82 |

The peaks at 1.5 keV are below. A peak's place in LAK is the energy that has the same share of the electrons above it.

| Phase | Binding energy (eV) | In LAK (eV) | Height (b/eV per atom) | Made of |
| --- | --- | --- | --- | --- |
| F3-20 | 2.9 ± <0.1 | 2.9 | 1490 | Ag d 46%, Au d 46% |
| F3-20 | 7.8 ± 0.1 | 7.7 | 227 | Pb s 76% |
| F3-20 | 12.9 ± 0.2 | 13.1 | 780 | K p 97% |
| F3-20 | 16.3 ± 0.2 | 16.5 | 10100 | Pb d 100% |
| F3-20 | 18.9 ± 0.4 | 19.3 | 1130 | Pb d 50%, O s 47% |
| F3-20 | 30.3 ± 0.5 | 30.8 | 771 | K s 100% |

### K2AgPb3AuO6, polymorph F3, ordering F3-1

In r²SCAN, on a 5×4×2 mesh, the highest filled level is at 2.9969 eV. The settings and the last cycles are below, and then, as a sample of VASP's projections, those of the highest filled band at the first k-point. The atoms are 24 O, 8 K, 4 Ag, 4 Au, 12 Pb, in that order.

```
ENCUT = 500
ISMEAR = 0
SIGMA = 0.03
METAGGA = R2SCAN
LORBIT = 1
RWIGS = 0.85 1.45 1.45 1.36 1.45

       N       E                     dE             d eps       ncg     rms          rms(c)
DAV:   7    -0.121626487864E+04   -0.25611E-03   -0.11225E-03 19408   0.128E-01    0.343E-01
DAV:   8    -0.121626484273E+04    0.35907E-04   -0.11323E-04 12432   0.552E-02
   1 F= -.12162648E+04 E0= -.12162648E+04  d E =-.206220-112

band   280 # energy    2.87186978 # occ.  2.00000000
ion      s     py     pz     px    dxy    dyz    dz2    dxz  x2-y2  fy3x2   fxyz   fyz2    fz3   fxz2   fzx2    fx3    tot
    1  0.000  0.011  0.002  0.004  0.000  0.000  0.000  0.000  0.000  0.000  0.000  0.000  0.000  0.000  0.000  0.000  0.018
    2  0.000  0.011  0.002  0.004  0.000  0.000  0.000  0.000  0.000  0.000  0.000  0.000  0.000  0.000  0.000  0.000  0.017
    3  0.000  0.005  0.005  0.000  0.000  0.000  0.000  0.000  0.000  0.000  0.000  0.000  0.000  0.000  0.000  0.000  0.010
    4  0.000  0.005  0.005  0.000  0.000  0.000  0.000  0.000  0.000  0.000  0.000  0.000  0.000  0.000  0.000  0.000  0.010
    5  0.000  0.003  0.001  0.000  0.000  0.000  0.000  0.000  0.000  0.000  0.000  0.000  0.000  0.000  0.000  0.000  0.004
    6  0.000  0.003  0.001  0.000  0.000  0.000  0.000  0.000  0.000  0.000  0.000  0.000  0.000  0.000  0.000  0.000  0.004
    7  0.000  0.011  0.002  0.004  0.000  0.000  0.000  0.000  0.000  0.000  0.000  0.000  0.000  0.000  0.000  0.000  0.017
    8  0.000  0.011  0.002  0.004  0.000  0.000  0.000  0.000  0.000  0.000  0.000  0.000  0.000  0.000  0.000  0.000  0.017
    9  0.000  0.005  0.005  0.000  0.000  0.000  0.000  0.000  0.000  0.000  0.000  0.000  0.000  0.000  0.000  0.000  0.010
   10  0.000  0.005  0.005  0.000  0.000  0.000  0.000  0.000  0.000  0.000  0.000  0.000  0.000  0.000  0.000  0.000  0.010
   11  0.000  0.003  0.001  0.000  0.000  0.000  0.000  0.000  0.000  0.000  0.000  0.000  0.000  0.000  0.000  0.000  0.004
   12  0.000  0.003  0.001  0.000  0.000  0.000  0.000  0.000  0.000  0.000  0.000  0.000  0.000  0.000  0.000  0.000  0.004
   13  0.000  0.011  0.002  0.004  0.000  0.000  0.000  0.000  0.000  0.000  0.000  0.000  0.000  0.000  0.000  0.000  0.017
   14  0.000  0.011  0.002  0.004  0.000  0.000  0.000  0.000  0.000  0.000  0.000  0.000  0.000  0.000  0.000  0.000  0.018
   15  0.000  0.005  0.005  0.000  0.000  0.000  0.000  0.000  0.000  0.000  0.000  0.000  0.000  0.000  0.000  0.000  0.010
   16  0.000  0.005  0.005  0.000  0.000  0.000  0.000  0.000  0.000  0.000  0.000  0.000  0.000  0.000  0.000  0.000  0.010
   17  0.000  0.003  0.001  0.000  0.000  0.000  0.000  0.000  0.000  0.000  0.000  0.000  0.000  0.000  0.000  0.000  0.004
   18  0.000  0.003  0.001  0.000  0.000  0.000  0.000  0.000  0.000  0.000  0.000  0.000  0.000  0.000  0.000  0.000  0.004
   19  0.000  0.011  0.002  0.004  0.000  0.000  0.000  0.000  0.000  0.000  0.000  0.000  0.000  0.000  0.000  0.000  0.018
   20  0.000  0.011  0.002  0.004  0.000  0.000  0.000  0.000  0.000  0.000  0.000  0.000  0.000  0.000  0.000  0.000  0.018
   21  0.000  0.005  0.005  0.000  0.000  0.000  0.000  0.000  0.000  0.000  0.000  0.000  0.000  0.000  0.000  0.000  0.010
   22  0.000  0.005  0.005  0.000  0.000  0.000  0.000  0.000  0.000  0.000  0.000  0.000  0.000  0.000  0.000  0.000  0.010
   23  0.000  0.003  0.001  0.000  0.000  0.000  0.000  0.000  0.000  0.000  0.000  0.000  0.000  0.000  0.000  0.000  0.004
   24  0.000  0.003  0.001  0.000  0.000  0.000  0.000  0.000  0.000  0.000  0.000  0.000  0.000  0.000  0.000  0.000  0.004
   25  0.000  0.000  0.000  0.000  0.000  0.000  0.000  0.000  0.000  0.000  0.000  0.000  0.000  0.000  0.000  0.000  0.000
   26  0.000  0.000  0.000  0.000  0.000  0.000  0.000  0.000  0.000  0.000  0.000  0.000  0.000  0.000  0.000  0.000  0.000
   27  0.000  0.000  0.000  0.000  0.000  0.000  0.000  0.000  0.000  0.000  0.000  0.000  0.000  0.000  0.000  0.000  0.000
   28  0.000  0.000  0.000  0.000  0.000  0.000  0.000  0.000  0.000  0.000  0.000  0.000  0.000  0.000  0.000  0.000  0.000
   29  0.000  0.000  0.000  0.000  0.000  0.000  0.000  0.000  0.000  0.000  0.000  0.000  0.000  0.000  0.000  0.000  0.000
   30  0.000  0.000  0.000  0.000  0.000  0.000  0.000  0.000  0.000  0.000  0.000  0.000  0.000  0.000  0.000  0.000  0.000
   31  0.000  0.000  0.000  0.000  0.000  0.000  0.000  0.000  0.000  0.000  0.000  0.000  0.000  0.000  0.000  0.000  0.000
   32  0.000  0.000  0.000  0.000  0.000  0.000  0.000  0.000  0.000  0.000  0.000  0.000  0.000  0.000  0.000  0.000  0.000
   33  0.018  0.000  0.000  0.000  0.019  0.029  0.006  0.006  0.001  0.000  0.000  0.000  0.000  0.000  0.000  0.000  0.080
   34  0.018  0.000  0.000  0.000  0.019  0.029  0.006  0.006  0.001  0.000  0.000  0.000  0.000  0.000  0.000  0.000  0.079
   35  0.018  0.000  0.000  0.000  0.019  0.029  0.006  0.006  0.001  0.000  0.000  0.000  0.000  0.000  0.000  0.000  0.080
   36  0.018  0.000  0.000  0.000  0.019  0.029  0.006  0.006  0.001  0.000  0.000  0.000  0.000  0.000  0.000  0.000  0.081
   37  0.017  0.000  0.000  0.000  0.010  0.004  0.022  0.001  0.001  0.000  0.000  0.000  0.000  0.000  0.000  0.000  0.056
   38  0.017  0.000  0.000  0.000  0.009  0.004  0.022  0.001  0.001  0.000  0.000  0.000  0.000  0.000  0.000  0.000  0.055
   39  0.017  0.000  0.000  0.000  0.009  0.004  0.022  0.001  0.001  0.000  0.000  0.000  0.000  0.000  0.000  0.000  0.055
   40  0.017  0.000  0.000  0.000  0.010  0.004  0.022  0.001  0.001  0.000  0.000  0.000  0.000  0.000  0.000  0.000  0.056
   41  0.000  0.000  0.000  0.000  0.000  0.000  0.000  0.000  0.000  0.000  0.000  0.000  0.000  0.000  0.000  0.000  0.001
   42  0.000  0.000  0.000  0.000  0.000  0.000  0.000  0.000  0.000  0.000  0.000  0.000  0.000  0.000  0.000  0.000  0.001
   43  0.000  0.000  0.000  0.000  0.000  0.000  0.000  0.000  0.000  0.000  0.000  0.000  0.000  0.000  0.000  0.000  0.001
   44  0.000  0.000  0.000  0.000  0.000  0.000  0.000  0.000  0.000  0.000  0.000  0.000  0.000  0.000  0.000  0.000  0.001
   45  0.000  0.000  0.000  0.000  0.000  0.000  0.000  0.000  0.000  0.000  0.000  0.000  0.000  0.000  0.000  0.000  0.001
   46  0.000  0.000  0.000  0.000  0.000  0.000  0.000  0.000  0.000  0.000  0.000  0.000  0.000  0.000  0.000  0.000  0.001
   47  0.000  0.000  0.000  0.000  0.000  0.000  0.000  0.000  0.000  0.000  0.000  0.000  0.000  0.000  0.000  0.000  0.001
   48  0.000  0.000  0.000  0.000  0.000  0.000  0.000  0.000  0.000  0.000  0.000  0.000  0.000  0.000  0.000  0.000  0.001
   49  0.000  0.000  0.000  0.000  0.000  0.000  0.000  0.000  0.000  0.000  0.000  0.000  0.000  0.000  0.000  0.000  0.001
   50  0.000  0.000  0.000  0.000  0.000  0.000  0.000  0.000  0.000  0.000  0.000  0.000  0.000  0.000  0.000  0.000  0.001
   51  0.000  0.000  0.000  0.000  0.000  0.000  0.000  0.000  0.000  0.000  0.000  0.000  0.000  0.000  0.000  0.000  0.001
   52  0.000  0.000  0.000  0.000  0.000  0.000  0.000  0.000  0.000  0.000  0.000  0.000  0.000  0.000  0.000  0.000  0.001
tot    0.140  0.150  0.069  0.035  0.116  0.137  0.116  0.032  0.013  0.000  0.000  0.000  0.000  0.000  0.000  0.000  0.809
```

In LAK, on a 5×4×2 mesh, the highest filled level is at 3.1991 eV. The settings and the last cycles are below, and then, as a sample of VASP's projections, those of the highest filled band at the first k-point. The atoms are 24 O, 8 K, 4 Ag, 4 Au, 12 Pb, in that order.

```
ENCUT = 500
ISMEAR = 0
SIGMA = 0.03
METAGGA = LAK
LORBIT = 1
RWIGS = 0.85 1.45 1.45 1.36 1.45

       N       E                     dE             d eps       ncg     rms          rms(c)
DAV:   8     0.820396147699E+03   -0.90160E-04   -0.74292E-04 21296   0.130E-01    0.339E-02
DAV:   9     0.820396173695E+03    0.25996E-04   -0.51709E-05  9944   0.688E-02
   1 F= 0.82039617E+03 E0= 0.82039617E+03  d E =-.662354-117

band   280 # energy    3.07516546 # occ.  2.00000000
ion      s     py     pz     px    dxy    dyz    dz2    dxz  x2-y2  fy3x2   fxyz   fyz2    fz3   fxz2   fzx2    fx3    tot
    1  0.000  0.012  0.002  0.004  0.000  0.000  0.000  0.000  0.000  0.000  0.000  0.000  0.000  0.000  0.000  0.000  0.018
    2  0.000  0.011  0.002  0.004  0.000  0.000  0.000  0.000  0.000  0.000  0.000  0.000  0.000  0.000  0.000  0.000  0.018
    3  0.000  0.005  0.005  0.000  0.000  0.000  0.000  0.000  0.000  0.000  0.000  0.000  0.000  0.000  0.000  0.000  0.010
    4  0.000  0.005  0.005  0.000  0.000  0.000  0.000  0.000  0.000  0.000  0.000  0.000  0.000  0.000  0.000  0.000  0.010
    5  0.000  0.003  0.001  0.000  0.000  0.000  0.000  0.000  0.000  0.000  0.000  0.000  0.000  0.000  0.000  0.000  0.004
    6  0.000  0.003  0.001  0.000  0.000  0.000  0.000  0.000  0.000  0.000  0.000  0.000  0.000  0.000  0.000  0.000  0.004
    7  0.000  0.011  0.002  0.004  0.000  0.000  0.000  0.000  0.000  0.000  0.000  0.000  0.000  0.000  0.000  0.000  0.018
    8  0.000  0.011  0.002  0.004  0.000  0.000  0.000  0.000  0.000  0.000  0.000  0.000  0.000  0.000  0.000  0.000  0.018
    9  0.000  0.005  0.005  0.000  0.000  0.000  0.000  0.000  0.000  0.000  0.000  0.000  0.000  0.000  0.000  0.000  0.010
   10  0.000  0.005  0.005  0.000  0.000  0.000  0.000  0.000  0.000  0.000  0.000  0.000  0.000  0.000  0.000  0.000  0.010
   11  0.000  0.003  0.001  0.000  0.000  0.000  0.000  0.000  0.000  0.000  0.000  0.000  0.000  0.000  0.000  0.000  0.004
   12  0.000  0.003  0.001  0.000  0.000  0.000  0.000  0.000  0.000  0.000  0.000  0.000  0.000  0.000  0.000  0.000  0.004
   13  0.000  0.011  0.002  0.004  0.000  0.000  0.000  0.000  0.000  0.000  0.000  0.000  0.000  0.000  0.000  0.000  0.018
   14  0.000  0.011  0.002  0.004  0.000  0.000  0.000  0.000  0.000  0.000  0.000  0.000  0.000  0.000  0.000  0.000  0.018
   15  0.000  0.005  0.005  0.000  0.000  0.000  0.000  0.000  0.000  0.000  0.000  0.000  0.000  0.000  0.000  0.000  0.010
   16  0.000  0.005  0.005  0.000  0.000  0.000  0.000  0.000  0.000  0.000  0.000  0.000  0.000  0.000  0.000  0.000  0.010
   17  0.000  0.003  0.001  0.000  0.000  0.000  0.000  0.000  0.000  0.000  0.000  0.000  0.000  0.000  0.000  0.000  0.004
   18  0.000  0.003  0.001  0.000  0.000  0.000  0.000  0.000  0.000  0.000  0.000  0.000  0.000  0.000  0.000  0.000  0.004
   19  0.000  0.012  0.002  0.004  0.000  0.000  0.000  0.000  0.000  0.000  0.000  0.000  0.000  0.000  0.000  0.000  0.018
   20  0.000  0.012  0.002  0.004  0.000  0.000  0.000  0.000  0.000  0.000  0.000  0.000  0.000  0.000  0.000  0.000  0.018
   21  0.000  0.005  0.005  0.000  0.000  0.000  0.000  0.000  0.000  0.000  0.000  0.000  0.000  0.000  0.000  0.000  0.010
   22  0.000  0.005  0.005  0.000  0.000  0.000  0.000  0.000  0.000  0.000  0.000  0.000  0.000  0.000  0.000  0.000  0.010
   23  0.000  0.003  0.001  0.000  0.000  0.000  0.000  0.000  0.000  0.000  0.000  0.000  0.000  0.000  0.000  0.000  0.004
   24  0.000  0.003  0.001  0.000  0.000  0.000  0.000  0.000  0.000  0.000  0.000  0.000  0.000  0.000  0.000  0.000  0.004
   25  0.000  0.000  0.000  0.000  0.000  0.000  0.000  0.000  0.000  0.000  0.000  0.000  0.000  0.000  0.000  0.000  0.000
   26  0.000  0.000  0.000  0.000  0.000  0.000  0.000  0.000  0.000  0.000  0.000  0.000  0.000  0.000  0.000  0.000  0.000
   27  0.000  0.000  0.000  0.000  0.000  0.000  0.000  0.000  0.000  0.000  0.000  0.000  0.000  0.000  0.000  0.000  0.000
   28  0.000  0.000  0.000  0.000  0.000  0.000  0.000  0.000  0.000  0.000  0.000  0.000  0.000  0.000  0.000  0.000  0.000
   29  0.000  0.000  0.000  0.000  0.000  0.000  0.000  0.000  0.000  0.000  0.000  0.000  0.000  0.000  0.000  0.000  0.000
   30  0.000  0.000  0.000  0.000  0.000  0.000  0.000  0.000  0.000  0.000  0.000  0.000  0.000  0.000  0.000  0.000  0.000
   31  0.000  0.000  0.000  0.000  0.000  0.000  0.000  0.000  0.000  0.000  0.000  0.000  0.000  0.000  0.000  0.000  0.000
   32  0.000  0.000  0.000  0.000  0.000  0.000  0.000  0.000  0.000  0.000  0.000  0.000  0.000  0.000  0.000  0.000  0.000
   33  0.018  0.000  0.000  0.000  0.019  0.029  0.006  0.007  0.001  0.000  0.000  0.000  0.000  0.000  0.000  0.000  0.080
   34  0.018  0.000  0.000  0.000  0.019  0.028  0.006  0.007  0.001  0.000  0.000  0.000  0.000  0.000  0.000  0.000  0.079
   35  0.018  0.000  0.000  0.000  0.019  0.029  0.006  0.007  0.001  0.000  0.000  0.000  0.000  0.000  0.000  0.000  0.079
   36  0.018  0.000  0.000  0.000  0.019  0.029  0.006  0.007  0.001  0.000  0.000  0.000  0.000  0.000  0.000  0.000  0.080
   37  0.017  0.000  0.000  0.000  0.010  0.004  0.022  0.001  0.001  0.000  0.000  0.000  0.000  0.000  0.000  0.000  0.055
   38  0.017  0.000  0.000  0.000  0.010  0.004  0.021  0.001  0.001  0.000  0.000  0.000  0.000  0.000  0.000  0.000  0.055
   39  0.017  0.000  0.000  0.000  0.009  0.004  0.021  0.001  0.001  0.000  0.000  0.000  0.000  0.000  0.000  0.000  0.054
   40  0.017  0.000  0.000  0.000  0.010  0.004  0.022  0.001  0.001  0.000  0.000  0.000  0.000  0.000  0.000  0.000  0.055
   41  0.000  0.000  0.000  0.000  0.000  0.000  0.000  0.000  0.000  0.000  0.000  0.000  0.000  0.000  0.000  0.000  0.001
   42  0.000  0.000  0.000  0.000  0.000  0.000  0.000  0.000  0.000  0.000  0.000  0.000  0.000  0.000  0.000  0.000  0.001
   43  0.000  0.000  0.000  0.000  0.000  0.000  0.000  0.000  0.000  0.000  0.000  0.000  0.000  0.000  0.000  0.000  0.001
   44  0.000  0.000  0.000  0.000  0.000  0.000  0.000  0.000  0.000  0.000  0.000  0.000  0.000  0.000  0.000  0.000  0.001
   45  0.000  0.000  0.000  0.000  0.000  0.000  0.000  0.000  0.000  0.000  0.000  0.000  0.000  0.000  0.000  0.000  0.001
   46  0.000  0.000  0.000  0.000  0.000  0.000  0.000  0.000  0.000  0.000  0.000  0.000  0.000  0.000  0.000  0.000  0.001
   47  0.000  0.000  0.000  0.000  0.000  0.000  0.000  0.000  0.000  0.000  0.000  0.000  0.000  0.000  0.000  0.000  0.001
   48  0.000  0.000  0.000  0.000  0.000  0.000  0.000  0.000  0.000  0.000  0.000  0.000  0.000  0.000  0.000  0.000  0.001
   49  0.000  0.000  0.000  0.000  0.000  0.000  0.000  0.000  0.000  0.000  0.000  0.000  0.000  0.000  0.000  0.000  0.001
   50  0.000  0.000  0.000  0.000  0.000  0.000  0.000  0.000  0.000  0.000  0.000  0.000  0.000  0.000  0.000  0.000  0.001
   51  0.000  0.000  0.000  0.000  0.000  0.000  0.000  0.000  0.000  0.000  0.000  0.000  0.000  0.000  0.000  0.000  0.001
   52  0.000  0.000  0.000  0.000  0.000  0.000  0.000  0.000  0.000  0.000  0.000  0.000  0.000  0.000  0.000  0.000  0.001
tot    0.142  0.149  0.071  0.037  0.116  0.134  0.112  0.032  0.011  0.000  0.000  0.000  0.000  0.000  0.000  0.000  0.806
```

The filled states of r²SCAN, per eV and atom, summed from VASP's projections with a Gaussian of standard deviation 0.15 eV, and the two spectra in barns per eV and atom, are below. Rows with next to no filled states are left out.

| Binding energy (eV) | O s | O p | K s | K p | K d | Ag s | Ag p | Ag d | Au s | Au p | Au d | Pb s | Pb p | Pb d | Pb f | At 1.5 keV | At 6 keV |
| --- | --- | --- | --- | --- | --- | --- | --- | --- | --- | --- | --- | --- | --- | --- | --- | --- | --- |
| -0.2 | 0.000 | 0.006 | 0.000 | 0.000 | 0.000 | 0.001 | 0.000 | 0.003 | 0.001 | 0.000 | 0.003 | 0.001 | 0.000 | 0.000 | 0.000 | 60.6 | 1.99 |
| 0.0 | 0.000 | 0.056 | 0.000 | 0.000 | 0.000 | 0.004 | 0.000 | 0.017 | 0.003 | 0.000 | 0.025 | 0.007 | 0.002 | 0.001 | 0.000 | 167 | 5.49 |
| 0.2 | 0.000 | 0.155 | 0.000 | 0.001 | 0.001 | 0.009 | 0.000 | 0.039 | 0.008 | 0.000 | 0.069 | 0.017 | 0.007 | 0.004 | 0.001 | 311 | 10.2 |
| 0.4 | 0.001 | 0.210 | 0.000 | 0.001 | 0.002 | 0.012 | 0.001 | 0.051 | 0.009 | 0.001 | 0.098 | 0.019 | 0.008 | 0.006 | 0.001 | 435 | 14.2 |
| 0.6 | 0.001 | 0.254 | 0.001 | 0.002 | 0.002 | 0.012 | 0.001 | 0.062 | 0.007 | 0.001 | 0.113 | 0.019 | 0.009 | 0.009 | 0.002 | 502 | 16 |
| 0.8 | 0.001 | 0.250 | 0.001 | 0.002 | 0.002 | 0.012 | 0.001 | 0.072 | 0.006 | 0.001 | 0.092 | 0.019 | 0.011 | 0.009 | 0.002 | 514 | 15.8 |
| 1.0 | 0.001 | 0.259 | 0.001 | 0.002 | 0.002 | 0.011 | 0.001 | 0.090 | 0.006 | 0.001 | 0.076 | 0.016 | 0.014 | 0.008 | 0.002 | 512 | 15.2 |
| 1.2 | 0.002 | 0.288 | 0.001 | 0.002 | 0.002 | 0.008 | 0.001 | 0.092 | 0.008 | 0.001 | 0.079 | 0.018 | 0.017 | 0.009 | 0.003 | 515 | 15.2 |
| 1.4 | 0.001 | 0.323 | 0.001 | 0.003 | 0.002 | 0.005 | 0.002 | 0.079 | 0.013 | 0.001 | 0.074 | 0.023 | 0.021 | 0.011 | 0.004 | 517 | 15.6 |
| 1.6 | 0.001 | 0.447 | 0.001 | 0.005 | 0.003 | 0.006 | 0.003 | 0.078 | 0.017 | 0.002 | 0.074 | 0.022 | 0.024 | 0.014 | 0.005 | 515 | 15.7 |
| 1.8 | 0.001 | 0.487 | 0.001 | 0.006 | 0.004 | 0.005 | 0.005 | 0.076 | 0.013 | 0.002 | 0.063 | 0.016 | 0.024 | 0.015 | 0.006 | 512 | 15.3 |
| 2.0 | 0.002 | 0.457 | 0.001 | 0.004 | 0.004 | 0.004 | 0.010 | 0.083 | 0.008 | 0.004 | 0.056 | 0.011 | 0.024 | 0.013 | 0.006 | 551 | 16.3 |
| 2.2 | 0.002 | 0.485 | 0.001 | 0.003 | 0.003 | 0.004 | 0.013 | 0.090 | 0.007 | 0.008 | 0.087 | 0.009 | 0.029 | 0.013 | 0.006 | 718 | 21.8 |
| 2.4 | 0.002 | 0.462 | 0.002 | 0.004 | 0.003 | 0.005 | 0.010 | 0.110 | 0.008 | 0.011 | 0.212 | 0.007 | 0.030 | 0.012 | 0.006 | 1040 | 32.2 |
| 2.6 | 0.002 | 0.375 | 0.002 | 0.004 | 0.002 | 0.006 | 0.008 | 0.162 | 0.009 | 0.010 | 0.404 | 0.005 | 0.028 | 0.010 | 0.004 | 1380 | 41.2 |
| 2.8 | 0.002 | 0.270 | 0.001 | 0.004 | 0.002 | 0.005 | 0.006 | 0.264 | 0.007 | 0.006 | 0.334 | 0.005 | 0.025 | 0.008 | 0.002 | 1510 | 41.2 |
| 3.0 | 0.002 | 0.215 | 0.001 | 0.003 | 0.002 | 0.005 | 0.004 | 0.439 | 0.006 | 0.005 | 0.165 | 0.005 | 0.025 | 0.007 | 0.002 | 1440 | 34.5 |
| 3.2 | 0.003 | 0.202 | 0.001 | 0.002 | 0.002 | 0.005 | 0.003 | 0.395 | 0.010 | 0.004 | 0.117 | 0.006 | 0.026 | 0.007 | 0.002 | 1270 | 28.2 |
| 3.4 | 0.003 | 0.216 | 0.001 | 0.002 | 0.002 | 0.005 | 0.002 | 0.292 | 0.010 | 0.002 | 0.115 | 0.006 | 0.032 | 0.008 | 0.002 | 1080 | 24.5 |
| 3.6 | 0.003 | 0.226 | 0.001 | 0.002 | 0.001 | 0.003 | 0.002 | 0.214 | 0.005 | 0.002 | 0.117 | 0.006 | 0.036 | 0.009 | 0.002 | 912 | 22.2 |
| 3.8 | 0.003 | 0.221 | 0.001 | 0.003 | 0.001 | 0.002 | 0.002 | 0.162 | 0.004 | 0.002 | 0.117 | 0.004 | 0.035 | 0.007 | 0.002 | 781 | 20.2 |
| 4.0 | 0.003 | 0.208 | 0.001 | 0.003 | 0.001 | 0.001 | 0.002 | 0.132 | 0.003 | 0.002 | 0.120 | 0.002 | 0.032 | 0.005 | 0.002 | 666 | 18.1 |
| 4.2 | 0.003 | 0.170 | 0.001 | 0.003 | 0.001 | 0.002 | 0.002 | 0.087 | 0.001 | 0.001 | 0.090 | 0.002 | 0.028 | 0.004 | 0.001 | 566 | 15.8 |
| 4.4 | 0.004 | 0.180 | 0.001 | 0.002 | 0.001 | 0.003 | 0.001 | 0.085 | 0.001 | 0.001 | 0.079 | 0.003 | 0.031 | 0.004 | 0.001 | 523 | 14.7 |
| 4.6 | 0.006 | 0.217 | 0.001 | 0.003 | 0.001 | 0.006 | 0.001 | 0.112 | 0.002 | 0.001 | 0.090 | 0.004 | 0.036 | 0.004 | 0.001 | 513 | 14.3 |
| 4.8 | 0.006 | 0.187 | 0.000 | 0.002 | 0.001 | 0.005 | 0.001 | 0.101 | 0.003 | 0.001 | 0.078 | 0.004 | 0.029 | 0.003 | 0.001 | 448 | 12.5 |
| 5.0 | 0.005 | 0.108 | 0.000 | 0.001 | 0.000 | 0.003 | 0.000 | 0.049 | 0.004 | 0.000 | 0.051 | 0.004 | 0.014 | 0.002 | 0.001 | 325 | 9.45 |
| 5.2 | 0.004 | 0.066 | 0.000 | 0.001 | 0.000 | 0.001 | 0.000 | 0.016 | 0.004 | 0.000 | 0.038 | 0.004 | 0.006 | 0.001 | 0.000 | 225 | 7.21 |
| 5.4 | 0.004 | 0.081 | 0.000 | 0.001 | 0.000 | 0.001 | 0.000 | 0.009 | 0.006 | 0.000 | 0.049 | 0.006 | 0.009 | 0.001 | 0.000 | 180 | 6.34 |
| 5.6 | 0.003 | 0.070 | 0.000 | 0.001 | 0.000 | 0.001 | 0.000 | 0.006 | 0.006 | 0.000 | 0.044 | 0.005 | 0.008 | 0.001 | 0.000 | 144 | 5.3 |
| 5.8 | 0.001 | 0.036 | 0.000 | 0.000 | 0.000 | 0.000 | 0.000 | 0.002 | 0.003 | 0.000 | 0.025 | 0.002 | 0.005 | 0.000 | 0.000 | 90.6 | 3.38 |
| 6.0 | 0.000 | 0.008 | 0.000 | 0.000 | 0.000 | 0.000 | 0.000 | 0.001 | 0.001 | 0.000 | 0.005 | 0.000 | 0.001 | 0.000 | 0.000 | 39.4 | 1.48 |
| 6.2 | 0.000 | 0.000 | 0.000 | 0.000 | 0.000 | 0.000 | 0.000 | 0.000 | 0.000 | 0.000 | 0.000 | 0.000 | 0.000 | 0.000 | 0.000 | 12.7 | 0.523 |
| 6.4 | 0.000 | 0.000 | 0.000 | 0.000 | 0.000 | 0.000 | 0.000 | 0.000 | 0.000 | 0.000 | 0.000 | 0.001 | 0.000 | 0.000 | 0.000 | 13.3 | 0.767 |
| 6.6 | 0.002 | 0.004 | 0.000 | 0.000 | 0.000 | 0.000 | 0.000 | 0.000 | 0.000 | 0.000 | 0.000 | 0.014 | 0.000 | 0.000 | 0.000 | 42.8 | 2.58 |
| 6.8 | 0.011 | 0.022 | 0.000 | 0.000 | 0.000 | 0.000 | 0.000 | 0.003 | 0.000 | 0.000 | 0.003 | 0.075 | 0.000 | 0.001 | 0.000 | 96.2 | 5.82 |
| 7.0 | 0.019 | 0.043 | 0.000 | 0.001 | 0.000 | 0.001 | 0.001 | 0.005 | 0.001 | 0.000 | 0.008 | 0.147 | 0.000 | 0.001 | 0.000 | 136 | 8.25 |
| 7.2 | 0.013 | 0.029 | 0.000 | 0.000 | 0.000 | 0.000 | 0.000 | 0.003 | 0.001 | 0.000 | 0.005 | 0.103 | 0.000 | 0.001 | 0.000 | 137 | 8.45 |
| 7.4 | 0.006 | 0.025 | 0.000 | 0.000 | 0.000 | 0.000 | 0.000 | 0.002 | 0.000 | 0.000 | 0.002 | 0.068 | 0.000 | 0.001 | 0.000 | 149 | 9.53 |
| 7.6 | 0.012 | 0.079 | 0.000 | 0.002 | 0.000 | 0.001 | 0.001 | 0.004 | 0.001 | 0.001 | 0.006 | 0.203 | 0.001 | 0.002 | 0.000 | 204 | 13.3 |
| 7.8 | 0.012 | 0.101 | 0.000 | 0.002 | 0.000 | 0.001 | 0.001 | 0.006 | 0.002 | 0.001 | 0.009 | 0.280 | 0.001 | 0.003 | 0.000 | 228 | 15 |
| 8.0 | 0.006 | 0.055 | 0.000 | 0.001 | 0.000 | 0.000 | 0.000 | 0.003 | 0.001 | 0.000 | 0.005 | 0.156 | 0.000 | 0.001 | 0.000 | 166 | 11 |
| 8.2 | 0.001 | 0.011 | 0.000 | 0.000 | 0.000 | 0.000 | 0.000 | 0.001 | 0.000 | 0.000 | 0.001 | 0.029 | 0.000 | 0.000 | 0.000 | 75.2 | 4.99 |
| 8.4 | 0.000 | 0.001 | 0.000 | 0.000 | 0.000 | 0.000 | 0.000 | 0.000 | 0.000 | 0.000 | 0.000 | 0.002 | 0.000 | 0.000 | 0.000 | 20.7 | 1.37 |
| 12.0 | 0.000 | 0.000 | 0.000 | 0.012 | 0.000 | 0.000 | 0.000 | 0.000 | 0.000 | 0.000 | 0.000 | 0.000 | 0.000 | 0.000 | 0.000 | 35.6 | 0.419 |
| 12.2 | 0.000 | 0.000 | 0.000 | 0.097 | 0.000 | 0.000 | 0.000 | 0.000 | 0.000 | 0.000 | 0.000 | 0.000 | 0.000 | 0.000 | 0.000 | 101 | 1.21 |
| 12.4 | 0.000 | 0.000 | 0.000 | 0.218 | 0.000 | 0.000 | 0.000 | 0.000 | 0.000 | 0.000 | 0.000 | 0.000 | 0.000 | 0.000 | 0.000 | 232 | 2.81 |
| 12.6 | 0.003 | 0.001 | 0.000 | 0.389 | 0.000 | 0.000 | 0.000 | 0.000 | 0.000 | 0.000 | 0.000 | 0.000 | 0.000 | 0.001 | 0.000 | 472 | 5.79 |
| 12.8 | 0.010 | 0.003 | 0.000 | 1.156 | 0.000 | 0.000 | 0.000 | 0.000 | 0.000 | 0.000 | 0.000 | 0.001 | 0.000 | 0.005 | 0.000 | 735 | 9.03 |
| 13.0 | 0.009 | 0.002 | 0.000 | 1.174 | 0.000 | 0.000 | 0.000 | 0.000 | 0.000 | 0.000 | 0.000 | 0.000 | 0.000 | 0.003 | 0.000 | 758 | 9.29 |
| 13.2 | 0.004 | 0.001 | 0.000 | 0.526 | 0.000 | 0.000 | 0.000 | 0.000 | 0.000 | 0.000 | 0.000 | 0.000 | 0.000 | 0.001 | 0.000 | 526 | 6.44 |
| 13.4 | 0.002 | 0.000 | 0.000 | 0.223 | 0.000 | 0.000 | 0.000 | 0.000 | 0.000 | 0.000 | 0.000 | 0.000 | 0.000 | 0.001 | 0.000 | 294 | 3.66 |
| 13.6 | 0.004 | 0.001 | 0.000 | 0.193 | 0.000 | 0.000 | 0.000 | 0.000 | 0.000 | 0.000 | 0.000 | 0.000 | 0.000 | 0.002 | 0.000 | 184 | 2.38 |
| 13.8 | 0.004 | 0.001 | 0.000 | 0.174 | 0.000 | 0.000 | 0.000 | 0.000 | 0.000 | 0.000 | 0.000 | 0.000 | 0.000 | 0.002 | 0.000 | 125 | 1.67 |
| 14.0 | 0.001 | 0.000 | 0.000 | 0.043 | 0.000 | 0.000 | 0.000 | 0.000 | 0.000 | 0.000 | 0.000 | 0.000 | 0.000 | 0.001 | 0.000 | 64.3 | 0.87 |
| 14.2 | 0.000 | 0.000 | 0.000 | 0.002 | 0.000 | 0.000 | 0.000 | 0.000 | 0.000 | 0.000 | 0.000 | 0.000 | 0.000 | 0.000 | 0.000 | 20.8 | 0.297 |
| 14.8 | 0.005 | 0.000 | 0.000 | 0.000 | 0.000 | 0.000 | 0.000 | 0.000 | 0.000 | 0.000 | 0.000 | 0.000 | 0.000 | 0.016 | 0.000 | 336 | 12.8 |
| 15.0 | 0.058 | 0.002 | 0.000 | 0.004 | 0.000 | 0.000 | 0.001 | 0.001 | 0.000 | 0.000 | 0.000 | 0.000 | 0.001 | 0.182 | 0.000 | 879 | 33.4 |
| 15.2 | 0.144 | 0.005 | 0.000 | 0.009 | 0.000 | 0.001 | 0.001 | 0.002 | 0.000 | 0.001 | 0.001 | 0.001 | 0.001 | 0.461 | 0.000 | 1350 | 51.6 |
| 15.4 | 0.099 | 0.005 | 0.000 | 0.005 | 0.000 | 0.000 | 0.001 | 0.001 | 0.001 | 0.001 | 0.002 | 0.001 | 0.001 | 0.338 | 0.000 | 1390 | 53.4 |
| 15.6 | 0.040 | 0.001 | 0.000 | 0.002 | 0.000 | 0.000 | 0.000 | 0.000 | 0.000 | 0.000 | 0.001 | 0.000 | 0.001 | 0.205 | 0.000 | 1500 | 58.2 |
| 15.8 | 0.043 | 0.001 | 0.000 | 0.003 | 0.000 | 0.000 | 0.000 | 0.000 | 0.000 | 0.000 | 0.000 | 0.001 | 0.001 | 0.381 | 0.000 | 2810 | 111 |
| 16.0 | 0.032 | 0.002 | 0.000 | 0.001 | 0.000 | 0.000 | 0.000 | 0.000 | 0.000 | 0.000 | 0.000 | 0.001 | 0.001 | 1.146 | 0.000 | 6110 | 242 |
| 16.2 | 0.023 | 0.006 | 0.000 | 0.001 | 0.000 | 0.000 | 0.000 | 0.000 | 0.000 | 0.000 | 0.000 | 0.001 | 0.000 | 3.357 | 0.000 | 9660 | 384 |
| 16.4 | 0.011 | 0.007 | 0.000 | 0.002 | 0.000 | 0.000 | 0.000 | 0.000 | 0.000 | 0.000 | 0.000 | 0.001 | 0.000 | 3.448 | 0.000 | 9460 | 376 |
| 16.6 | 0.002 | 0.002 | 0.000 | 0.001 | 0.000 | 0.000 | 0.000 | 0.000 | 0.000 | 0.000 | 0.000 | 0.000 | 0.000 | 0.926 | 0.000 | 5460 | 217 |
| 16.8 | 0.000 | 0.000 | 0.000 | 0.000 | 0.000 | 0.000 | 0.000 | 0.000 | 0.000 | 0.000 | 0.000 | 0.000 | 0.000 | 0.055 | 0.000 | 1810 | 71.9 |
| 17.0 | 0.000 | 0.000 | 0.000 | 0.000 | 0.000 | 0.000 | 0.000 | 0.000 | 0.000 | 0.000 | 0.000 | 0.000 | 0.000 | 0.001 | 0.000 | 340 | 13.5 |
| 17.6 | 0.001 | 0.000 | 0.000 | 0.000 | 0.000 | 0.000 | 0.000 | 0.000 | 0.000 | 0.000 | 0.000 | 0.000 | 0.000 | 0.000 | 0.000 | 24.3 | 0.592 |
| 17.8 | 0.020 | 0.000 | 0.000 | 0.000 | 0.000 | 0.000 | 0.000 | 0.000 | 0.000 | 0.000 | 0.000 | 0.000 | 0.001 | 0.001 | 0.000 | 105 | 2.57 |
| 18.0 | 0.171 | 0.000 | 0.000 | 0.001 | 0.000 | 0.001 | 0.002 | 0.001 | 0.000 | 0.001 | 0.000 | 0.001 | 0.004 | 0.010 | 0.001 | 271 | 6.7 |
| 18.2 | 0.392 | 0.001 | 0.000 | 0.002 | 0.000 | 0.002 | 0.003 | 0.003 | 0.001 | 0.003 | 0.002 | 0.001 | 0.010 | 0.025 | 0.002 | 454 | 11.5 |
| 18.4 | 0.350 | 0.001 | 0.000 | 0.002 | 0.000 | 0.001 | 0.001 | 0.002 | 0.002 | 0.003 | 0.003 | 0.001 | 0.009 | 0.029 | 0.002 | 607 | 16.4 |
| 18.6 | 0.350 | 0.001 | 0.000 | 0.003 | 0.000 | 0.000 | 0.001 | 0.001 | 0.002 | 0.001 | 0.003 | 0.005 | 0.008 | 0.071 | 0.002 | 833 | 24.3 |
| 18.8 | 0.552 | 0.003 | 0.000 | 0.004 | 0.000 | 0.001 | 0.002 | 0.003 | 0.001 | 0.002 | 0.003 | 0.015 | 0.008 | 0.168 | 0.001 | 1100 | 33.6 |
| 19.0 | 0.582 | 0.004 | 0.000 | 0.004 | 0.000 | 0.002 | 0.001 | 0.003 | 0.003 | 0.001 | 0.005 | 0.021 | 0.005 | 0.197 | 0.001 | 1110 | 34.4 |
| 19.2 | 0.311 | 0.002 | 0.000 | 0.002 | 0.000 | 0.000 | 0.000 | 0.001 | 0.002 | 0.000 | 0.003 | 0.014 | 0.003 | 0.096 | 0.000 | 749 | 23.3 |
| 19.4 | 0.055 | 0.000 | 0.000 | 0.001 | 0.000 | 0.000 | 0.000 | 0.000 | 0.000 | 0.000 | 0.000 | 0.003 | 0.001 | 0.014 | 0.000 | 320 | 9.95 |
| 19.6 | 0.002 | 0.000 | 0.000 | 0.000 | 0.000 | 0.000 | 0.000 | 0.000 | 0.000 | 0.000 | 0.000 | 0.000 | 0.000 | 0.001 | 0.000 | 82.9 | 2.57 |
| 29.6 | 0.000 | 0.000 | 0.001 | 0.000 | 0.000 | 0.000 | 0.000 | 0.000 | 0.000 | 0.000 | 0.000 | 0.000 | 0.000 | 0.000 | 0.000 | 59.8 | 2.38 |
| 29.8 | 0.000 | 0.000 | 0.041 | 0.000 | 0.000 | 0.000 | 0.000 | 0.000 | 0.000 | 0.000 | 0.000 | 0.000 | 0.000 | 0.000 | 0.000 | 239 | 9.52 |
| 30.0 | 0.000 | 0.000 | 0.303 | 0.000 | 0.000 | 0.000 | 0.000 | 0.000 | 0.000 | 0.000 | 0.000 | 0.000 | 0.000 | 0.000 | 0.000 | 559 | 22.2 |
| 30.2 | 0.000 | 0.000 | 0.578 | 0.000 | 0.000 | 0.000 | 0.000 | 0.000 | 0.000 | 0.000 | 0.000 | 0.000 | 0.000 | 0.000 | 0.000 | 780 | 31 |
| 30.4 | 0.000 | 0.000 | 0.429 | 0.000 | 0.000 | 0.000 | 0.000 | 0.000 | 0.000 | 0.000 | 0.000 | 0.000 | 0.000 | 0.000 | 0.000 | 662 | 26.3 |
| 30.6 | 0.000 | 0.000 | 0.096 | 0.000 | 0.000 | 0.000 | 0.000 | 0.000 | 0.000 | 0.000 | 0.000 | 0.000 | 0.000 | 0.000 | 0.000 | 338 | 13.5 |
| 30.8 | 0.000 | 0.000 | 0.004 | 0.000 | 0.000 | 0.000 | 0.000 | 0.000 | 0.000 | 0.000 | 0.000 | 0.000 | 0.000 | 0.000 | 0.000 | 102 | 4.04 |

The peaks at 1.5 keV are below. A peak's place in LAK is the energy that has the same share of the electrons above it.

| Phase | Binding energy (eV) | In LAK (eV) | Height (b/eV per atom) | Made of |
| --- | --- | --- | --- | --- |
| F3-1 | 2.8 ± <0.1 | 2.8 | 1510 | Au d 52%, Ag d 40% |
| F3-1 | 7.8 ± 0.1 | 7.7 | 228 | Pb s 76% |
| F3-1 | 12.9 ± 0.2 | 13.1 | 788 | K p 97% |
| F3-1 | 16.3 ± 0.2 | 16.5 | 10200 | Pb d 100% |
| F3-1 | 18.9 ± 0.4 | 19.3 | 1160 | Pb d 50%, O s 46% |
| F3-1 | 30.2 ± 0.5 | 30.7 | 780 | K s 100% |

### K2Pb3O7, a competing phase

In r²SCAN, on a 8×2×2 mesh, the highest filled level is at 2.0166 eV. The settings and the last cycles are below, and then, as a sample of VASP's projections, those of the highest filled band at the first k-point. The atoms are 28 O, 8 K, 12 Pb, in that order.

```
ENCUT = 500
ISMEAR = 0
SIGMA = 0.03
METAGGA = R2SCAN
LORBIT = 1
RWIGS = 0.85 1.45 1.45

       N       E                     dE             d eps       ncg     rms          rms(c)
DAV:   7    -0.968313525120E+03    0.63297E-04   -0.25255E-04 11056   0.125E-01    0.291E-02
DAV:   8    -0.968313519713E+03    0.54071E-05   -0.14120E-04  8768   0.892E-02
   1 F= -.96831352E+03 E0= -.96831352E+03  d E =-.125908-138

band   216 # energy    2.00497518 # occ.  2.00000000
ion      s     py     pz     px    dxy    dyz    dz2    dxz  x2-y2  fy3x2   fxyz   fyz2    fz3   fxz2   fzx2    fx3    tot
    1  0.000  0.016  0.000  0.000  0.000  0.000  0.000  0.000  0.000  0.000  0.000  0.000  0.000  0.000  0.000  0.000  0.016
    2  0.000  0.016  0.000  0.000  0.000  0.000  0.000  0.000  0.000  0.000  0.000  0.000  0.000  0.000  0.000  0.000  0.016
    3  0.000  0.016  0.000  0.000  0.000  0.000  0.000  0.000  0.000  0.000  0.000  0.000  0.000  0.000  0.000  0.000  0.016
    4  0.000  0.016  0.000  0.000  0.000  0.000  0.000  0.000  0.000  0.000  0.000  0.000  0.000  0.000  0.000  0.000  0.016
    5  0.000  0.000  0.000  0.000  0.000  0.000  0.000  0.000  0.000  0.000  0.000  0.000  0.000  0.000  0.000  0.000  0.000
    6  0.000  0.000  0.000  0.000  0.000  0.000  0.000  0.000  0.000  0.000  0.000  0.000  0.000  0.000  0.000  0.000  0.000
    7  0.000  0.000  0.000  0.000  0.000  0.000  0.000  0.000  0.000  0.000  0.000  0.000  0.000  0.000  0.000  0.000  0.000
    8  0.000  0.000  0.000  0.000  0.000  0.000  0.000  0.000  0.000  0.000  0.000  0.000  0.000  0.000  0.000  0.000  0.000
    9  0.000  0.000  0.000  0.000  0.000  0.000  0.000  0.000  0.000  0.000  0.000  0.000  0.000  0.000  0.000  0.000  0.000
   10  0.000  0.000  0.000  0.000  0.000  0.000  0.000  0.000  0.000  0.000  0.000  0.000  0.000  0.000  0.000  0.000  0.000
   11  0.000  0.000  0.000  0.000  0.000  0.000  0.000  0.000  0.000  0.000  0.000  0.000  0.000  0.000  0.000  0.000  0.000
   12  0.000  0.000  0.000  0.000  0.000  0.000  0.000  0.000  0.000  0.000  0.000  0.000  0.000  0.000  0.000  0.000  0.000
   13  0.000  0.000  0.000  0.000  0.000  0.000  0.000  0.000  0.000  0.000  0.000  0.000  0.000  0.000  0.000  0.000  0.000
   14  0.000  0.000  0.000  0.000  0.000  0.000  0.000  0.000  0.000  0.000  0.000  0.000  0.000  0.000  0.000  0.000  0.000
   15  0.000  0.000  0.000  0.000  0.000  0.000  0.000  0.000  0.000  0.000  0.000  0.000  0.000  0.000  0.000  0.000  0.000
   16  0.000  0.000  0.000  0.000  0.000  0.000  0.000  0.000  0.000  0.000  0.000  0.000  0.000  0.000  0.000  0.000  0.000
   17  0.000  0.003  0.000  0.000  0.000  0.000  0.000  0.000  0.000  0.000  0.000  0.000  0.000  0.000  0.000  0.000  0.003
   18  0.000  0.003  0.000  0.000  0.000  0.000  0.000  0.000  0.000  0.000  0.000  0.000  0.000  0.000  0.000  0.000  0.003
   19  0.000  0.003  0.000  0.000  0.000  0.000  0.000  0.000  0.000  0.000  0.000  0.000  0.000  0.000  0.000  0.000  0.003
   20  0.000  0.003  0.000  0.000  0.000  0.000  0.000  0.000  0.000  0.000  0.000  0.000  0.000  0.000  0.000  0.000  0.003
   21  0.000  0.151  0.000  0.000  0.000  0.000  0.000  0.000  0.000  0.000  0.000  0.000  0.000  0.000  0.000  0.000  0.151
   22  0.000  0.151  0.000  0.000  0.000  0.000  0.000  0.000  0.000  0.000  0.000  0.000  0.000  0.000  0.000  0.000  0.151
   23  0.000  0.151  0.000  0.000  0.000  0.000  0.000  0.000  0.000  0.000  0.000  0.000  0.000  0.000  0.000  0.000  0.151
   24  0.000  0.151  0.000  0.000  0.000  0.000  0.000  0.000  0.000  0.000  0.000  0.000  0.000  0.000  0.000  0.000  0.151
   25  0.000  0.001  0.000  0.000  0.000  0.000  0.000  0.000  0.000  0.000  0.000  0.000  0.000  0.000  0.000  0.000  0.001
   26  0.000  0.001  0.000  0.000  0.000  0.000  0.000  0.000  0.000  0.000  0.000  0.000  0.000  0.000  0.000  0.000  0.001
   27  0.000  0.001  0.000  0.000  0.000  0.000  0.000  0.000  0.000  0.000  0.000  0.000  0.000  0.000  0.000  0.000  0.001
   28  0.000  0.001  0.000  0.000  0.000  0.000  0.000  0.000  0.000  0.000  0.000  0.000  0.000  0.000  0.000  0.000  0.001
   29  0.000  0.000  0.000  0.000  0.000  0.000  0.000  0.000  0.000  0.000  0.000  0.000  0.000  0.000  0.000  0.000  0.000
   30  0.000  0.000  0.000  0.000  0.000  0.000  0.000  0.000  0.000  0.000  0.000  0.000  0.000  0.000  0.000  0.000  0.000
   31  0.000  0.000  0.000  0.000  0.000  0.000  0.000  0.000  0.000  0.000  0.000  0.000  0.000  0.000  0.000  0.000  0.000
   32  0.000  0.000  0.000  0.000  0.000  0.000  0.000  0.000  0.000  0.000  0.000  0.000  0.000  0.000  0.000  0.000  0.000
   33  0.000  0.001  0.000  0.000  0.000  0.000  0.000  0.000  0.000  0.000  0.000  0.000  0.000  0.000  0.000  0.000  0.002
   34  0.000  0.001  0.000  0.000  0.000  0.000  0.000  0.000  0.000  0.000  0.000  0.000  0.000  0.000  0.000  0.000  0.002
   35  0.000  0.001  0.000  0.000  0.000  0.000  0.000  0.000  0.000  0.000  0.000  0.000  0.000  0.000  0.000  0.000  0.002
   36  0.000  0.001  0.000  0.000  0.000  0.000  0.000  0.000  0.000  0.000  0.000  0.000  0.000  0.000  0.000  0.000  0.002
   37  0.000  0.000  0.000  0.000  0.000  0.001  0.000  0.000  0.000  0.000  0.000  0.001  0.000  0.000  0.000  0.000  0.004
   38  0.000  0.000  0.000  0.000  0.000  0.001  0.000  0.000  0.000  0.000  0.000  0.001  0.000  0.000  0.000  0.000  0.004
   39  0.000  0.000  0.000  0.000  0.000  0.001  0.000  0.000  0.000  0.000  0.000  0.001  0.000  0.000  0.000  0.000  0.004
   40  0.000  0.000  0.000  0.000  0.000  0.001  0.000  0.000  0.000  0.000  0.000  0.001  0.000  0.000  0.000  0.000  0.004
   41  0.000  0.000  0.000  0.000  0.000  0.000  0.000  0.000  0.000  0.000  0.000  0.000  0.000  0.000  0.000  0.000  0.000
   42  0.000  0.000  0.000  0.000  0.000  0.000  0.000  0.000  0.000  0.000  0.000  0.000  0.000  0.000  0.000  0.000  0.000
   43  0.000  0.000  0.000  0.000  0.000  0.000  0.000  0.000  0.000  0.000  0.000  0.000  0.000  0.000  0.000  0.000  0.000
   44  0.000  0.000  0.000  0.000  0.000  0.000  0.000  0.000  0.000  0.000  0.000  0.000  0.000  0.000  0.000  0.000  0.000
   45  0.000  0.000  0.000  0.000  0.000  0.002  0.000  0.000  0.000  0.001  0.001  0.000  0.000  0.000  0.000  0.000  0.004
   46  0.000  0.000  0.000  0.000  0.000  0.002  0.000  0.000  0.000  0.001  0.001  0.000  0.000  0.000  0.000  0.000  0.004
   47  0.000  0.000  0.000  0.000  0.000  0.002  0.000  0.000  0.000  0.001  0.001  0.000  0.000  0.000  0.000  0.000  0.004
   48  0.000  0.000  0.000  0.000  0.000  0.002  0.000  0.000  0.000  0.001  0.001  0.000  0.000  0.000  0.000  0.000  0.004
tot    0.000  0.694  0.000  0.000  0.003  0.015  0.000  0.000  0.000  0.002  0.005  0.006  0.000  0.000  0.000  0.000  0.726
```

In LAK, on a 8×2×2 mesh, the highest filled level is at 2.1561 eV. The settings and the last cycles are below, and then, as a sample of VASP's projections, those of the highest filled band at the first k-point. The atoms are 28 O, 8 K, 12 Pb, in that order.

```
ENCUT = 500
ISMEAR = 0
SIGMA = 0.03
METAGGA = LAK
LORBIT = 1
RWIGS = 0.85 1.45 1.45

       N       E                     dE             d eps       ncg     rms          rms(c)
DAV:   8     0.457982753927E+03   -0.91047E-04   -0.10076E-04  8368   0.685E-02    0.130E-02
DAV:   9     0.457982726525E+03   -0.27402E-04   -0.32095E-05  7168   0.348E-02
   1 F= 0.45798273E+03 E0= 0.45798273E+03  d E =-.122316E-24

band   216 # energy    2.14518447 # occ.  2.00000000
ion      s     py     pz     px    dxy    dyz    dz2    dxz  x2-y2  fy3x2   fxyz   fyz2    fz3   fxz2   fzx2    fx3    tot
    1  0.000  0.016  0.000  0.000  0.000  0.000  0.000  0.000  0.000  0.000  0.000  0.000  0.000  0.000  0.000  0.000  0.016
    2  0.000  0.016  0.000  0.000  0.000  0.000  0.000  0.000  0.000  0.000  0.000  0.000  0.000  0.000  0.000  0.000  0.016
    3  0.000  0.016  0.000  0.000  0.000  0.000  0.000  0.000  0.000  0.000  0.000  0.000  0.000  0.000  0.000  0.000  0.016
    4  0.000  0.016  0.000  0.000  0.000  0.000  0.000  0.000  0.000  0.000  0.000  0.000  0.000  0.000  0.000  0.000  0.016
    5  0.000  0.000  0.000  0.000  0.000  0.000  0.000  0.000  0.000  0.000  0.000  0.000  0.000  0.000  0.000  0.000  0.000
    6  0.000  0.000  0.000  0.000  0.000  0.000  0.000  0.000  0.000  0.000  0.000  0.000  0.000  0.000  0.000  0.000  0.000
    7  0.000  0.000  0.000  0.000  0.000  0.000  0.000  0.000  0.000  0.000  0.000  0.000  0.000  0.000  0.000  0.000  0.000
    8  0.000  0.000  0.000  0.000  0.000  0.000  0.000  0.000  0.000  0.000  0.000  0.000  0.000  0.000  0.000  0.000  0.000
    9  0.000  0.000  0.000  0.000  0.000  0.000  0.000  0.000  0.000  0.000  0.000  0.000  0.000  0.000  0.000  0.000  0.000
   10  0.000  0.000  0.000  0.000  0.000  0.000  0.000  0.000  0.000  0.000  0.000  0.000  0.000  0.000  0.000  0.000  0.000
   11  0.000  0.000  0.000  0.000  0.000  0.000  0.000  0.000  0.000  0.000  0.000  0.000  0.000  0.000  0.000  0.000  0.000
   12  0.000  0.000  0.000  0.000  0.000  0.000  0.000  0.000  0.000  0.000  0.000  0.000  0.000  0.000  0.000  0.000  0.000
   13  0.000  0.000  0.000  0.000  0.000  0.000  0.000  0.000  0.000  0.000  0.000  0.000  0.000  0.000  0.000  0.000  0.000
   14  0.000  0.000  0.000  0.000  0.000  0.000  0.000  0.000  0.000  0.000  0.000  0.000  0.000  0.000  0.000  0.000  0.000
   15  0.000  0.000  0.000  0.000  0.000  0.000  0.000  0.000  0.000  0.000  0.000  0.000  0.000  0.000  0.000  0.000  0.000
   16  0.000  0.000  0.000  0.000  0.000  0.000  0.000  0.000  0.000  0.000  0.000  0.000  0.000  0.000  0.000  0.000  0.000
   17  0.000  0.003  0.000  0.000  0.000  0.000  0.000  0.000  0.000  0.000  0.000  0.000  0.000  0.000  0.000  0.000  0.003
   18  0.000  0.003  0.000  0.000  0.000  0.000  0.000  0.000  0.000  0.000  0.000  0.000  0.000  0.000  0.000  0.000  0.003
   19  0.000  0.003  0.000  0.000  0.000  0.000  0.000  0.000  0.000  0.000  0.000  0.000  0.000  0.000  0.000  0.000  0.003
   20  0.000  0.003  0.000  0.000  0.000  0.000  0.000  0.000  0.000  0.000  0.000  0.000  0.000  0.000  0.000  0.000  0.003
   21  0.000  0.151  0.000  0.000  0.000  0.000  0.000  0.000  0.000  0.000  0.000  0.000  0.000  0.000  0.000  0.000  0.151
   22  0.000  0.151  0.000  0.000  0.000  0.000  0.000  0.000  0.000  0.000  0.000  0.000  0.000  0.000  0.000  0.000  0.151
   23  0.000  0.151  0.000  0.000  0.000  0.000  0.000  0.000  0.000  0.000  0.000  0.000  0.000  0.000  0.000  0.000  0.151
   24  0.000  0.151  0.000  0.000  0.000  0.000  0.000  0.000  0.000  0.000  0.000  0.000  0.000  0.000  0.000  0.000  0.151
   25  0.000  0.001  0.000  0.000  0.000  0.000  0.000  0.000  0.000  0.000  0.000  0.000  0.000  0.000  0.000  0.000  0.001
   26  0.000  0.001  0.000  0.000  0.000  0.000  0.000  0.000  0.000  0.000  0.000  0.000  0.000  0.000  0.000  0.000  0.001
   27  0.000  0.001  0.000  0.000  0.000  0.000  0.000  0.000  0.000  0.000  0.000  0.000  0.000  0.000  0.000  0.000  0.001
   28  0.000  0.001  0.000  0.000  0.000  0.000  0.000  0.000  0.000  0.000  0.000  0.000  0.000  0.000  0.000  0.000  0.001
   29  0.000  0.000  0.000  0.000  0.000  0.000  0.000  0.000  0.000  0.000  0.000  0.000  0.000  0.000  0.000  0.000  0.000
   30  0.000  0.000  0.000  0.000  0.000  0.000  0.000  0.000  0.000  0.000  0.000  0.000  0.000  0.000  0.000  0.000  0.000
   31  0.000  0.000  0.000  0.000  0.000  0.000  0.000  0.000  0.000  0.000  0.000  0.000  0.000  0.000  0.000  0.000  0.000
   32  0.000  0.000  0.000  0.000  0.000  0.000  0.000  0.000  0.000  0.000  0.000  0.000  0.000  0.000  0.000  0.000  0.000
   33  0.000  0.001  0.000  0.000  0.000  0.000  0.000  0.000  0.000  0.000  0.000  0.000  0.000  0.000  0.000  0.000  0.001
   34  0.000  0.001  0.000  0.000  0.000  0.000  0.000  0.000  0.000  0.000  0.000  0.000  0.000  0.000  0.000  0.000  0.001
   35  0.000  0.001  0.000  0.000  0.000  0.000  0.000  0.000  0.000  0.000  0.000  0.000  0.000  0.000  0.000  0.000  0.001
   36  0.000  0.001  0.000  0.000  0.000  0.000  0.000  0.000  0.000  0.000  0.000  0.000  0.000  0.000  0.000  0.000  0.001
   37  0.000  0.000  0.000  0.000  0.000  0.001  0.000  0.000  0.000  0.000  0.000  0.001  0.000  0.000  0.000  0.000  0.004
   38  0.000  0.000  0.000  0.000  0.000  0.001  0.000  0.000  0.000  0.000  0.000  0.001  0.000  0.000  0.000  0.000  0.004
   39  0.000  0.000  0.000  0.000  0.000  0.001  0.000  0.000  0.000  0.000  0.000  0.001  0.000  0.000  0.000  0.000  0.004
   40  0.000  0.000  0.000  0.000  0.000  0.001  0.000  0.000  0.000  0.000  0.000  0.001  0.000  0.000  0.000  0.000  0.004
   41  0.000  0.000  0.000  0.000  0.000  0.000  0.000  0.000  0.000  0.000  0.000  0.000  0.000  0.000  0.000  0.000  0.000
   42  0.000  0.000  0.000  0.000  0.000  0.000  0.000  0.000  0.000  0.000  0.000  0.000  0.000  0.000  0.000  0.000  0.000
   43  0.000  0.000  0.000  0.000  0.000  0.000  0.000  0.000  0.000  0.000  0.000  0.000  0.000  0.000  0.000  0.000  0.000
   44  0.000  0.000  0.000  0.000  0.000  0.000  0.000  0.000  0.000  0.000  0.000  0.000  0.000  0.000  0.000  0.000  0.000
   45  0.000  0.000  0.000  0.000  0.000  0.002  0.000  0.000  0.000  0.001  0.001  0.000  0.000  0.000  0.000  0.000  0.004
   46  0.000  0.000  0.000  0.000  0.000  0.002  0.000  0.000  0.000  0.001  0.001  0.000  0.000  0.000  0.000  0.000  0.004
   47  0.000  0.000  0.000  0.000  0.000  0.002  0.000  0.000  0.000  0.001  0.001  0.000  0.000  0.000  0.000  0.000  0.004
   48  0.000  0.000  0.000  0.000  0.000  0.002  0.000  0.000  0.000  0.001  0.001  0.000  0.000  0.000  0.000  0.000  0.004
tot    0.000  0.693  0.000  0.000  0.003  0.015  0.000  0.000  0.000  0.002  0.005  0.006  0.000  0.000  0.000  0.000  0.724
```

The filled states of r²SCAN, per eV and atom, summed from VASP's projections with a Gaussian of standard deviation 0.15 eV, and the two spectra in barns per eV and atom, are below. Rows with next to no filled states are left out.

| Binding energy (eV) | O s | O p | K s | K p | K d | Pb s | Pb p | Pb d | Pb f | At 1.5 keV | At 6 keV |
| --- | --- | --- | --- | --- | --- | --- | --- | --- | --- | --- | --- |
| -0.4 | 0.000 | 0.001 | 0.000 | 0.000 | 0.000 | 0.000 | 0.000 | 0.000 | 0.000 | 4.14 | 0.11 |
| -0.2 | 0.000 | 0.022 | 0.000 | 0.000 | 0.000 | 0.000 | 0.000 | 0.001 | 0.000 | 22.9 | 0.647 |
| 0.0 | 0.000 | 0.163 | 0.000 | 0.001 | 0.001 | 0.000 | 0.000 | 0.005 | 0.002 | 83.3 | 2.47 |
| 0.2 | 0.000 | 0.622 | 0.000 | 0.003 | 0.003 | 0.001 | 0.002 | 0.032 | 0.007 | 196 | 5.97 |
| 0.4 | 0.000 | 1.192 | 0.001 | 0.007 | 0.007 | 0.001 | 0.005 | 0.073 | 0.013 | 299 | 9.22 |
| 0.6 | 0.001 | 1.119 | 0.001 | 0.008 | 0.007 | 0.001 | 0.006 | 0.065 | 0.015 | 314 | 9.69 |
| 0.8 | 0.001 | 0.837 | 0.002 | 0.008 | 0.005 | 0.001 | 0.008 | 0.041 | 0.015 | 255 | 7.87 |
| 1.0 | 0.002 | 0.602 | 0.002 | 0.006 | 0.003 | 0.001 | 0.012 | 0.027 | 0.012 | 187 | 5.87 |
| 1.2 | 0.002 | 0.422 | 0.002 | 0.004 | 0.002 | 0.001 | 0.016 | 0.018 | 0.009 | 142 | 4.67 |
| 1.4 | 0.003 | 0.358 | 0.002 | 0.003 | 0.002 | 0.002 | 0.024 | 0.013 | 0.008 | 123 | 4.35 |
| 1.6 | 0.005 | 0.401 | 0.001 | 0.003 | 0.002 | 0.002 | 0.036 | 0.013 | 0.009 | 122 | 4.62 |
| 1.8 | 0.005 | 0.380 | 0.001 | 0.003 | 0.002 | 0.002 | 0.042 | 0.013 | 0.008 | 123 | 4.91 |
| 2.0 | 0.005 | 0.334 | 0.001 | 0.003 | 0.001 | 0.002 | 0.044 | 0.011 | 0.007 | 120 | 5.01 |
| 2.2 | 0.004 | 0.306 | 0.001 | 0.002 | 0.001 | 0.002 | 0.050 | 0.010 | 0.006 | 117 | 5.1 |
| 2.4 | 0.004 | 0.286 | 0.001 | 0.002 | 0.001 | 0.002 | 0.053 | 0.009 | 0.006 | 118 | 5.33 |
| 2.6 | 0.004 | 0.290 | 0.001 | 0.002 | 0.001 | 0.002 | 0.061 | 0.009 | 0.005 | 123 | 5.72 |
| 2.8 | 0.005 | 0.329 | 0.001 | 0.003 | 0.001 | 0.002 | 0.076 | 0.010 | 0.005 | 124 | 5.89 |
| 3.0 | 0.004 | 0.240 | 0.000 | 0.002 | 0.001 | 0.001 | 0.059 | 0.008 | 0.003 | 116 | 5.56 |
| 3.2 | 0.004 | 0.197 | 0.000 | 0.002 | 0.001 | 0.002 | 0.051 | 0.007 | 0.002 | 110 | 5.38 |
| 3.4 | 0.006 | 0.245 | 0.000 | 0.002 | 0.001 | 0.002 | 0.069 | 0.008 | 0.003 | 113 | 5.61 |
| 3.6 | 0.006 | 0.249 | 0.000 | 0.003 | 0.001 | 0.002 | 0.074 | 0.007 | 0.002 | 108 | 5.41 |
| 3.8 | 0.004 | 0.171 | 0.000 | 0.002 | 0.001 | 0.002 | 0.053 | 0.005 | 0.002 | 84.6 | 4.3 |
| 4.0 | 0.002 | 0.096 | 0.000 | 0.001 | 0.000 | 0.001 | 0.031 | 0.003 | 0.001 | 54.6 | 2.8 |
| 4.2 | 0.001 | 0.049 | 0.000 | 0.000 | 0.000 | 0.001 | 0.016 | 0.001 | 0.000 | 29.1 | 1.5 |
| 4.4 | 0.000 | 0.010 | 0.000 | 0.000 | 0.000 | 0.000 | 0.003 | 0.000 | 0.000 | 12.1 | 0.628 |
| 4.6 | 0.000 | 0.001 | 0.000 | 0.000 | 0.000 | 0.000 | 0.000 | 0.000 | 0.000 | 5.4 | 0.29 |
| 4.8 | 0.001 | 0.001 | 0.000 | 0.000 | 0.000 | 0.002 | 0.000 | 0.000 | 0.000 | 9.56 | 0.534 |
| 5.0 | 0.005 | 0.010 | 0.000 | 0.000 | 0.000 | 0.014 | 0.001 | 0.000 | 0.000 | 23 | 1.3 |
| 5.2 | 0.011 | 0.021 | 0.000 | 0.000 | 0.000 | 0.032 | 0.001 | 0.001 | 0.000 | 38.9 | 2.22 |
| 5.4 | 0.012 | 0.023 | 0.000 | 0.000 | 0.000 | 0.036 | 0.001 | 0.001 | 0.000 | 50.8 | 2.93 |
| 5.6 | 0.012 | 0.027 | 0.000 | 0.000 | 0.000 | 0.043 | 0.001 | 0.001 | 0.001 | 60.2 | 3.53 |
| 5.8 | 0.014 | 0.033 | 0.000 | 0.000 | 0.000 | 0.054 | 0.002 | 0.001 | 0.001 | 70.8 | 4.24 |
| 6.0 | 0.013 | 0.037 | 0.000 | 0.000 | 0.000 | 0.061 | 0.002 | 0.002 | 0.001 | 85.2 | 5.2 |
| 6.2 | 0.016 | 0.049 | 0.000 | 0.001 | 0.000 | 0.085 | 0.002 | 0.002 | 0.001 | 104 | 6.47 |
| 6.4 | 0.016 | 0.060 | 0.000 | 0.001 | 0.000 | 0.108 | 0.002 | 0.003 | 0.001 | 119 | 7.5 |
| 6.6 | 0.014 | 0.057 | 0.000 | 0.001 | 0.000 | 0.103 | 0.002 | 0.003 | 0.001 | 124 | 7.87 |
| 6.8 | 0.013 | 0.055 | 0.000 | 0.001 | 0.000 | 0.102 | 0.002 | 0.003 | 0.001 | 124 | 8 |
| 7.0 | 0.011 | 0.057 | 0.000 | 0.001 | 0.000 | 0.108 | 0.002 | 0.003 | 0.001 | 128 | 8.37 |
| 7.2 | 0.010 | 0.067 | 0.000 | 0.001 | 0.000 | 0.128 | 0.002 | 0.004 | 0.001 | 128 | 8.49 |
| 7.4 | 0.007 | 0.062 | 0.000 | 0.001 | 0.000 | 0.120 | 0.002 | 0.003 | 0.001 | 105 | 7.05 |
| 7.6 | 0.002 | 0.023 | 0.000 | 0.000 | 0.000 | 0.046 | 0.001 | 0.001 | 0.000 | 60 | 4.09 |
| 7.8 | 0.000 | 0.002 | 0.000 | 0.000 | 0.000 | 0.004 | 0.000 | 0.000 | 0.000 | 21.7 | 1.49 |
| 10.4 | 0.000 | 0.000 | 0.000 | 0.004 | 0.000 | 0.000 | 0.000 | 0.000 | 0.000 | 33.7 | 0.405 |
| 10.6 | 0.000 | 0.000 | 0.000 | 0.061 | 0.000 | 0.000 | 0.000 | 0.000 | 0.000 | 133 | 1.61 |
| 10.8 | 0.002 | 0.001 | 0.000 | 0.333 | 0.000 | 0.000 | 0.000 | 0.001 | 0.000 | 332 | 4.05 |
| 11.0 | 0.006 | 0.003 | 0.000 | 0.849 | 0.000 | 0.001 | 0.000 | 0.003 | 0.000 | 534 | 6.54 |
| 11.2 | 0.006 | 0.002 | 0.000 | 0.756 | 0.000 | 0.001 | 0.000 | 0.003 | 0.000 | 609 | 7.48 |
| 11.4 | 0.004 | 0.002 | 0.000 | 0.601 | 0.000 | 0.000 | 0.000 | 0.002 | 0.000 | 624 | 7.64 |
| 11.6 | 0.006 | 0.002 | 0.000 | 0.985 | 0.000 | 0.000 | 0.000 | 0.003 | 0.000 | 623 | 7.59 |
| 11.8 | 0.003 | 0.001 | 0.000 | 0.636 | 0.000 | 0.000 | 0.000 | 0.002 | 0.000 | 490 | 5.96 |
| 12.0 | 0.002 | 0.000 | 0.000 | 0.224 | 0.000 | 0.000 | 0.000 | 0.001 | 0.000 | 276 | 3.38 |
| 12.2 | 0.001 | 0.000 | 0.000 | 0.110 | 0.000 | 0.000 | 0.000 | 0.001 | 0.000 | 122 | 1.51 |
| 12.4 | 0.000 | 0.000 | 0.000 | 0.018 | 0.000 | 0.000 | 0.000 | 0.000 | 0.000 | 42.9 | 0.537 |
| 12.6 | 0.000 | 0.000 | 0.000 | 0.001 | 0.000 | 0.000 | 0.000 | 0.000 | 0.000 | 10.7 | 0.138 |
| 13.2 | 0.001 | 0.000 | 0.000 | 0.000 | 0.000 | 0.000 | 0.000 | 0.003 | 0.000 | 113 | 4.23 |
| 13.4 | 0.021 | 0.000 | 0.000 | 0.001 | 0.000 | 0.000 | 0.000 | 0.047 | 0.000 | 373 | 14 |
| 13.6 | 0.083 | 0.002 | 0.000 | 0.003 | 0.000 | 0.001 | 0.001 | 0.192 | 0.000 | 788 | 29.7 |
| 13.8 | 0.126 | 0.003 | 0.000 | 0.004 | 0.000 | 0.002 | 0.002 | 0.310 | 0.000 | 1140 | 43.1 |
| 14.0 | 0.120 | 0.004 | 0.000 | 0.004 | 0.000 | 0.003 | 0.003 | 0.318 | 0.000 | 1260 | 47.8 |
| 14.2 | 0.093 | 0.004 | 0.000 | 0.002 | 0.000 | 0.003 | 0.003 | 0.269 | 0.001 | 1230 | 46.6 |
| 14.4 | 0.087 | 0.005 | 0.000 | 0.002 | 0.000 | 0.003 | 0.003 | 0.284 | 0.001 | 1190 | 45.4 |
| 14.6 | 0.080 | 0.005 | 0.000 | 0.002 | 0.000 | 0.003 | 0.003 | 0.284 | 0.001 | 1210 | 46.6 |
| 14.8 | 0.048 | 0.004 | 0.000 | 0.001 | 0.000 | 0.002 | 0.002 | 0.221 | 0.000 | 1690 | 66 |
| 15.0 | 0.043 | 0.005 | 0.000 | 0.001 | 0.000 | 0.002 | 0.002 | 0.519 | 0.000 | 3510 | 138 |
| 15.2 | 0.052 | 0.008 | 0.000 | 0.001 | 0.000 | 0.002 | 0.003 | 1.762 | 0.000 | 6680 | 265 |
| 15.4 | 0.042 | 0.012 | 0.000 | 0.001 | 0.000 | 0.002 | 0.002 | 3.036 | 0.000 | 9010 | 358 |
| 15.6 | 0.023 | 0.016 | 0.000 | 0.001 | 0.000 | 0.001 | 0.001 | 2.597 | 0.000 | 8090 | 321 |
| 15.8 | 0.008 | 0.008 | 0.000 | 0.000 | 0.000 | 0.001 | 0.000 | 0.953 | 0.000 | 4710 | 187 |
| 16.0 | 0.001 | 0.001 | 0.000 | 0.000 | 0.000 | 0.000 | 0.000 | 0.121 | 0.000 | 1740 | 69 |
| 16.2 | 0.000 | 0.000 | 0.000 | 0.000 | 0.000 | 0.000 | 0.000 | 0.004 | 0.000 | 395 | 15.7 |
| 16.8 | 0.000 | 0.000 | 0.000 | 0.000 | 0.000 | 0.000 | 0.000 | 0.000 | 0.000 | 14.6 | 0.383 |
| 17.0 | 0.012 | 0.000 | 0.000 | 0.000 | 0.000 | 0.000 | 0.001 | 0.001 | 0.000 | 70.8 | 1.92 |
| 17.2 | 0.083 | 0.001 | 0.000 | 0.000 | 0.000 | 0.001 | 0.004 | 0.008 | 0.001 | 229 | 6.44 |
| 17.4 | 0.272 | 0.002 | 0.000 | 0.001 | 0.000 | 0.004 | 0.013 | 0.045 | 0.003 | 499 | 14.5 |
| 17.6 | 0.439 | 0.004 | 0.000 | 0.002 | 0.000 | 0.009 | 0.019 | 0.095 | 0.005 | 777 | 23.3 |
| 17.8 | 0.441 | 0.004 | 0.000 | 0.002 | 0.000 | 0.011 | 0.017 | 0.134 | 0.004 | 943 | 29.1 |
| 18.0 | 0.358 | 0.003 | 0.000 | 0.001 | 0.000 | 0.010 | 0.012 | 0.132 | 0.003 | 1040 | 32.9 |
| 18.2 | 0.440 | 0.004 | 0.000 | 0.001 | 0.000 | 0.015 | 0.011 | 0.176 | 0.002 | 1160 | 37.2 |
| 18.4 | 0.491 | 0.005 | 0.000 | 0.001 | 0.000 | 0.023 | 0.009 | 0.217 | 0.002 | 1190 | 38.7 |
| 18.6 | 0.378 | 0.003 | 0.000 | 0.001 | 0.000 | 0.021 | 0.005 | 0.161 | 0.001 | 1010 | 32.8 |
| 18.8 | 0.242 | 0.001 | 0.000 | 0.000 | 0.000 | 0.014 | 0.003 | 0.101 | 0.001 | 672 | 21.9 |
| 19.0 | 0.106 | 0.001 | 0.000 | 0.000 | 0.000 | 0.009 | 0.001 | 0.036 | 0.000 | 344 | 11.1 |
| 19.2 | 0.018 | 0.000 | 0.000 | 0.000 | 0.000 | 0.002 | 0.000 | 0.004 | 0.000 | 124 | 3.98 |
| 19.4 | 0.001 | 0.000 | 0.000 | 0.000 | 0.000 | 0.000 | 0.000 | 0.000 | 0.000 | 28.9 | 0.916 |
| 27.8 | 0.000 | 0.000 | 0.001 | 0.000 | 0.000 | 0.000 | 0.000 | 0.000 | 0.000 | 52.3 | 2.08 |
| 28.0 | 0.000 | 0.000 | 0.037 | 0.000 | 0.000 | 0.000 | 0.000 | 0.000 | 0.000 | 197 | 7.83 |
| 28.2 | 0.000 | 0.000 | 0.273 | 0.000 | 0.000 | 0.000 | 0.000 | 0.000 | 0.000 | 409 | 16.3 |
| 28.4 | 0.000 | 0.000 | 0.376 | 0.000 | 0.000 | 0.000 | 0.000 | 0.000 | 0.000 | 496 | 19.7 |
| 28.6 | 0.000 | 0.000 | 0.122 | 0.000 | 0.000 | 0.000 | 0.000 | 0.000 | 0.000 | 453 | 18 |
| 28.8 | 0.000 | 0.000 | 0.244 | 0.000 | 0.000 | 0.000 | 0.000 | 0.000 | 0.000 | 478 | 19 |
| 29.0 | 0.000 | 0.000 | 0.394 | 0.000 | 0.000 | 0.000 | 0.000 | 0.000 | 0.000 | 477 | 19 |
| 29.2 | 0.000 | 0.000 | 0.119 | 0.000 | 0.000 | 0.000 | 0.000 | 0.000 | 0.000 | 301 | 12 |
| 29.4 | 0.000 | 0.000 | 0.007 | 0.000 | 0.000 | 0.000 | 0.000 | 0.000 | 0.000 | 107 | 4.24 |

The peaks at 1.5 keV are below. A peak's place in LAK is the energy that has the same share of the electrons above it.

| Phase | Binding energy (eV) | In LAK (eV) | Height (b/eV per atom) | Made of |
| --- | --- | --- | --- | --- |
| K2Pb3O7 | 0.5 ± <0.1 | 0.5 | 320 | Pb d 70%, O p 26% |
| K2Pb3O7 | 7.1 ± 0.1 | 7.0 | 130 | Pb s 76% |
| K2Pb3O7 | 11.5 ± 0.2 | 11.7 | 633 | K p 98% |
| K2Pb3O7 | 14.0 ± 0.3 | 14.3 | 1260 | Pb d 90% |
| K2Pb3O7 | 15.4 ± 0.2 | 15.6 | 9010 | Pb d 99% |
| K2Pb3O7 | 18.3 ± 0.4 | 18.7 | 1200 | Pb d 58%, O s 40% |
| K2Pb3O7 | 28.4 ± 0.5 | 28.9 | 496 | K s 100% |
| K2Pb3O7 | 28.9 ± 0.5 | 29.4 | 497 | K s 100% |

### KPbO2, a competing phase

In r²SCAN, on a 5×5×4 mesh, the highest filled level is at 2.7453 eV. The settings and the last cycles are below, and then, as a sample of VASP's projections, those of the highest filled band at the first k-point. The atoms are 8 O, 4 K, 4 Pb, in that order.

```
ENCUT = 500
ISMEAR = 0
SIGMA = 0.03
METAGGA = R2SCAN
LORBIT = 1
RWIGS = 0.85 1.45 1.45

       N       E                     dE             d eps       ncg     rms          rms(c)
DAV:   6    -0.328031530988E+03   -0.25091E-04   -0.50632E-04 12596   0.222E-01    0.569E-02
DAV:   7    -0.328031522874E+03    0.81146E-05   -0.87104E-05  9900   0.119E-01
   1 F= -.32803152E+03 E0= -.32803152E+03  d E =-.639405E-41

band    74 # energy    2.17461017 # occ.  2.00000000
ion      s     py     pz     px    dxy    dyz    dz2    dxz  x2-y2  fy3x2   fxyz   fyz2    fz3   fxz2   fzx2    fx3    tot
    1  0.001  0.001  0.055  0.044  0.000  0.000  0.000  0.000  0.000  0.000  0.000  0.000  0.000  0.000  0.000  0.000  0.101
    2  0.001  0.001  0.055  0.044  0.000  0.000  0.000  0.000  0.000  0.000  0.000  0.000  0.000  0.000  0.000  0.000  0.101
    3  0.000  0.030  0.000  0.026  0.000  0.000  0.000  0.000  0.000  0.000  0.000  0.000  0.000  0.000  0.000  0.000  0.057
    4  0.000  0.030  0.000  0.026  0.000  0.000  0.000  0.000  0.000  0.000  0.000  0.000  0.000  0.000  0.000  0.000  0.057
    5  0.001  0.001  0.021  0.023  0.000  0.000  0.000  0.000  0.000  0.000  0.000  0.000  0.000  0.000  0.000  0.000  0.046
    6  0.001  0.001  0.021  0.023  0.000  0.000  0.000  0.000  0.000  0.000  0.000  0.000  0.000  0.000  0.000  0.000  0.046
    7  0.000  0.002  0.000  0.032  0.000  0.000  0.000  0.000  0.000  0.000  0.000  0.000  0.000  0.000  0.000  0.000  0.034
    8  0.000  0.002  0.000  0.032  0.000  0.000  0.000  0.000  0.000  0.000  0.000  0.000  0.000  0.000  0.000  0.000  0.034
    9  0.000  0.000  0.000  0.000  0.000  0.000  0.000  0.001  0.000  0.000  0.000  0.000  0.000  0.000  0.000  0.000  0.003
   10  0.000  0.000  0.000  0.000  0.000  0.000  0.000  0.000  0.000  0.000  0.000  0.000  0.000  0.000  0.000  0.000  0.002
   11  0.000  0.000  0.000  0.000  0.000  0.000  0.000  0.001  0.000  0.000  0.000  0.000  0.000  0.000  0.000  0.000  0.003
   12  0.000  0.000  0.000  0.000  0.000  0.000  0.000  0.000  0.000  0.000  0.000  0.000  0.000  0.000  0.000  0.000  0.002
   13  0.050  0.001  0.005  0.031  0.000  0.000  0.000  0.000  0.000  0.000  0.000  0.000  0.000  0.000  0.000  0.000  0.089
   14  0.050  0.001  0.005  0.031  0.000  0.000  0.000  0.000  0.000  0.000  0.000  0.000  0.000  0.000  0.000  0.000  0.089
   15  0.004  0.000  0.002  0.006  0.002  0.001  0.000  0.000  0.001  0.000  0.000  0.000  0.001  0.001  0.000  0.000  0.019
   16  0.004  0.000  0.002  0.006  0.002  0.001  0.000  0.000  0.001  0.000  0.000  0.000  0.001  0.001  0.000  0.000  0.019
tot    0.115  0.072  0.168  0.323  0.004  0.003  0.000  0.003  0.004  0.001  0.000  0.000  0.004  0.001  0.000  0.001  0.701
```

In LAK, on a 5×5×4 mesh, the highest filled level is at 2.9373 eV. The settings and the last cycles are below, and then, as a sample of VASP's projections, those of the highest filled band at the first k-point. The atoms are 8 O, 4 K, 4 Pb, in that order.

```
ENCUT = 500
ISMEAR = 0
SIGMA = 0.03
METAGGA = LAK
LORBIT = 1
RWIGS = 0.85 1.45 1.45

       N       E                     dE             d eps       ncg     rms          rms(c)
DAV:   9     0.156242414406E+03   -0.17401E-04   -0.14996E-05  6332   0.624E-02    0.139E-02
DAV:  10     0.156242414218E+03   -0.18797E-06   -0.62210E-06  5964   0.388E-02
   1 F= 0.15624241E+03 E0= 0.15624241E+03  d E =-.588254E-23

band    74 # energy    2.38910976 # occ.  2.00000000
ion      s     py     pz     px    dxy    dyz    dz2    dxz  x2-y2  fy3x2   fxyz   fyz2    fz3   fxz2   fzx2    fx3    tot
    1  0.001  0.001  0.049  0.037  0.000  0.000  0.000  0.000  0.000  0.000  0.000  0.000  0.000  0.000  0.000  0.000  0.088
    2  0.001  0.001  0.049  0.037  0.000  0.000  0.000  0.000  0.000  0.000  0.000  0.000  0.000  0.000  0.000  0.000  0.088
    3  0.000  0.028  0.001  0.029  0.000  0.000  0.000  0.000  0.000  0.000  0.000  0.000  0.000  0.000  0.000  0.000  0.058
    4  0.000  0.028  0.001  0.029  0.000  0.000  0.000  0.000  0.000  0.000  0.000  0.000  0.000  0.000  0.000  0.000  0.058
    5  0.001  0.001  0.025  0.020  0.000  0.000  0.000  0.000  0.000  0.000  0.000  0.000  0.000  0.000  0.000  0.000  0.047
    6  0.001  0.001  0.025  0.020  0.000  0.000  0.000  0.000  0.000  0.000  0.000  0.000  0.000  0.000  0.000  0.000  0.047
    7  0.000  0.002  0.000  0.037  0.000  0.000  0.000  0.000  0.000  0.000  0.000  0.000  0.000  0.000  0.000  0.000  0.040
    8  0.000  0.002  0.000  0.037  0.000  0.000  0.000  0.000  0.000  0.000  0.000  0.000  0.000  0.000  0.000  0.000  0.040
    9  0.000  0.000  0.000  0.000  0.000  0.000  0.000  0.001  0.000  0.000  0.000  0.000  0.000  0.000  0.000  0.000  0.003
   10  0.000  0.000  0.000  0.000  0.000  0.000  0.000  0.000  0.000  0.000  0.000  0.000  0.000  0.000  0.000  0.000  0.001
   11  0.000  0.000  0.000  0.000  0.000  0.000  0.000  0.001  0.000  0.000  0.000  0.000  0.000  0.000  0.000  0.000  0.003
   12  0.000  0.000  0.000  0.000  0.000  0.000  0.000  0.000  0.000  0.000  0.000  0.000  0.000  0.000  0.000  0.000  0.001
   13  0.054  0.001  0.005  0.032  0.000  0.000  0.000  0.000  0.000  0.001  0.000  0.000  0.000  0.000  0.000  0.000  0.095
   14  0.054  0.001  0.005  0.032  0.000  0.000  0.000  0.000  0.000  0.001  0.000  0.000  0.000  0.000  0.000  0.000  0.095
   15  0.004  0.000  0.002  0.006  0.001  0.001  0.000  0.000  0.001  0.000  0.000  0.000  0.001  0.000  0.000  0.000  0.018
   16  0.004  0.000  0.002  0.006  0.001  0.001  0.000  0.000  0.001  0.000  0.000  0.000  0.001  0.000  0.000  0.000  0.018
tot    0.124  0.069  0.164  0.320  0.003  0.003  0.001  0.003  0.003  0.001  0.000  0.000  0.005  0.001  0.000  0.001  0.699
```

The filled states of r²SCAN, per eV and atom, summed from VASP's projections with a Gaussian of standard deviation 0.15 eV, and the two spectra in barns per eV and atom, are below. Rows with next to no filled states are left out.

| Binding energy (eV) | O s | O p | K s | K p | K d | Pb s | Pb p | Pb d | Pb f | At 1.5 keV | At 6 keV |
| --- | --- | --- | --- | --- | --- | --- | --- | --- | --- | --- | --- |
| -0.4 | 0.000 | 0.001 | 0.000 | 0.000 | 0.000 | 0.000 | 0.000 | 0.000 | 0.000 | 5.44 | 0.29 |
| -0.2 | 0.000 | 0.014 | 0.000 | 0.000 | 0.000 | 0.003 | 0.001 | 0.000 | 0.000 | 23 | 1.22 |
| 0.0 | 0.001 | 0.108 | 0.000 | 0.001 | 0.001 | 0.022 | 0.011 | 0.003 | 0.002 | 57.7 | 3.06 |
| 0.2 | 0.002 | 0.256 | 0.000 | 0.002 | 0.002 | 0.050 | 0.029 | 0.008 | 0.004 | 87.9 | 4.6 |
| 0.4 | 0.002 | 0.203 | 0.000 | 0.001 | 0.002 | 0.037 | 0.023 | 0.006 | 0.003 | 90.9 | 4.45 |
| 0.6 | 0.001 | 0.136 | 0.000 | 0.002 | 0.001 | 0.011 | 0.007 | 0.004 | 0.002 | 98 | 3.79 |
| 0.8 | 0.000 | 0.530 | 0.001 | 0.007 | 0.006 | 0.003 | 0.005 | 0.019 | 0.006 | 152 | 4.67 |
| 1.0 | 0.001 | 1.114 | 0.002 | 0.016 | 0.014 | 0.004 | 0.011 | 0.040 | 0.014 | 221 | 6.48 |
| 1.2 | 0.001 | 1.095 | 0.003 | 0.017 | 0.014 | 0.005 | 0.021 | 0.038 | 0.016 | 240 | 7.23 |
| 1.4 | 0.002 | 0.750 | 0.004 | 0.012 | 0.009 | 0.005 | 0.028 | 0.024 | 0.011 | 207 | 6.67 |
| 1.6 | 0.002 | 0.521 | 0.004 | 0.008 | 0.006 | 0.005 | 0.035 | 0.016 | 0.008 | 168 | 5.95 |
| 1.8 | 0.002 | 0.423 | 0.004 | 0.007 | 0.004 | 0.005 | 0.042 | 0.014 | 0.007 | 148 | 5.73 |
| 2.0 | 0.002 | 0.378 | 0.004 | 0.006 | 0.004 | 0.005 | 0.048 | 0.014 | 0.005 | 139 | 5.74 |
| 2.2 | 0.003 | 0.344 | 0.004 | 0.005 | 0.003 | 0.005 | 0.051 | 0.014 | 0.004 | 125 | 5.32 |
| 2.4 | 0.002 | 0.209 | 0.003 | 0.003 | 0.002 | 0.003 | 0.035 | 0.009 | 0.002 | 99.7 | 4.39 |
| 2.6 | 0.001 | 0.154 | 0.001 | 0.002 | 0.001 | 0.001 | 0.030 | 0.005 | 0.002 | 83.3 | 3.81 |
| 2.8 | 0.002 | 0.220 | 0.001 | 0.002 | 0.002 | 0.001 | 0.047 | 0.006 | 0.003 | 86.8 | 4.1 |
| 3.0 | 0.002 | 0.260 | 0.001 | 0.003 | 0.002 | 0.001 | 0.059 | 0.006 | 0.004 | 97.6 | 4.68 |
| 3.2 | 0.003 | 0.235 | 0.001 | 0.003 | 0.002 | 0.001 | 0.057 | 0.006 | 0.002 | 106 | 5.14 |
| 3.4 | 0.005 | 0.255 | 0.001 | 0.004 | 0.003 | 0.001 | 0.067 | 0.007 | 0.002 | 112 | 5.49 |
| 3.6 | 0.005 | 0.272 | 0.001 | 0.005 | 0.003 | 0.001 | 0.077 | 0.006 | 0.002 | 106 | 5.27 |
| 3.8 | 0.003 | 0.182 | 0.000 | 0.004 | 0.002 | 0.001 | 0.055 | 0.004 | 0.001 | 78.1 | 3.93 |
| 4.0 | 0.001 | 0.062 | 0.000 | 0.002 | 0.001 | 0.000 | 0.020 | 0.001 | 0.000 | 40.7 | 2.07 |
| 4.2 | 0.000 | 0.008 | 0.000 | 0.000 | 0.000 | 0.000 | 0.003 | 0.000 | 0.000 | 14.1 | 0.724 |
| 5.6 | 0.001 | 0.001 | 0.000 | 0.000 | 0.000 | 0.004 | 0.000 | 0.000 | 0.000 | 17.1 | 1.04 |
| 5.8 | 0.008 | 0.012 | 0.000 | 0.000 | 0.000 | 0.029 | 0.000 | 0.000 | 0.000 | 46.9 | 2.86 |
| 6.0 | 0.020 | 0.032 | 0.000 | 0.001 | 0.000 | 0.080 | 0.000 | 0.001 | 0.000 | 83 | 5.11 |
| 6.2 | 0.024 | 0.041 | 0.000 | 0.001 | 0.000 | 0.105 | 0.000 | 0.001 | 0.001 | 103 | 6.47 |
| 6.4 | 0.013 | 0.026 | 0.000 | 0.001 | 0.000 | 0.071 | 0.000 | 0.001 | 0.000 | 114 | 7.38 |
| 6.6 | 0.013 | 0.043 | 0.000 | 0.002 | 0.000 | 0.128 | 0.001 | 0.001 | 0.001 | 142 | 9.54 |
| 6.8 | 0.020 | 0.069 | 0.000 | 0.003 | 0.001 | 0.203 | 0.001 | 0.002 | 0.001 | 172 | 11.7 |
| 7.0 | 0.014 | 0.058 | 0.000 | 0.002 | 0.000 | 0.164 | 0.001 | 0.002 | 0.001 | 172 | 11.7 |
| 7.2 | 0.009 | 0.053 | 0.000 | 0.002 | 0.000 | 0.144 | 0.001 | 0.002 | 0.001 | 154 | 10.7 |
| 7.4 | 0.006 | 0.055 | 0.000 | 0.002 | 0.000 | 0.151 | 0.000 | 0.002 | 0.001 | 129 | 9.01 |
| 7.6 | 0.003 | 0.032 | 0.000 | 0.001 | 0.000 | 0.092 | 0.000 | 0.001 | 0.000 | 85.9 | 6.07 |
| 7.8 | 0.000 | 0.006 | 0.000 | 0.000 | 0.000 | 0.019 | 0.000 | 0.000 | 0.000 | 39 | 2.77 |
| 8.0 | 0.000 | 0.000 | 0.000 | 0.000 | 0.000 | 0.001 | 0.000 | 0.000 | 0.000 | 11 | 0.783 |
| 11.6 | 0.000 | 0.000 | 0.000 | 0.005 | 0.000 | 0.000 | 0.000 | 0.000 | 0.000 | 88.6 | 1.08 |
| 11.8 | 0.002 | 0.000 | 0.000 | 0.159 | 0.000 | 0.000 | 0.000 | 0.000 | 0.000 | 332 | 4.05 |
| 12.0 | 0.008 | 0.002 | 0.000 | 0.946 | 0.000 | 0.001 | 0.000 | 0.003 | 0.000 | 760 | 9.29 |
| 12.2 | 0.013 | 0.003 | 0.000 | 1.593 | 0.000 | 0.001 | 0.000 | 0.005 | 0.000 | 1160 | 14.3 |
| 12.4 | 0.018 | 0.004 | 0.000 | 1.750 | 0.000 | 0.001 | 0.000 | 0.008 | 0.000 | 1320 | 16.5 |
| 12.6 | 0.019 | 0.004 | 0.000 | 1.661 | 0.000 | 0.001 | 0.001 | 0.010 | 0.000 | 1130 | 14.2 |
| 12.8 | 0.007 | 0.002 | 0.000 | 0.651 | 0.000 | 0.000 | 0.000 | 0.004 | 0.000 | 669 | 8.45 |
| 13.0 | 0.001 | 0.000 | 0.000 | 0.068 | 0.000 | 0.000 | 0.000 | 0.000 | 0.000 | 250 | 3.16 |
| 13.2 | 0.000 | 0.000 | 0.000 | 0.002 | 0.000 | 0.000 | 0.000 | 0.000 | 0.000 | 55.6 | 0.704 |
| 14.0 | 0.001 | 0.000 | 0.000 | 0.000 | 0.000 | 0.000 | 0.000 | 0.003 | 0.000 | 167 | 6.29 |
| 14.2 | 0.026 | 0.001 | 0.000 | 0.002 | 0.000 | 0.000 | 0.000 | 0.065 | 0.000 | 577 | 21.8 |
| 14.4 | 0.125 | 0.003 | 0.000 | 0.010 | 0.000 | 0.001 | 0.002 | 0.325 | 0.000 | 1180 | 44.5 |
| 14.6 | 0.169 | 0.004 | 0.000 | 0.014 | 0.000 | 0.003 | 0.002 | 0.468 | 0.000 | 1500 | 56.9 |
| 14.8 | 0.098 | 0.002 | 0.000 | 0.008 | 0.000 | 0.002 | 0.002 | 0.297 | 0.000 | 1390 | 52.8 |
| 15.0 | 0.049 | 0.001 | 0.000 | 0.003 | 0.000 | 0.000 | 0.001 | 0.201 | 0.000 | 1410 | 54.5 |
| 15.2 | 0.076 | 0.003 | 0.000 | 0.004 | 0.000 | 0.000 | 0.003 | 0.440 | 0.001 | 2300 | 89.9 |
| 15.4 | 0.061 | 0.003 | 0.000 | 0.004 | 0.000 | 0.000 | 0.002 | 0.746 | 0.000 | 4650 | 184 |
| 15.6 | 0.036 | 0.006 | 0.000 | 0.003 | 0.000 | 0.001 | 0.001 | 2.278 | 0.000 | 8180 | 324 |
| 15.8 | 0.032 | 0.011 | 0.000 | 0.004 | 0.000 | 0.002 | 0.001 | 3.635 | 0.000 | 9970 | 396 |
| 16.0 | 0.014 | 0.008 | 0.000 | 0.002 | 0.000 | 0.001 | 0.000 | 2.226 | 0.000 | 7680 | 305 |
| 16.2 | 0.002 | 0.002 | 0.000 | 0.000 | 0.000 | 0.000 | 0.000 | 0.413 | 0.000 | 3600 | 143 |
| 16.4 | 0.000 | 0.000 | 0.000 | 0.000 | 0.000 | 0.000 | 0.000 | 0.018 | 0.000 | 1000 | 39.8 |
| 17.4 | 0.019 | 0.000 | 0.000 | 0.000 | 0.000 | 0.000 | 0.001 | 0.004 | 0.000 | 211 | 6.13 |
| 17.6 | 0.236 | 0.001 | 0.000 | 0.003 | 0.000 | 0.004 | 0.008 | 0.048 | 0.002 | 581 | 17 |
| 17.8 | 0.679 | 0.004 | 0.001 | 0.008 | 0.000 | 0.013 | 0.023 | 0.147 | 0.006 | 950 | 28.1 |
| 18.0 | 0.496 | 0.003 | 0.001 | 0.005 | 0.000 | 0.011 | 0.015 | 0.128 | 0.004 | 1060 | 32.1 |
| 18.2 | 0.292 | 0.002 | 0.000 | 0.002 | 0.000 | 0.009 | 0.005 | 0.113 | 0.001 | 1120 | 35.2 |
| 18.4 | 0.578 | 0.005 | 0.000 | 0.004 | 0.000 | 0.025 | 0.007 | 0.256 | 0.001 | 1220 | 39.5 |
| 18.6 | 0.434 | 0.005 | 0.000 | 0.004 | 0.000 | 0.022 | 0.005 | 0.200 | 0.001 | 998 | 32.6 |
| 18.8 | 0.070 | 0.001 | 0.000 | 0.001 | 0.000 | 0.004 | 0.001 | 0.033 | 0.000 | 493 | 16.1 |
| 19.0 | 0.002 | 0.000 | 0.000 | 0.000 | 0.000 | 0.000 | 0.000 | 0.001 | 0.000 | 138 | 4.51 |
| 29.0 | 0.000 | 0.000 | 0.003 | 0.000 | 0.000 | 0.000 | 0.000 | 0.000 | 0.000 | 119 | 4.73 |
| 29.2 | 0.000 | 0.000 | 0.101 | 0.000 | 0.000 | 0.000 | 0.000 | 0.000 | 0.000 | 423 | 16.8 |
| 29.4 | 0.000 | 0.000 | 0.548 | 0.000 | 0.000 | 0.000 | 0.000 | 0.000 | 0.000 | 891 | 35.4 |
| 29.6 | 0.000 | 0.000 | 0.778 | 0.000 | 0.000 | 0.000 | 0.000 | 0.000 | 0.000 | 1190 | 47.1 |
| 29.8 | 0.000 | 0.000 | 0.697 | 0.000 | 0.000 | 0.000 | 0.000 | 0.000 | 0.000 | 1040 | 41.2 |
| 30.0 | 0.000 | 0.000 | 0.220 | 0.000 | 0.000 | 0.000 | 0.000 | 0.000 | 0.000 | 583 | 23.2 |
| 30.2 | 0.000 | 0.000 | 0.013 | 0.000 | 0.000 | 0.000 | 0.000 | 0.000 | 0.000 | 198 | 7.86 |

The peaks at 1.5 keV are below. A peak's place in LAK is the energy that has the same share of the electrons above it.

| Phase | Binding energy (eV) | In LAK (eV) | Height (b/eV per atom) | Made of |
| --- | --- | --- | --- | --- |
| KPbO2 | 1.2 ± <0.1 | 1.2 | 240 | Pb d 52%, O p 32% |
| KPbO2 | 3.4 ± <0.1 | 3.4 | 112 | Pb p 52%, Pb d 22%, O p 18% |
| KPbO2 | 6.9 ± 0.1 | 6.8 | 176 | Pb s 82% |
| KPbO2 | 12.4 ± 0.3 | 12.7 | 1320 | K p 96% |
| KPbO2 | 14.6 ± 0.3 | 14.9 | 1500 | Pb d 90% |
| KPbO2 | 15.8 ± 0.2 | 16.0 | 9970 | Pb d 100% |
| KPbO2 | 18.4 ± 0.4 | 18.8 | 1220 | Pb d 59%, O s 39% |
| KPbO2 | 29.6 ± 0.6 | 30.2 | 1190 | K s 100% |

### AgAu, a competing phase

In r²SCAN, on a 13×13×9 mesh, the Fermi level is at 7.8443 eV. The settings and the last cycles are below, and then, as a sample of VASP's projections, those of the highest filled band at the first k-point. The atoms are 1 Ag, 1 Au, in that order.

```
ENCUT = 500
ISMEAR = 0
SIGMA = 0.1
METAGGA = R2SCAN
LORBIT = 1
RWIGS = 1.45 1.36

       N       E                     dE             d eps       ncg     rms          rms(c)
DAV:   6    -0.692922546291E+02   -0.14653E-04   -0.74623E-06  7580   0.436E-02    0.170E-03
DAV:   7    -0.692922543288E+02    0.30031E-06   -0.44299E-07  4786   0.201E-02
   1 F= -.69292254E+02 E0= -.69291036E+02  d E =-.243636E-02

band    19 # energy    5.43639614 # occ.  2.00000000
ion      s     py     pz     px    dxy    dyz    dz2    dxz  x2-y2  fy3x2   fxyz   fyz2    fz3   fxz2   fzx2    fx3    tot
    1  0.000  0.000  0.000  0.000  0.000  0.083  0.000  0.310  0.000  0.000  0.000  0.000  0.000  0.000  0.000  0.000  0.393
    2  0.000  0.000  0.000  0.000  0.000  0.121  0.000  0.452  0.000  0.000  0.000  0.000  0.000  0.000  0.000  0.000  0.573
tot    0.000  0.000  0.000  0.000  0.000  0.204  0.000  0.762  0.000  0.000  0.000  0.000  0.000  0.000  0.000  0.000  0.966
```

In LAK, on a 13×13×9 mesh, the Fermi level is at 8.3145 eV. The settings and the last cycles are below, and then, as a sample of VASP's projections, those of the highest filled band at the first k-point. The atoms are 1 Ag, 1 Au, in that order.

```
ENCUT = 500
ISMEAR = 0
SIGMA = 0.1
METAGGA = LAK
LORBIT = 1
RWIGS = 1.45 1.36

       N       E                     dE             d eps       ncg     rms          rms(c)
DAV:   6     0.856840697891E+02    0.60388E-05   -0.65802E-05  9960   0.108E-01    0.116E-02
DAV:   7     0.856840686400E+02   -0.11491E-05   -0.24550E-06  6902   0.485E-02
   1 F= 0.85684069E+02 E0= 0.85685495E+02  d E =-.285249E-02

band    19 # energy    5.70838494 # occ.  2.00000000
ion      s     py     pz     px    dxy    dyz    dz2    dxz  x2-y2  fy3x2   fxyz   fyz2    fz3   fxz2   fzx2    fx3    tot
    1  0.000  0.000  0.000  0.000  0.000  0.049  0.000  0.330  0.000  0.000  0.000  0.000  0.000  0.000  0.000  0.000  0.380
    2  0.000  0.000  0.000  0.000  0.000  0.076  0.000  0.510  0.000  0.000  0.000  0.000  0.000  0.000  0.000  0.000  0.585
tot    0.000  0.000  0.000  0.000  0.000  0.125  0.000  0.840  0.000  0.000  0.000  0.000  0.000  0.000  0.000  0.000  0.965
```

The filled states of r²SCAN, per eV and atom, summed from VASP's projections with a Gaussian of standard deviation 0.15 eV, and the two spectra in barns per eV and atom, are below. Rows with next to no filled states are left out.

| Binding energy (eV) | Ag s | Ag p | Ag d | Ag f | Au s | Au p | Au d | At 1.5 keV | At 6 keV |
| --- | --- | --- | --- | --- | --- | --- | --- | --- | --- |
| -0.4 | 0.000 | 0.000 | 0.000 | 0.000 | 0.000 | 0.000 | 0.000 | 24.7 | 0.901 |
| -0.2 | 0.002 | 0.003 | 0.006 | 0.000 | 0.004 | 0.003 | 0.006 | 85.5 | 3.14 |
| 0.0 | 0.013 | 0.017 | 0.028 | 0.000 | 0.016 | 0.014 | 0.036 | 174 | 6.43 |
| 0.2 | 0.018 | 0.025 | 0.035 | 0.001 | 0.020 | 0.021 | 0.048 | 227 | 8.45 |
| 0.4 | 0.012 | 0.019 | 0.021 | 0.000 | 0.012 | 0.016 | 0.032 | 243 | 9 |
| 0.6 | 0.014 | 0.018 | 0.031 | 0.000 | 0.016 | 0.017 | 0.045 | 292 | 10.5 |
| 0.8 | 0.023 | 0.023 | 0.062 | 0.001 | 0.029 | 0.024 | 0.076 | 358 | 12.6 |
| 1.0 | 0.022 | 0.020 | 0.060 | 0.000 | 0.024 | 0.023 | 0.071 | 366 | 12.6 |
| 1.2 | 0.017 | 0.012 | 0.042 | 0.000 | 0.013 | 0.015 | 0.051 | 329 | 11.1 |
| 1.4 | 0.013 | 0.011 | 0.048 | 0.000 | 0.016 | 0.012 | 0.054 | 317 | 10.5 |
| 1.6 | 0.012 | 0.013 | 0.057 | 0.000 | 0.021 | 0.012 | 0.063 | 348 | 11.4 |
| 1.8 | 0.008 | 0.008 | 0.036 | 0.000 | 0.012 | 0.007 | 0.076 | 465 | 15.2 |
| 2.0 | 0.012 | 0.010 | 0.063 | 0.000 | 0.016 | 0.010 | 0.163 | 808 | 25.8 |
| 2.2 | 0.014 | 0.011 | 0.139 | 0.001 | 0.020 | 0.013 | 0.303 | 1540 | 47.4 |
| 2.4 | 0.012 | 0.009 | 0.337 | 0.001 | 0.016 | 0.010 | 0.650 | 2730 | 81 |
| 2.6 | 0.007 | 0.008 | 0.611 | 0.002 | 0.011 | 0.008 | 1.104 | 4020 | 116 |
| 2.8 | 0.006 | 0.009 | 0.817 | 0.003 | 0.008 | 0.008 | 1.254 | 4910 | 137 |
| 3.0 | 0.007 | 0.011 | 1.024 | 0.004 | 0.009 | 0.010 | 1.141 | 5250 | 142 |
| 3.2 | 0.007 | 0.015 | 1.013 | 0.005 | 0.012 | 0.012 | 1.113 | 5210 | 140 |
| 3.4 | 0.006 | 0.018 | 0.856 | 0.006 | 0.013 | 0.014 | 1.109 | 5040 | 136 |
| 3.6 | 0.007 | 0.024 | 0.846 | 0.006 | 0.013 | 0.014 | 1.085 | 4870 | 130 |
| 3.8 | 0.009 | 0.026 | 0.977 | 0.005 | 0.011 | 0.015 | 0.874 | 4800 | 122 |
| 4.0 | 0.013 | 0.032 | 1.230 | 0.004 | 0.013 | 0.020 | 0.806 | 4840 | 118 |
| 4.2 | 0.018 | 0.039 | 1.184 | 0.005 | 0.017 | 0.024 | 0.802 | 4950 | 119 |
| 4.4 | 0.020 | 0.040 | 1.140 | 0.005 | 0.017 | 0.026 | 0.814 | 5280 | 126 |
| 4.6 | 0.025 | 0.041 | 1.515 | 0.005 | 0.019 | 0.032 | 1.012 | 5830 | 139 |
| 4.8 | 0.027 | 0.039 | 1.656 | 0.005 | 0.017 | 0.031 | 1.075 | 6000 | 142 |
| 5.0 | 0.023 | 0.033 | 1.318 | 0.004 | 0.016 | 0.026 | 0.896 | 5540 | 132 |
| 5.2 | 0.018 | 0.028 | 1.132 | 0.004 | 0.014 | 0.023 | 0.798 | 4920 | 118 |
| 5.4 | 0.016 | 0.029 | 1.070 | 0.004 | 0.010 | 0.025 | 0.770 | 4450 | 108 |
| 5.6 | 0.020 | 0.030 | 0.918 | 0.003 | 0.007 | 0.025 | 0.697 | 4060 | 100 |
| 5.8 | 0.031 | 0.027 | 0.753 | 0.003 | 0.009 | 0.021 | 0.658 | 3870 | 98.3 |
| 6.0 | 0.054 | 0.027 | 0.821 | 0.003 | 0.021 | 0.020 | 0.758 | 3970 | 103 |
| 6.2 | 0.078 | 0.027 | 0.896 | 0.003 | 0.046 | 0.019 | 0.824 | 4060 | 107 |
| 6.4 | 0.080 | 0.025 | 0.858 | 0.002 | 0.075 | 0.017 | 0.762 | 3730 | 99.7 |
| 6.6 | 0.065 | 0.020 | 0.617 | 0.001 | 0.092 | 0.012 | 0.537 | 2890 | 78.6 |
| 6.8 | 0.045 | 0.015 | 0.345 | 0.001 | 0.094 | 0.008 | 0.286 | 1880 | 53 |
| 7.0 | 0.034 | 0.015 | 0.175 | 0.000 | 0.105 | 0.006 | 0.135 | 1080 | 32.5 |
| 7.2 | 0.030 | 0.013 | 0.085 | 0.000 | 0.089 | 0.005 | 0.067 | 573 | 19.2 |
| 7.4 | 0.025 | 0.008 | 0.023 | 0.000 | 0.057 | 0.003 | 0.022 | 283 | 11.1 |
| 7.6 | 0.023 | 0.006 | 0.007 | 0.000 | 0.043 | 0.003 | 0.009 | 143 | 6.81 |
| 7.8 | 0.024 | 0.004 | 0.004 | 0.000 | 0.040 | 0.002 | 0.005 | 86 | 4.84 |
| 8.0 | 0.018 | 0.003 | 0.002 | 0.000 | 0.029 | 0.002 | 0.003 | 60.3 | 3.71 |
| 8.2 | 0.016 | 0.002 | 0.001 | 0.000 | 0.024 | 0.001 | 0.001 | 45.7 | 2.97 |
| 8.4 | 0.017 | 0.001 | 0.001 | 0.000 | 0.024 | 0.001 | 0.001 | 36.1 | 2.42 |
| 8.6 | 0.011 | 0.001 | 0.000 | 0.000 | 0.015 | 0.000 | 0.000 | 26.6 | 1.83 |
| 8.8 | 0.008 | 0.000 | 0.000 | 0.000 | 0.011 | 0.000 | 0.000 | 17.2 | 1.2 |

The peaks at 1.5 keV are below. A peak's place in LAK is the energy that has the same share of the electrons above it.

| Phase | Binding energy (eV) | In LAK (eV) | Height (b/eV per atom) | Made of |
| --- | --- | --- | --- | --- |
| AgAu | 3.1 ± 0.2 | 3.3 | 5260 | Au d 60%, Ag d 39% |
| AgAu | 4.7 ± 0.2 | 4.9 | 6000 | Ag d 53%, Au d 45% |

### PbO, a competing phase

In r²SCAN, on a 6×5×1 mesh, the highest filled level is at 2.4626 eV. The settings and the last cycles are below, and then, as a sample of VASP's projections, those of the highest filled band at the first k-point. The atoms are 32 O, 32 Pb, in that order.

```
ENCUT = 500
ISMEAR = 0
SIGMA = 0.03
METAGGA = R2SCAN
LORBIT = 1
RWIGS = 0.85 1.45

       N       E                     dE             d eps       ncg     rms          rms(c)
DAV:   7    -0.206541331124E+04    0.47307E-05   -0.23336E-03 11776   0.151E-01    0.493E-02
DAV:   8    -0.206541329508E+04    0.16158E-04   -0.31184E-04  9688   0.938E-02
   1 F= -.20654133E+04 E0= -.20654133E+04  d E =-.117264-125

band   352 # energy    2.46258321 # occ.  2.00000000
ion      s     py     pz     px    dxy    dyz    dz2    dxz  x2-y2  fy3x2   fxyz   fyz2    fz3   fxz2   fzx2    fx3    tot
    1  0.000  0.001  0.000  0.008  0.000  0.000  0.000  0.000  0.000  0.000  0.000  0.000  0.000  0.000  0.000  0.000  0.009
    2  0.000  0.000  0.000  0.026  0.000  0.000  0.000  0.000  0.000  0.000  0.000  0.000  0.000  0.000  0.000  0.000  0.026
    3  0.000  0.000  0.000  0.026  0.000  0.000  0.000  0.000  0.000  0.000  0.000  0.000  0.000  0.000  0.000  0.000  0.026
    4  0.000  0.000  0.000  0.026  0.000  0.000  0.000  0.000  0.000  0.000  0.000  0.000  0.000  0.000  0.000  0.000  0.026
    5  0.000  0.000  0.000  0.026  0.000  0.000  0.000  0.000  0.000  0.000  0.000  0.000  0.000  0.000  0.000  0.000  0.026
    6  0.000  0.001  0.000  0.008  0.000  0.000  0.000  0.000  0.000  0.000  0.000  0.000  0.000  0.000  0.000  0.000  0.009
    7  0.000  0.000  0.000  0.026  0.000  0.000  0.000  0.000  0.000  0.000  0.000  0.000  0.000  0.000  0.000  0.000  0.026
    8  0.000  0.000  0.000  0.018  0.000  0.000  0.000  0.000  0.000  0.000  0.000  0.000  0.000  0.000  0.000  0.000  0.019
    9  0.000  0.001  0.000  0.001  0.000  0.000  0.000  0.000  0.000  0.000  0.000  0.000  0.000  0.000  0.000  0.000  0.002
   10  0.000  0.000  0.000  0.026  0.000  0.000  0.000  0.000  0.000  0.000  0.000  0.000  0.000  0.000  0.000  0.000  0.026
   11  0.000  0.001  0.000  0.001  0.000  0.000  0.000  0.000  0.000  0.000  0.000  0.000  0.000  0.000  0.000  0.000  0.002
   12  0.000  0.001  0.000  0.001  0.000  0.000  0.000  0.000  0.000  0.000  0.000  0.000  0.000  0.000  0.000  0.000  0.002
   13  0.000  0.000  0.000  0.018  0.000  0.000  0.000  0.000  0.000  0.000  0.000  0.000  0.000  0.000  0.000  0.000  0.019
   14  0.000  0.001  0.000  0.001  0.000  0.000  0.000  0.000  0.000  0.000  0.000  0.000  0.000  0.000  0.000  0.000  0.002
   15  0.000  0.001  0.000  0.001  0.000  0.000  0.000  0.000  0.000  0.000  0.000  0.000  0.000  0.000  0.000  0.000  0.002
   16  0.000  0.000  0.000  0.018  0.000  0.000  0.000  0.000  0.000  0.000  0.000  0.000  0.000  0.000  0.000  0.000  0.019
   17  0.000  0.001  0.000  0.001  0.000  0.000  0.000  0.000  0.000  0.000  0.000  0.000  0.000  0.000  0.000  0.000  0.002
   18  0.000  0.000  0.000  0.018  0.000  0.000  0.000  0.000  0.000  0.000  0.000  0.000  0.000  0.000  0.000  0.000  0.019
   19  0.000  0.001  0.000  0.008  0.000  0.000  0.000  0.000  0.000  0.000  0.000  0.000  0.000  0.000  0.000  0.000  0.009
   20  0.000  0.000  0.000  0.026  0.000  0.000  0.000  0.000  0.000  0.000  0.000  0.000  0.000  0.000  0.000  0.000  0.026
   21  0.000  0.001  0.000  0.001  0.000  0.000  0.000  0.000  0.000  0.000  0.000  0.000  0.000  0.000  0.000  0.000  0.002
   22  0.000  0.000  0.000  0.018  0.000  0.000  0.000  0.000  0.000  0.000  0.000  0.000  0.000  0.000  0.000  0.000  0.019
   23  0.000  0.001  0.000  0.008  0.000  0.000  0.000  0.000  0.000  0.000  0.000  0.000  0.000  0.000  0.000  0.000  0.009
   24  0.000  0.001  0.000  0.008  0.000  0.000  0.000  0.000  0.000  0.000  0.000  0.000  0.000  0.000  0.000  0.000  0.009
   25  0.000  0.001  0.000  0.001  0.000  0.000  0.000  0.000  0.000  0.000  0.000  0.000  0.000  0.000  0.000  0.000  0.002
   26  0.000  0.000  0.000  0.018  0.000  0.000  0.000  0.000  0.000  0.000  0.000  0.000  0.000  0.000  0.000  0.000  0.019
   27  0.000  0.000  0.000  0.018  0.000  0.000  0.000  0.000  0.000  0.000  0.000  0.000  0.000  0.000  0.000  0.000  0.019
   28  0.000  0.001  0.000  0.008  0.000  0.000  0.000  0.000  0.000  0.000  0.000  0.000  0.000  0.000  0.000  0.000  0.009
   29  0.000  0.001  0.000  0.008  0.000  0.000  0.000  0.000  0.000  0.000  0.000  0.000  0.000  0.000  0.000  0.000  0.009
   30  0.000  0.001  0.000  0.008  0.000  0.000  0.000  0.000  0.000  0.000  0.000  0.000  0.000  0.000  0.000  0.000  0.009
   31  0.000  0.000  0.000  0.026  0.000  0.000  0.000  0.000  0.000  0.000  0.000  0.000  0.000  0.000  0.000  0.000  0.026
   32  0.000  0.000  0.000  0.018  0.000  0.000  0.000  0.000  0.000  0.000  0.000  0.000  0.000  0.000  0.000  0.000  0.019
   33  0.008  0.000  0.000  0.001  0.000  0.000  0.000  0.000  0.001  0.000  0.000  0.000  0.000  0.000  0.000  0.000  0.009
   34  0.002  0.000  0.000  0.000  0.000  0.000  0.000  0.000  0.000  0.000  0.000  0.000  0.000  0.000  0.000  0.000  0.003
   35  0.008  0.000  0.000  0.001  0.000  0.000  0.000  0.000  0.001  0.000  0.000  0.000  0.000  0.000  0.000  0.000  0.009
   36  0.013  0.000  0.000  0.001  0.000  0.000  0.000  0.000  0.001  0.000  0.000  0.000  0.000  0.000  0.000  0.000  0.015
   37  0.016  0.000  0.000  0.001  0.000  0.000  0.000  0.000  0.001  0.000  0.000  0.000  0.000  0.000  0.000  0.000  0.018
   38  0.002  0.000  0.000  0.000  0.000  0.000  0.000  0.000  0.000  0.000  0.000  0.000  0.000  0.000  0.000  0.000  0.003
   39  0.002  0.000  0.000  0.000  0.000  0.000  0.000  0.000  0.000  0.000  0.000  0.000  0.000  0.000  0.000  0.000  0.003
   40  0.013  0.000  0.000  0.001  0.000  0.000  0.000  0.000  0.001  0.000  0.000  0.000  0.000  0.000  0.000  0.000  0.015
   41  0.016  0.000  0.000  0.001  0.000  0.000  0.000  0.000  0.001  0.000  0.000  0.000  0.000  0.000  0.000  0.000  0.018
   42  0.016  0.000  0.000  0.001  0.000  0.000  0.000  0.000  0.001  0.000  0.000  0.000  0.000  0.000  0.000  0.000  0.018
   43  0.016  0.000  0.000  0.001  0.000  0.000  0.000  0.000  0.001  0.000  0.000  0.000  0.000  0.000  0.000  0.000  0.018
   44  0.013  0.000  0.000  0.001  0.000  0.000  0.000  0.000  0.001  0.000  0.000  0.000  0.000  0.000  0.000  0.000  0.015
   45  0.002  0.000  0.000  0.000  0.000  0.000  0.000  0.000  0.000  0.000  0.000  0.000  0.000  0.000  0.000  0.000  0.003
   46  0.008  0.000  0.000  0.001  0.000  0.000  0.000  0.000  0.001  0.000  0.000  0.000  0.000  0.000  0.000  0.000  0.009
   47  0.008  0.000  0.000  0.001  0.000  0.000  0.000  0.000  0.001  0.000  0.000  0.000  0.000  0.000  0.000  0.000  0.009
   48  0.008  0.000  0.000  0.001  0.000  0.000  0.000  0.000  0.001  0.000  0.000  0.000  0.000  0.000  0.000  0.000  0.009
   49  0.000  0.000  0.000  0.000  0.000  0.000  0.000  0.000  0.000  0.000  0.000  0.000  0.000  0.000  0.000  0.000  0.000
   50  0.008  0.000  0.000  0.001  0.000  0.000  0.000  0.000  0.001  0.000  0.000  0.000  0.000  0.000  0.000  0.000  0.009
   51  0.000  0.000  0.000  0.000  0.000  0.000  0.000  0.000  0.000  0.000  0.000  0.000  0.000  0.000  0.000  0.000  0.000
   52  0.000  0.000  0.000  0.000  0.000  0.000  0.000  0.000  0.000  0.000  0.000  0.000  0.000  0.000  0.000  0.000  0.000
   53  0.013  0.000  0.000  0.001  0.000  0.000  0.000  0.000  0.001  0.000  0.000  0.000  0.000  0.000  0.000  0.000  0.015
   54  0.000  0.000  0.000  0.000  0.000  0.000  0.000  0.000  0.000  0.000  0.000  0.000  0.000  0.000  0.000  0.000  0.000
   55  0.002  0.000  0.000  0.000  0.000  0.000  0.000  0.000  0.000  0.000  0.000  0.000  0.000  0.000  0.000  0.000  0.003
   56  0.002  0.000  0.000  0.000  0.000  0.000  0.000  0.000  0.000  0.000  0.000  0.000  0.000  0.000  0.000  0.000  0.003
   57  0.013  0.000  0.000  0.001  0.000  0.000  0.000  0.000  0.001  0.000  0.000  0.000  0.000  0.000  0.000  0.000  0.015
   58  0.008  0.000  0.000  0.001  0.000  0.000  0.000  0.000  0.001  0.000  0.000  0.000  0.000  0.000  0.000  0.000  0.009
   59  0.008  0.000  0.000  0.001  0.000  0.000  0.000  0.000  0.001  0.000  0.000  0.000  0.000  0.000  0.000  0.000  0.009
   60  0.002  0.000  0.000  0.000  0.000  0.000  0.000  0.000  0.000  0.000  0.000  0.000  0.000  0.000  0.000  0.000  0.003
   61  0.013  0.000  0.000  0.001  0.000  0.000  0.000  0.000  0.001  0.000  0.000  0.000  0.000  0.000  0.000  0.000  0.015
   62  0.002  0.000  0.000  0.000  0.000  0.000  0.000  0.000  0.000  0.000  0.000  0.000  0.000  0.000  0.000  0.000  0.003
   63  0.013  0.000  0.000  0.001  0.000  0.000  0.000  0.000  0.001  0.000  0.000  0.000  0.000  0.000  0.000  0.000  0.015
   64  0.013  0.000  0.000  0.001  0.000  0.000  0.000  0.000  0.001  0.000  0.000  0.000  0.000  0.000  0.000  0.000  0.015
tot    0.245  0.023  0.000  0.440  0.000  0.001  0.006  0.001  0.017  0.000  0.000  0.000  0.000  0.002  0.001  0.003  0.741
```

In LAK, on a 6×5×1 mesh, the highest filled level is at 2.7703 eV. The settings and the last cycles are below, and then, as a sample of VASP's projections, those of the highest filled band at the first k-point. The atoms are 32 O, 32 Pb, in that order.

```
ENCUT = 500
ISMEAR = 0
SIGMA = 0.03
METAGGA = LAK
LORBIT = 1
RWIGS = 0.85 1.45

       N       E                     dE             d eps       ncg     rms          rms(c)
DAV:   9     0.150173447135E+04   -0.27848E-03   -0.74115E-04 12040   0.120E-01    0.434E-02
DAV:  10     0.150173452465E+04    0.53297E-04   -0.86055E-05  5976   0.949E-02
   1 F= 0.15017345E+04 E0= 0.15017345E+04  d E =-.847917E-14

band   352 # energy    2.77030978 # occ.  2.00000000
ion      s     py     pz     px    dxy    dyz    dz2    dxz  x2-y2  fy3x2   fxyz   fyz2    fz3   fxz2   fzx2    fx3    tot
    1  0.000  0.001  0.000  0.008  0.000  0.000  0.000  0.000  0.000  0.000  0.000  0.000  0.000  0.000  0.000  0.000  0.009
    2  0.000  0.000  0.000  0.025  0.000  0.000  0.000  0.000  0.000  0.000  0.000  0.000  0.000  0.000  0.000  0.000  0.025
    3  0.000  0.000  0.000  0.025  0.000  0.000  0.000  0.000  0.000  0.000  0.000  0.000  0.000  0.000  0.000  0.000  0.025
    4  0.000  0.000  0.000  0.025  0.000  0.000  0.000  0.000  0.000  0.000  0.000  0.000  0.000  0.000  0.000  0.000  0.025
    5  0.000  0.000  0.000  0.025  0.000  0.000  0.000  0.000  0.000  0.000  0.000  0.000  0.000  0.000  0.000  0.000  0.025
    6  0.000  0.001  0.000  0.008  0.000  0.000  0.000  0.000  0.000  0.000  0.000  0.000  0.000  0.000  0.000  0.000  0.009
    7  0.000  0.000  0.000  0.025  0.000  0.000  0.000  0.000  0.000  0.000  0.000  0.000  0.000  0.000  0.000  0.000  0.025
    8  0.000  0.000  0.000  0.018  0.000  0.000  0.000  0.000  0.000  0.000  0.000  0.000  0.000  0.000  0.000  0.000  0.019
    9  0.000  0.001  0.000  0.001  0.000  0.000  0.000  0.000  0.000  0.000  0.000  0.000  0.000  0.000  0.000  0.000  0.002
   10  0.000  0.000  0.000  0.025  0.000  0.000  0.000  0.000  0.000  0.000  0.000  0.000  0.000  0.000  0.000  0.000  0.025
   11  0.000  0.001  0.000  0.001  0.000  0.000  0.000  0.000  0.000  0.000  0.000  0.000  0.000  0.000  0.000  0.000  0.002
   12  0.000  0.001  0.000  0.001  0.000  0.000  0.000  0.000  0.000  0.000  0.000  0.000  0.000  0.000  0.000  0.000  0.002
   13  0.000  0.000  0.000  0.018  0.000  0.000  0.000  0.000  0.000  0.000  0.000  0.000  0.000  0.000  0.000  0.000  0.019
   14  0.000  0.001  0.000  0.001  0.000  0.000  0.000  0.000  0.000  0.000  0.000  0.000  0.000  0.000  0.000  0.000  0.002
   15  0.000  0.001  0.000  0.001  0.000  0.000  0.000  0.000  0.000  0.000  0.000  0.000  0.000  0.000  0.000  0.000  0.002
   16  0.000  0.000  0.000  0.018  0.000  0.000  0.000  0.000  0.000  0.000  0.000  0.000  0.000  0.000  0.000  0.000  0.019
   17  0.000  0.001  0.000  0.001  0.000  0.000  0.000  0.000  0.000  0.000  0.000  0.000  0.000  0.000  0.000  0.000  0.002
   18  0.000  0.000  0.000  0.018  0.000  0.000  0.000  0.000  0.000  0.000  0.000  0.000  0.000  0.000  0.000  0.000  0.019
   19  0.000  0.001  0.000  0.008  0.000  0.000  0.000  0.000  0.000  0.000  0.000  0.000  0.000  0.000  0.000  0.000  0.009
   20  0.000  0.000  0.000  0.025  0.000  0.000  0.000  0.000  0.000  0.000  0.000  0.000  0.000  0.000  0.000  0.000  0.025
   21  0.000  0.001  0.000  0.001  0.000  0.000  0.000  0.000  0.000  0.000  0.000  0.000  0.000  0.000  0.000  0.000  0.002
   22  0.000  0.000  0.000  0.018  0.000  0.000  0.000  0.000  0.000  0.000  0.000  0.000  0.000  0.000  0.000  0.000  0.019
   23  0.000  0.001  0.000  0.008  0.000  0.000  0.000  0.000  0.000  0.000  0.000  0.000  0.000  0.000  0.000  0.000  0.009
   24  0.000  0.001  0.000  0.008  0.000  0.000  0.000  0.000  0.000  0.000  0.000  0.000  0.000  0.000  0.000  0.000  0.009
   25  0.000  0.001  0.000  0.001  0.000  0.000  0.000  0.000  0.000  0.000  0.000  0.000  0.000  0.000  0.000  0.000  0.002
   26  0.000  0.000  0.000  0.018  0.000  0.000  0.000  0.000  0.000  0.000  0.000  0.000  0.000  0.000  0.000  0.000  0.019
   27  0.000  0.000  0.000  0.018  0.000  0.000  0.000  0.000  0.000  0.000  0.000  0.000  0.000  0.000  0.000  0.000  0.019
   28  0.000  0.001  0.000  0.008  0.000  0.000  0.000  0.000  0.000  0.000  0.000  0.000  0.000  0.000  0.000  0.000  0.009
   29  0.000  0.001  0.000  0.008  0.000  0.000  0.000  0.000  0.000  0.000  0.000  0.000  0.000  0.000  0.000  0.000  0.009
   30  0.000  0.001  0.000  0.008  0.000  0.000  0.000  0.000  0.000  0.000  0.000  0.000  0.000  0.000  0.000  0.000  0.009
   31  0.000  0.000  0.000  0.025  0.000  0.000  0.000  0.000  0.000  0.000  0.000  0.000  0.000  0.000  0.000  0.000  0.025
   32  0.000  0.000  0.000  0.018  0.000  0.000  0.000  0.000  0.000  0.000  0.000  0.000  0.000  0.000  0.000  0.000  0.019
   33  0.008  0.000  0.000  0.001  0.000  0.000  0.000  0.000  0.001  0.000  0.000  0.000  0.000  0.000  0.000  0.000  0.009
   34  0.002  0.000  0.000  0.000  0.000  0.000  0.000  0.000  0.000  0.000  0.000  0.000  0.000  0.000  0.000  0.000  0.003
   35  0.008  0.000  0.000  0.001  0.000  0.000  0.000  0.000  0.001  0.000  0.000  0.000  0.000  0.000  0.000  0.000  0.009
   36  0.013  0.000  0.000  0.001  0.000  0.000  0.000  0.000  0.001  0.000  0.000  0.000  0.000  0.000  0.000  0.000  0.016
   37  0.016  0.000  0.000  0.001  0.000  0.000  0.000  0.000  0.001  0.000  0.000  0.000  0.000  0.000  0.000  0.000  0.019
   38  0.002  0.000  0.000  0.000  0.000  0.000  0.000  0.000  0.000  0.000  0.000  0.000  0.000  0.000  0.000  0.000  0.003
   39  0.002  0.000  0.000  0.000  0.000  0.000  0.000  0.000  0.000  0.000  0.000  0.000  0.000  0.000  0.000  0.000  0.003
   40  0.013  0.000  0.000  0.001  0.000  0.000  0.000  0.000  0.001  0.000  0.000  0.000  0.000  0.000  0.000  0.000  0.016
   41  0.016  0.000  0.000  0.001  0.000  0.000  0.000  0.000  0.001  0.000  0.000  0.000  0.000  0.000  0.000  0.000  0.019
   42  0.016  0.000  0.000  0.001  0.000  0.000  0.000  0.000  0.001  0.000  0.000  0.000  0.000  0.000  0.000  0.000  0.019
   43  0.016  0.000  0.000  0.001  0.000  0.000  0.000  0.000  0.001  0.000  0.000  0.000  0.000  0.000  0.000  0.000  0.019
   44  0.013  0.000  0.000  0.001  0.000  0.000  0.000  0.000  0.001  0.000  0.000  0.000  0.000  0.000  0.000  0.000  0.016
   45  0.002  0.000  0.000  0.000  0.000  0.000  0.000  0.000  0.000  0.000  0.000  0.000  0.000  0.000  0.000  0.000  0.003
   46  0.008  0.000  0.000  0.001  0.000  0.000  0.000  0.000  0.001  0.000  0.000  0.000  0.000  0.000  0.000  0.000  0.009
   47  0.008  0.000  0.000  0.001  0.000  0.000  0.000  0.000  0.001  0.000  0.000  0.000  0.000  0.000  0.000  0.000  0.009
   48  0.008  0.000  0.000  0.001  0.000  0.000  0.000  0.000  0.001  0.000  0.000  0.000  0.000  0.000  0.000  0.000  0.009
   49  0.000  0.000  0.000  0.000  0.000  0.000  0.000  0.000  0.000  0.000  0.000  0.000  0.000  0.000  0.000  0.000  0.000
   50  0.008  0.000  0.000  0.001  0.000  0.000  0.000  0.000  0.001  0.000  0.000  0.000  0.000  0.000  0.000  0.000  0.009
   51  0.000  0.000  0.000  0.000  0.000  0.000  0.000  0.000  0.000  0.000  0.000  0.000  0.000  0.000  0.000  0.000  0.000
   52  0.000  0.000  0.000  0.000  0.000  0.000  0.000  0.000  0.000  0.000  0.000  0.000  0.000  0.000  0.000  0.000  0.000
   53  0.013  0.000  0.000  0.001  0.000  0.000  0.000  0.000  0.001  0.000  0.000  0.000  0.000  0.000  0.000  0.000  0.016
   54  0.000  0.000  0.000  0.000  0.000  0.000  0.000  0.000  0.000  0.000  0.000  0.000  0.000  0.000  0.000  0.000  0.000
   55  0.002  0.000  0.000  0.000  0.000  0.000  0.000  0.000  0.000  0.000  0.000  0.000  0.000  0.000  0.000  0.000  0.003
   56  0.002  0.000  0.000  0.000  0.000  0.000  0.000  0.000  0.000  0.000  0.000  0.000  0.000  0.000  0.000  0.000  0.003
   57  0.013  0.000  0.000  0.001  0.000  0.000  0.000  0.000  0.001  0.000  0.000  0.000  0.000  0.000  0.000  0.000  0.016
   58  0.008  0.000  0.000  0.001  0.000  0.000  0.000  0.000  0.001  0.000  0.000  0.000  0.000  0.000  0.000  0.000  0.009
   59  0.008  0.000  0.000  0.001  0.000  0.000  0.000  0.000  0.001  0.000  0.000  0.000  0.000  0.000  0.000  0.000  0.009
   60  0.002  0.000  0.000  0.000  0.000  0.000  0.000  0.000  0.000  0.000  0.000  0.000  0.000  0.000  0.000  0.000  0.003
   61  0.013  0.000  0.000  0.001  0.000  0.000  0.000  0.000  0.001  0.000  0.000  0.000  0.000  0.000  0.000  0.000  0.016
   62  0.002  0.000  0.000  0.000  0.000  0.000  0.000  0.000  0.000  0.000  0.000  0.000  0.000  0.000  0.000  0.000  0.003
   63  0.013  0.000  0.000  0.001  0.000  0.000  0.000  0.000  0.001  0.000  0.000  0.000  0.000  0.000  0.000  0.000  0.016
   64  0.013  0.000  0.000  0.001  0.000  0.000  0.000  0.000  0.001  0.000  0.000  0.000  0.000  0.000  0.000  0.000  0.016
tot    0.248  0.023  0.000  0.438  0.000  0.001  0.006  0.001  0.016  0.000  0.000  0.000  0.000  0.002  0.000  0.003  0.741
```

The filled states of r²SCAN, per eV and atom, summed from VASP's projections with a Gaussian of standard deviation 0.15 eV, and the two spectra in barns per eV and atom, are below. Rows with next to no filled states are left out.

| Binding energy (eV) | O s | O p | Pb s | Pb p | Pb d | Pb f | At 1.5 keV | At 6 keV |
| --- | --- | --- | --- | --- | --- | --- | --- | --- |
| -0.2 | 0.000 | 0.007 | 0.003 | 0.000 | 0.000 | 0.000 | 11.8 | 0.713 |
| 0.0 | 0.000 | 0.036 | 0.018 | 0.003 | 0.002 | 0.000 | 27.6 | 1.67 |
| 0.2 | 0.000 | 0.067 | 0.031 | 0.007 | 0.003 | 0.001 | 45.2 | 2.73 |
| 0.4 | 0.000 | 0.082 | 0.033 | 0.013 | 0.003 | 0.001 | 61 | 3.68 |
| 0.6 | 0.000 | 0.117 | 0.040 | 0.020 | 0.004 | 0.002 | 78.3 | 4.67 |
| 0.8 | 0.000 | 0.149 | 0.043 | 0.030 | 0.004 | 0.003 | 104 | 6.01 |
| 1.0 | 0.000 | 0.273 | 0.054 | 0.045 | 0.007 | 0.005 | 142 | 7.84 |
| 1.2 | 0.000 | 0.472 | 0.065 | 0.059 | 0.013 | 0.010 | 187 | 9.76 |
| 1.4 | 0.001 | 0.602 | 0.063 | 0.067 | 0.018 | 0.013 | 221 | 11.2 |
| 1.6 | 0.001 | 0.626 | 0.061 | 0.075 | 0.020 | 0.013 | 237 | 11.8 |
| 1.8 | 0.002 | 0.551 | 0.061 | 0.078 | 0.019 | 0.010 | 234 | 11.8 |
| 2.0 | 0.003 | 0.474 | 0.058 | 0.079 | 0.017 | 0.008 | 215 | 10.9 |
| 2.2 | 0.002 | 0.368 | 0.035 | 0.063 | 0.014 | 0.005 | 189 | 9.44 |
| 2.4 | 0.003 | 0.379 | 0.018 | 0.064 | 0.015 | 0.006 | 171 | 8.24 |
| 2.6 | 0.004 | 0.430 | 0.009 | 0.070 | 0.018 | 0.006 | 160 | 7.36 |
| 2.8 | 0.003 | 0.343 | 0.004 | 0.055 | 0.015 | 0.004 | 138 | 6.22 |
| 3.0 | 0.002 | 0.232 | 0.001 | 0.038 | 0.011 | 0.003 | 116 | 5.19 |
| 3.2 | 0.002 | 0.228 | 0.001 | 0.041 | 0.010 | 0.003 | 114 | 5.18 |
| 3.4 | 0.002 | 0.312 | 0.002 | 0.062 | 0.014 | 0.003 | 130 | 6.04 |
| 3.6 | 0.002 | 0.346 | 0.003 | 0.074 | 0.015 | 0.003 | 143 | 6.79 |
| 3.8 | 0.002 | 0.289 | 0.004 | 0.069 | 0.012 | 0.003 | 148 | 7.21 |
| 4.0 | 0.002 | 0.309 | 0.005 | 0.078 | 0.015 | 0.002 | 158 | 7.81 |
| 4.2 | 0.003 | 0.327 | 0.009 | 0.087 | 0.018 | 0.002 | 163 | 8.16 |
| 4.4 | 0.003 | 0.278 | 0.012 | 0.078 | 0.015 | 0.001 | 145 | 7.34 |
| 4.6 | 0.002 | 0.158 | 0.010 | 0.048 | 0.008 | 0.000 | 104 | 5.41 |
| 4.8 | 0.002 | 0.072 | 0.011 | 0.024 | 0.003 | 0.000 | 64 | 3.48 |
| 5.0 | 0.003 | 0.022 | 0.019 | 0.008 | 0.001 | 0.000 | 39.6 | 2.33 |
| 5.2 | 0.004 | 0.005 | 0.021 | 0.001 | 0.000 | 0.000 | 30 | 1.91 |
| 5.4 | 0.004 | 0.005 | 0.027 | 0.001 | 0.000 | 0.000 | 28.5 | 1.88 |
| 5.6 | 0.004 | 0.005 | 0.025 | 0.001 | 0.000 | 0.000 | 30.2 | 2.02 |
| 5.8 | 0.004 | 0.006 | 0.026 | 0.001 | 0.000 | 0.000 | 38.1 | 2.55 |
| 6.0 | 0.007 | 0.011 | 0.049 | 0.002 | 0.000 | 0.000 | 55 | 3.69 |
| 6.2 | 0.011 | 0.017 | 0.077 | 0.003 | 0.001 | 0.000 | 71.7 | 4.83 |
| 6.4 | 0.009 | 0.016 | 0.069 | 0.002 | 0.000 | 0.000 | 83 | 5.6 |
| 6.6 | 0.011 | 0.019 | 0.084 | 0.002 | 0.001 | 0.000 | 98.3 | 6.63 |
| 6.8 | 0.016 | 0.024 | 0.117 | 0.003 | 0.001 | 0.000 | 120 | 8.11 |
| 7.0 | 0.015 | 0.027 | 0.122 | 0.002 | 0.001 | 0.000 | 145 | 9.93 |
| 7.2 | 0.015 | 0.048 | 0.170 | 0.002 | 0.002 | 0.000 | 180 | 12.5 |
| 7.4 | 0.016 | 0.068 | 0.232 | 0.002 | 0.003 | 0.001 | 216 | 15.2 |
| 7.6 | 0.012 | 0.067 | 0.227 | 0.002 | 0.002 | 0.001 | 252 | 18 |
| 7.8 | 0.010 | 0.094 | 0.310 | 0.003 | 0.004 | 0.000 | 296 | 21.3 |
| 8.0 | 0.009 | 0.121 | 0.391 | 0.004 | 0.005 | 0.001 | 315 | 22.9 |
| 8.2 | 0.004 | 0.095 | 0.306 | 0.003 | 0.004 | 0.001 | 266 | 19.4 |
| 8.4 | 0.001 | 0.045 | 0.163 | 0.002 | 0.002 | 0.000 | 170 | 12.5 |
| 8.6 | 0.000 | 0.013 | 0.060 | 0.001 | 0.001 | 0.000 | 82.5 | 6.08 |
| 8.8 | 0.000 | 0.003 | 0.016 | 0.000 | 0.000 | 0.000 | 30.5 | 2.27 |
| 9.0 | 0.000 | 0.000 | 0.002 | 0.000 | 0.000 | 0.000 | 8.44 | 0.63 |
| 14.6 | 0.000 | 0.000 | 0.000 | 0.000 | 0.001 | 0.000 | 79.9 | 3.04 |
| 14.8 | 0.008 | 0.000 | 0.000 | 0.000 | 0.022 | 0.000 | 352 | 13.4 |
| 15.0 | 0.059 | 0.000 | 0.000 | 0.000 | 0.181 | 0.001 | 972 | 37.2 |
| 15.2 | 0.133 | 0.000 | 0.000 | 0.002 | 0.462 | 0.001 | 1830 | 70.5 |
| 15.4 | 0.158 | 0.000 | 0.002 | 0.004 | 0.686 | 0.001 | 2610 | 101 |
| 15.6 | 0.145 | 0.001 | 0.004 | 0.006 | 0.797 | 0.000 | 3340 | 130 |
| 15.8 | 0.091 | 0.001 | 0.005 | 0.004 | 0.745 | 0.000 | 5530 | 218 |
| 16.0 | 0.044 | 0.002 | 0.005 | 0.002 | 1.725 | 0.000 | 12100 | 481 |
| 16.2 | 0.016 | 0.012 | 0.002 | 0.000 | 6.988 | 0.000 | 21100 | 840 |
| 16.4 | 0.003 | 0.025 | 0.000 | 0.000 | 8.795 | 0.000 | 22700 | 903 |
| 16.6 | 0.000 | 0.011 | 0.000 | 0.000 | 2.711 | 0.000 | 14100 | 560 |
| 16.8 | 0.000 | 0.001 | 0.000 | 0.000 | 0.189 | 0.000 | 4970 | 198 |
| 17.0 | 0.000 | 0.000 | 0.000 | 0.000 | 0.003 | 0.000 | 991 | 39.4 |
| 18.4 | 0.006 | 0.000 | 0.000 | 0.000 | 0.003 | 0.000 | 222 | 7.11 |
| 18.6 | 0.132 | 0.000 | 0.000 | 0.002 | 0.062 | 0.001 | 748 | 23.7 |
| 18.8 | 0.669 | 0.000 | 0.005 | 0.011 | 0.275 | 0.003 | 1490 | 46.7 |
| 19.0 | 1.048 | 0.000 | 0.021 | 0.023 | 0.340 | 0.003 | 1790 | 55.3 |
| 19.2 | 0.709 | 0.000 | 0.033 | 0.017 | 0.144 | 0.001 | 1360 | 41 |
| 19.4 | 0.272 | 0.000 | 0.020 | 0.006 | 0.027 | 0.000 | 671 | 19.7 |
| 19.6 | 0.041 | 0.000 | 0.004 | 0.001 | 0.002 | 0.000 | 222 | 6.3 |
| 19.8 | 0.002 | 0.000 | 0.000 | 0.000 | 0.000 | 0.000 | 48 | 1.33 |

The peaks at 1.5 keV are below. A peak's place in LAK is the energy that has the same share of the electrons above it.

| Phase | Binding energy (eV) | In LAK (eV) | Height (b/eV per atom) | Made of |
| --- | --- | --- | --- | --- |
| PbO | 1.7 ± <0.1 | 1.7 | 238 | Pb d 30%, Pb p 28%, Pb s 22%, O p 19% |
| PbO | 4.2 ± <0.1 | 4.2 | 163 | Pb p 43%, Pb d 36%, O p 15% |
| PbO | 8.0 ± <0.1 | 8.0 | 315 | Pb s 89% |
| PbO | 16.3 ± 0.2 | 16.5 | 23400 | Pb d 100% |
| PbO | 19.0 ± 0.5 | 19.5 | 1790 | Pb d 51%, O s 47% |

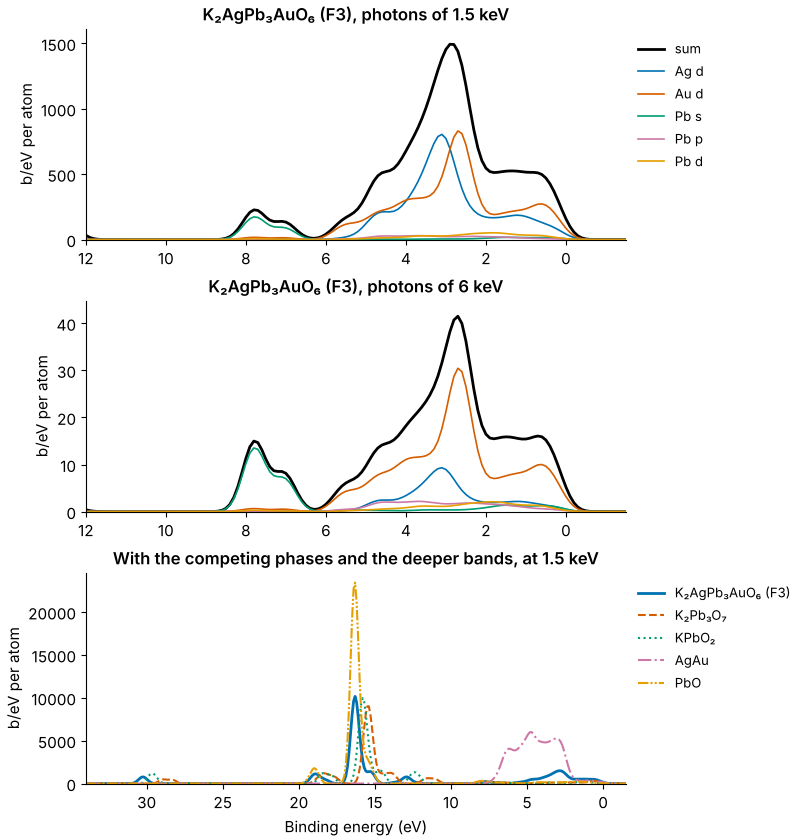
The valence photoemission of K2AgPb3AuO6 (F3) in r²SCAN without spin–orbit coupling, by orbital at two photon energies, and beside its competing phases. Each crystal's energies are counted from its own valence top, or Fermi level if it has no gap, and lines are drawn 0.6 eV wide. The first two panels are scaled to the upper band, so a deeper peak may run off them.

### Wall times

Each is the whole time from the start to the converged result. Like runs can differ several times over from one machine to another.

```
VASP, r²SCAN, valence states, K2AgPb3AuO6 (F3-20), 52 atoms, 500 eV, 5×4×2 k-points: 298.8 min on 16 virtual CPU cores (AMD EPYC)
VASP, LAK, valence states, K2AgPb3AuO6 (F3-20), 52 atoms, 500 eV, 5×4×2 k-points: 45.7 min on 16 virtual CPU cores (AMD EPYC)
VASP, r²SCAN, valence states, K2AgPb3AuO6 (F3-1), 52 atoms, 500 eV, 5×4×2 k-points: 57.4 min on 16 virtual CPU cores (AMD EPYC)
VASP, LAK, valence states, K2AgPb3AuO6 (F3-1), 52 atoms, 500 eV, 5×4×2 k-points: 49.4 min on 16 virtual CPU cores (AMD EPYC)
VASP, r²SCAN, valence states, K2Pb3O7, 48 atoms, 500 eV, 8×2×2 k-points: 14.2 min on 16 virtual CPU cores (AMD EPYC)
VASP, LAK, valence states, K2Pb3O7, 48 atoms, 500 eV, 8×2×2 k-points: 25.4 min on 16 virtual CPU cores (AMD EPYC)
VASP, r²SCAN, valence states, KPbO2, 16 atoms, 500 eV, 5×5×4 k-points: 4.1 min on 16 virtual CPU cores (AMD EPYC)
VASP, LAK, valence states, KPbO2, 16 atoms, 500 eV, 5×5×4 k-points: 2.1 min on 16 virtual CPU cores (AMD EPYC)
VASP, r²SCAN, valence states, AgAu, 2 atoms, 500 eV, 13×13×9 k-points: 0.28 min on 16 virtual CPU cores (AMD EPYC)
VASP, LAK, valence states, AgAu, 2 atoms, 500 eV, 13×13×9 k-points: 0.23 min on 16 virtual CPU cores (AMD EPYC)
VASP, r²SCAN, valence states, PbO, 64 atoms, 500 eV, 6×5×1 k-points: 37.3 min on 16 virtual CPU cores (AMD EPYC)
VASP, LAK, valence states, PbO, 64 atoms, 500 eV, 6×5×1 k-points: 44.4 min on 16 virtual CPU cores (AMD EPYC)
```

## X-ray absorption at the K edges of K2AgPb3AuO6, polymorph F3

At a K edge an X-ray lifts a 1s electron into the empty states that have p character at the same atom. The edge's place follows the atom's charge, and its shape the neighbours' arrangement, so it is a fingerprint of the site that needs no long-range order. An electron-loss spectrum at small angles has the same shape.

The hole pulls those states down, so it is put in. For each absorbing site a supercell is converged in r²SCAN at a cutoff of 450 eV, with the atoms held and one electron taken from that atom's 1s shell. With that density held, many more bands are found on a mesh at least as fine, and VASP sums the dipole transitions into the imaginary permittivity ε₂. It prints that multiplied by the factor CH_AMPLIFICATION, and the cross-section is σ = ωε₂V/c, with V the supercell's volume.

A transition's energy is the cost of making the hole, plus the empty level's own energy, which in a metal is counted from the Fermi level. That holds a constant of the absorber's PAW file, so only differences between crystals have meaning. The absorbing atom can have a fuller PAW file than the others, with its hole or without, so one supercell's energy and count of electrons can differ from one absorbing element to the next. The holes are made on sites that are picked to differ in the ground state's core levels and in neighbours, and each stands for the sites that are most like it in both. Quadrupole transitions, spin–orbit coupling, vibrations, multiplets and the hole's lifetime are left out.

Orderings of polymorph F3: F3-20, P1, 52 atoms, standing for orderings with 52% of the polymorph's weight at 300 K; F3-1, P-1, 52 atoms, standing for orderings with 33% of the polymorph's weight at 300 K. Taken as metals: AgAu.

For reference, K2Pb3O7, KPbO2, AgAu and PbO are relaxed in the same way and put through the same calculation. They made up the lowest mixture of competing phases at 0 K in the learned potential of the structure search. DFT may favour another mixture, so a sample that split could hold other phases, with other spectra.

### K2AgPb3AuO6, polymorph F3, ordering F3-20

Within 0.02 Å its space group is P1, and its cell of 52 atoms has these vectors in Å, which fix x, y and z: a₁ = (5.9542, -0.0045, 0.0025); a₂ = (0.5590, 6.9271, 0.0008); a₃ = (2.5189, 1.7027, 22.9038). Each atom's number in VASP's tables for this cell (a supercell has its own), its site and its fractional coordinates are:

(This output is printed above, under “Field gradients at the nuclei of K2AgPb3AuO6, polymorph F3”.)

(This table is printed above, under “NMR shieldings of K2AgPb3AuO6, polymorph F3”.)

Its holes are made in a supercell of 104 atoms, in which a hole's images lie at least 8.8 Å away. The electron leaves the cell, whose charge a uniform background cancels.

With this electronic permittivity, from r²SCAN for independent particles, the images' energy is 0.173 eV.

```
  frequency dependent      REAL DIELECTRIC FUNCTION (independent particle, no local field effects) density-density
     E(ev)        X           Y           Z
  ------------------------------------------------
    0.000000    5.701605    5.478753    5.307799
```

Only the diagonal is shown and used.

A hole in O5's 1s shell, on a 3×3×1 mesh. The settings with the hole are below, and then the last cycles without it and with it.

(This output is printed above, under “Core-level photoemission of K2AgPb3AuO6, polymorph F3”.)

The transitions use 1392 bands on a 3×3×1 mesh, and are amplified 10000 times. These are VASP's rows round the strongest, with the energy in eV on its own scale and ε₂ along xx, yy and zz, cut of the off-diagonal columns, which aren't used:

```
    517.727217136887      0.010902655695      0.001719881291      0.002226445623
    517.747535426003      0.053746330944      0.008475920696      0.010958176764
    517.767853715118      0.193798300896      0.030496566558      0.039394648303
    517.788172004234      0.513445908752      0.080228036691      0.103819349046
    517.808490293350      1.008811147324      0.154493598243      0.202030346148
    517.828808582466      1.501666654170      0.217947711035      0.295260687771
    517.849126871581      1.773650706249      0.225384849305      0.336808381603
    517.869445160697      1.793566256803      0.171039971813      0.321899786426
    517.889763449813      1.655339197416      0.095558166620      0.278347556904
    517.910081738929      1.370325945416      0.039675401077      0.219509891215
    517.930400028044      0.938756706262      0.012541234129      0.146774502302
    517.950718317160      0.495529962284      0.003175715899      0.076814896011
    517.971036606276      0.193861827278      0.000694035209      0.030011800206
```

In the strongest row the mean of xx, yy and zz is 0.779, so before any further broadening σ = 517.8 eV × (0.779/10000) × 1889 Å³/(ħc = 1973.3 eV Å) = 3.86 Mb, as 1 Å² is 100 Mb. The table's scale differs from the bands' by a constant, and on theirs that row is at 3.15 eV.

With the PAW file's arbitrary constant, the hole changes the energy by (-2552.735) − (-2422.760) = -129.976 eV, and the lowest empty level is at 3.126 eV. So on the scale with that constant, which isn't the photon's energy, the transitions begin at -126.849 eV. This site stands for O5, O6, O11, O12, O17, O18, O23, O24.

A hole in O8's 1s shell, on a 3×3×1 mesh. The settings with the hole are below, and then the last cycles without it and with it.

(This output is printed above, under “Core-level photoemission of K2AgPb3AuO6, polymorph F3”.)

The transitions use 1392 bands on a 3×3×1 mesh, and are amplified 10000 times. These are VASP's rows round the strongest, with the energy in eV on its own scale and ε₂ along xx, yy and zz, cut of the off-diagonal columns, which aren't used:

```
    517.531493721986      0.007667756442      0.000177940448      0.012464792337
    517.551807200472      0.035053299741      0.000829975322      0.057316394872
    517.572120678958      0.118204086370      0.002874154851      0.194681413564
    517.592434157445      0.296472147058      0.007454924057      0.492463491453
    517.612747635931      0.558141650020      0.014605510988      0.935826426396
    517.633061114417      0.796057184616      0.021758785449      1.347381084335
    517.653374592903      0.870086421656      0.024793643885      1.485547615513
    517.673688071389      0.750003482806      0.021923721266      1.290365211438
    517.694001549875      0.563094231667      0.015924557848      0.976086565614
    517.714315028362      0.461300967314      0.011154954036      0.806291973127
    517.734628506848      0.461961956176      0.009039295813      0.812647171422
    517.754941985334      0.457654436171      0.007814036865      0.807704086801
    517.775255463820      0.367006371328      0.005826710171      0.648835539698
```

In the strongest row the mean of xx, yy and zz is 0.793, so before any further broadening σ = 517.7 eV × (0.793/10000) × 1889 Å³/(ħc = 1973.3 eV Å) = 3.93 Mb, as 1 Å² is 100 Mb. The table's scale differs from the bands' by a constant, and on theirs that row is at 2.95 eV.

With the PAW file's arbitrary constant, the hole changes the energy by (-2552.519) − (-2422.760) = -129.759 eV, and the lowest empty level is at 2.927 eV. So on the scale with that constant, which isn't the photon's energy, the transitions begin at -126.832 eV. This site stands for O1, O2, O7, O8, O10, O15, O16, O21.

A hole in O13's 1s shell, on a 3×3×1 mesh. The settings with the hole are below, and then the last cycles without it and with it.

(This output is printed above, under “Core-level photoemission of K2AgPb3AuO6, polymorph F3”.)

The transitions use 1392 bands on a 3×3×1 mesh, and are amplified 10000 times. These are VASP's rows round the strongest, with the energy in eV on its own scale and ε₂ along xx, yy and zz, cut of the off-diagonal columns, which aren't used:

```
    517.503494325764      0.005091752071      0.000292113826      0.008549609244
    517.523751857902      0.025292370829      0.001470899524      0.042716470724
    517.544009390040      0.092476039711      0.005473429776      0.157274811930
    517.564266922177      0.250464862947      0.015154281331      0.429386564029
    517.584524454315      0.506076881410      0.031436981496      0.875166977393
    517.604781986453      0.768487090929      0.049174947416      1.340728034146
    517.625039518591      0.884642726146      0.058367684394      1.556239915614
    517.645297050729      0.787094578968      0.053277853509      1.394946461058
    517.665554582867      0.581632831127      0.039405088661      1.038337983900
    517.685812115005      0.442038285193      0.027960661316      0.796513848077
    517.706069647143      0.431399084669      0.024119098207      0.785056162476
    517.726327179280      0.460343926629      0.023658993114      0.843179203450
    517.746584711418      0.414647019337      0.020432523890      0.762545937313
```

In the strongest row the mean of xx, yy and zz is 0.833, so before any further broadening σ = 517.6 eV × (0.833/10000) × 1889 Å³/(ħc = 1973.3 eV Å) = 4.13 Mb, as 1 Å² is 100 Mb. The table's scale differs from the bands' by a constant, and on theirs that row is at 2.92 eV.

With the PAW file's arbitrary constant, the hole changes the energy by (-2552.830) − (-2422.760) = -130.070 eV, and the lowest empty level is at 2.905 eV. So on the scale with that constant, which isn't the photon's energy, the transitions begin at -127.165 eV. This site stands for O4, O9, O13, O14, O19.

A hole in O20's 1s shell, on a 3×3×1 mesh. The settings with the hole are below, and then the last cycles without it and with it.

(This output is printed above, under “Core-level photoemission of K2AgPb3AuO6, polymorph F3”.)

The transitions use 1392 bands on a 3×3×1 mesh, and are amplified 10000 times. These are VASP's rows round the strongest, with the energy in eV on its own scale and ε₂ along xx, yy and zz, cut of the off-diagonal columns, which aren't used:

```
    517.624415244789      0.005271983432      0.000189346190      0.007307933981
    517.644642410842      0.026170556262      0.000951887252      0.036471622615
    517.664869576895      0.095720419440      0.003542778847      0.134286088733
    517.685096742948      0.259933381419      0.009848630662      0.367567617103
    517.705323909001      0.528903768476      0.020654474151      0.754673248382
    517.725551075054      0.814415368374      0.032992755794      1.173131125802
    517.745778241107      0.957739505923      0.040431312290      1.392300772272
    517.766005407160      0.867782589133      0.038211988487      1.272229743240
    517.786232573213      0.620437071181      0.028362731101      0.918788268421
    517.806459739266      0.395799905145      0.018394442128      0.600589891088
    517.826686905319      0.324321308505      0.014578229425      0.517487091652
    517.846914071372      0.390011641848      0.016771940642      0.643833628940
    517.867141237424      0.461034003939      0.019441036768      0.768387018125
```

In the strongest row the mean of xx, yy and zz is 0.797, so before any further broadening σ = 517.7 eV × (0.797/10000) × 1889 Å³/(ħc = 1973.3 eV Å) = 3.95 Mb, as 1 Å² is 100 Mb. The table's scale differs from the bands' by a constant, and on theirs that row is at 3.04 eV.

With the PAW file's arbitrary constant, the hole changes the energy by (-2552.931) − (-2422.759) = -130.172 eV, and the lowest empty level is at 3.026 eV. So on the scale with that constant, which isn't the photon's energy, the transitions begin at -127.146 eV. This site stands for O3, O20, O22.

A hole in K2's 1s shell, on a 3×3×1 mesh. The settings with the hole are below, and then the last cycles without it and with it.

```
ENCUT = 450
LREAL = Auto
NBANDS = 353
ISMEAR = 0
SIGMA = 0.03
NELECT = 674.0
METAGGA = R2SCAN
ICORELEVEL = 2
CLNT = 2
CLN = 1
CLL = 0
CLZ = 1

       N       E                     dE             d eps       ncg     rms          rms(c)
DAV:   7    -0.242536006496E+04   -0.13676E-03   -0.23257E-03  3740   0.101E-01    0.102E-01
DAV:   8    -0.242536008860E+04   -0.23647E-04   -0.32958E-04  2512   0.584E-02
   1 F= -.24253601E+04 E0= -.24253601E+04  d E =-.125564E-13
the core state eigenenergies are
  49-  1s  -3551.8652  2s   -356.4039  2p   -283.3542

       N       E                     dE             d eps       ncg     rms          rms(c)
DAV:  17    -0.244425540184E+04   -0.11194E-03   -0.12561E-03  4736   0.726E-02    0.517E-01
DAV:  18    -0.244425536943E+04    0.32417E-04   -0.60330E-05  2048   0.234E-02
   1 F= -.24442554E+04 E0= -.24442554E+04  d E =-.457167E-17
```

The transitions use 1392 bands on a 3×3×1 mesh, and are amplified 500000 times. These are VASP's rows round the strongest, with the energy in eV on its own scale and ε₂ along xx, yy and zz, cut of the off-diagonal columns, which aren't used:

```
   3536.826758307248      0.142577229853      0.205940921612      0.195454279059
   3536.851265642466      0.143678544265      0.211301757192      0.195525020130
   3536.875772977684      0.137345364643      0.214007889056      0.200336363217
   3536.900280312902      0.125276529227      0.236798135387      0.210291182287
   3536.924787648120      0.116264318648      0.301864327099      0.232793416376
   3536.949294983339      0.118804188035      0.391685319690      0.274427482587
   3536.973802318557      0.122296239505      0.437472884854      0.321439122230
   3536.998309653775      0.109311829637      0.410707246600      0.346427380094
   3537.022816988993      0.084328923085      0.369643841678      0.342645373354
   3537.047324324211      0.065509309866      0.371798700277      0.326717346910
   3537.071831659429      0.057411343050      0.394693806194      0.319025529407
   3537.096338994647      0.050805202481      0.383814093098      0.318878364191
   3537.120846329865      0.042278788110      0.339173111732      0.305947975927
```

In the strongest row the mean of xx, yy and zz is 0.294, so before any further broadening σ = 3537.0 eV × (0.294/500000) × 1889 Å³/(ħc = 1973.3 eV Å) = 0.199 Mb, as 1 Å² is 100 Mb. The table's scale differs from the bands' by a constant, and on theirs that row is at 12.76 eV.

With the PAW file's arbitrary constant, the hole changes the energy by (-2444.255) − (-2425.360) = -18.895 eV, and the lowest empty level is at 3.641 eV. So on the scale with that constant, which isn't the photon's energy, the transitions begin at -15.254 eV. This site stands for K2, K4, K6, K8.

A hole in K3's 1s shell, on a 3×3×1 mesh. The settings with the hole are below, and then the last cycles without it and with it.

```
ENCUT = 450
LREAL = Auto
NBANDS = 353
ISMEAR = 0
SIGMA = 0.03
NELECT = 674.0
METAGGA = R2SCAN
ICORELEVEL = 2
CLNT = 2
CLN = 1
CLL = 0
CLZ = 1

       N       E                     dE             d eps       ncg     rms          rms(c)
DAV:   7    -0.242532601482E+04   -0.13310E-03   -0.36815E-03  3568   0.124E-01    0.119E-01
DAV:   8    -0.242532603165E+04   -0.16822E-04   -0.46504E-04  3000   0.644E-02
   1 F= -.24253260E+04 E0= -.24253260E+04  d E =-.660358E-28
the core state eigenenergies are
  49-  1s  -3552.1697  2s   -356.6945  2p   -283.6464

       N       E                     dE             d eps       ncg     rms          rms(c)
DAV:  22    -0.244376551735E+04   -0.82126E-04   -0.13154E-03  4512   0.794E-02    0.137E-01
DAV:  23    -0.244376543349E+04    0.83859E-04   -0.87816E-04  3392   0.729E-02
   1 F= -.24437654E+04 E0= -.24437654E+04  d E =-.912155E-14
```

The transitions use 1392 bands on a 3×3×1 mesh, and are amplified 500000 times. These are VASP's rows round the strongest, with the energy in eV on its own scale and ε₂ along xx, yy and zz, cut of the off-diagonal columns, which aren't used:

```
   3532.805800963145      0.108040602674      0.048358200035      0.016469946184
   3532.830336493982      0.091345563120      0.060004830595      0.017342493549
   3532.854872024818      0.084454796093      0.063731604402      0.019439044306
   3532.879407555655      0.149389747308      0.068221088815      0.024218194812
   3532.903943086491      0.327993966408      0.084852413900      0.031991109286
   3532.928478617328      0.557925999282      0.117615261143      0.042547002490
   3532.953014148165      0.694106969259      0.146653071704      0.050191006031
   3532.977549679001      0.683025466719      0.142882508181      0.047610879028
   3533.002085209838      0.608012900887      0.113342334353      0.037498321266
   3533.026620740674      0.531003656198      0.088303684845      0.028273104335
   3533.051156271511      0.435898235170      0.072831041705      0.022112284570
   3533.075691802347      0.338367914340      0.055618970622      0.017497713850
   3533.100227333184      0.332469534642      0.042094792766      0.016342651353
```

In the strongest row the mean of xx, yy and zz is 0.297, so before any further broadening σ = 3533.0 eV × (0.297/500000) × 1889 Å³/(ħc = 1973.3 eV Å) = 0.201 Mb, as 1 Å² is 100 Mb. The table's scale differs from the bands' by a constant, and on theirs that row is at 8.74 eV.

With the PAW file's arbitrary constant, the hole changes the energy by (-2443.765) − (-2425.326) = -18.439 eV, and the lowest empty level is at 3.572 eV. So on the scale with that constant, which isn't the photon's energy, the transitions begin at -14.867 eV. This site stands for K1, K3, K5, K7.

A hole in Ag1's 1s shell, on a 3×3×1 mesh. The settings with the hole are below, and then the last cycles without it and with it.

```
ENCUT = 450
LREAL = Auto
NBANDS = 356
ISMEAR = 0
SIGMA = 0.03
NELECT = 680.0
METAGGA = R2SCAN
ICORELEVEL = 2
CLNT = 3
CLN = 1
CLL = 0
CLZ = 1

       N       E                     dE             d eps       ncg     rms          rms(c)
DAV:  18    -0.242065192579E+04    0.57616E-03   -0.40064E-03  4552   0.142E-01    0.635E-02
DAV:  19    -0.242065202361E+04   -0.97813E-04   -0.10124E-03  3888   0.720E-02
   1 F= -.24206520E+04 E0= -.24206520E+04  d E =-.924647E-55
the core state eigenenergies are
  65-  1s -25428.7848  2s  -3762.3043  2p  -3379.9668  3s   -695.0855  3p   -568.2539
       3d   -368.1921

       N       E                     dE             d eps       ncg     rms          rms(c)
DAV:  19    -0.240878756506E+04   -0.10782E-03   -0.40624E-04  2776   0.559E-02    0.350E-01
DAV:  20    -0.240878746427E+04    0.10079E-03   -0.75525E-04  3496   0.108E-01
   1 F= -.24087875E+04 E0= -.24087875E+04  d E =-.101199E-52
```

The transitions use 1408 bands on a 3×3×1 mesh, and are amplified 2e+07 times. These are VASP's rows round the strongest, with the energy in eV on its own scale and ε₂ along xx, yy and zz, cut of the off-diagonal columns, which aren't used:

```
  25326.493706598809      0.075614548025      0.086055233117      0.134511729122
  25326.519250259062      0.072975270276      0.067267495998      0.116331818942
  25326.544793919315      0.059530784279      0.047373153584      0.134729392605
  25326.570337579564      0.045770884267      0.036994176215      0.212164798272
  25326.595881239817      0.042787514412      0.045555102101      0.368855573970
  25326.621424900070      0.046579657351      0.064317161309      0.574281387217
  25326.646968560319      0.049646560994      0.078704537515      0.724431639030
  25326.672512220572      0.048530794611      0.079886004685      0.722271901075
  25326.698055880825      0.044287530353      0.069194437127      0.597750629693
  25326.723599541074      0.042023115601      0.060124570427      0.460466137016
  25326.749143201327      0.043381702058      0.059210463030      0.350385285940
  25326.774686861580      0.048619740901      0.061818720722      0.270637893469
  25326.800230521829      0.056566315264      0.064937392616      0.238825759521
```

In the strongest row the mean of xx, yy and zz is 0.284, so before any further broadening σ = 25326.6 eV × (0.284/2e+07) × 1889 Å³/(ħc = 1973.3 eV Å) = 0.0345 Mb, as 1 Å² is 100 Mb. The table's scale differs from the bands' by a constant, and on theirs that row is at 4.93 eV.

With the PAW file's arbitrary constant, the hole changes the energy by (-2408.787) − (-2420.652) = 11.865 eV, and the lowest empty level is at 3.097 eV. So on the scale with that constant, which isn't the photon's energy, the transitions begin at 14.961 eV. This site stands for Ag1, Ag4.

A hole in Ag2's 1s shell, on a 3×3×1 mesh. The settings with the hole are below, and then the last cycles without it and with it.

```
ENCUT = 450
LREAL = Auto
NBANDS = 356
ISMEAR = 0
SIGMA = 0.03
NELECT = 680.0
METAGGA = R2SCAN
ICORELEVEL = 2
CLNT = 3
CLN = 1
CLL = 0
CLZ = 1

       N       E                     dE             d eps       ncg     rms          rms(c)
DAV:  20    -0.242065267169E+04   -0.19858E-04   -0.22181E-03  4368   0.941E-02    0.132E-01
DAV:  21    -0.242065261710E+04    0.54587E-04   -0.10072E-03  4112   0.143E-01
   1 F= -.24206526E+04 E0= -.24206526E+04  d E =-.460774E-51
the core state eigenenergies are
  65-  1s -25428.7331  2s  -3762.2460  2p  -3379.9089  3s   -695.0269  3p   -568.1952
       3d   -368.1332

       N       E                     dE             d eps       ncg     rms          rms(c)
DAV:  18    -0.240884638863E+04   -0.30679E-03   -0.27863E-03  4312   0.111E-01    0.232E-01
DAV:  19    -0.240884641686E+04   -0.28228E-04   -0.11507E-04  2080   0.221E-02
   1 F= -.24088464E+04 E0= -.24088464E+04  d E =-.861526E-14
```

The transitions use 1408 bands on a 3×3×1 mesh, and are amplified 2e+07 times. These are VASP's rows round the strongest, with the energy in eV on its own scale and ε₂ along xx, yy and zz, cut of the off-diagonal columns, which aren't used:

```
  25326.527486077353      0.078657846473      0.066103138026      0.107402493586
  25326.553029563340      0.055976107002      0.043305669777      0.071879496228
  25326.578573049330      0.037592475230      0.024533448356      0.074855644561
  25326.604116535316      0.038510860806      0.022262705268      0.136622776783
  25326.629660021306      0.052498230568      0.040989143537      0.308498851309
  25326.655203507293      0.065790698904      0.075388723847      0.592783885930
  25326.680746993283      0.068235949515      0.103042753925      0.793018104098
  25326.706290479269      0.058425213881      0.108378949271      0.744898238796
  25326.731833965259      0.049163726772      0.106875090907      0.589221455001
  25326.757377451246      0.045075970308      0.106558933061      0.480476337739
  25326.782920937236      0.040095447933      0.100964184812      0.439642451752
  25326.808464423222      0.037472671914      0.091809804772      0.472522931091
  25326.834007909212      0.038218799996      0.073382888820      0.489050411749
```

In the strongest row the mean of xx, yy and zz is 0.321, so before any further broadening σ = 25326.7 eV × (0.321/2e+07) × 1889 Å³/(ħc = 1973.3 eV Å) = 0.039 Mb, as 1 Å² is 100 Mb. The table's scale differs from the bands' by a constant, and on theirs that row is at 4.96 eV.

With the PAW file's arbitrary constant, the hole changes the energy by (-2408.846) − (-2420.653) = 11.806 eV, and the lowest empty level is at 3.160 eV. So on the scale with that constant, which isn't the photon's energy, the transitions begin at 14.966 eV. This site stands for Ag2, Ag3.

### K2AgPb3AuO6, polymorph F3, ordering F3-1

Within 0.02 Å its space group is P-1, and its cell of 52 atoms has these vectors in Å, which fix x, y and z: a₁ = (5.9546, -0.0093, 0.0025); a₂ = (0.5441, 6.9703, 0.0066); a₃ = (2.4769, 1.5115, 22.7742). Each atom's number in VASP's tables for this cell (a supercell has its own), its site and its fractional coordinates are:

(This output is printed above, under “Field gradients at the nuclei of K2AgPb3AuO6, polymorph F3”.)

(This table is printed above, under “NMR shieldings of K2AgPb3AuO6, polymorph F3”.)

Its holes are made in a supercell of 104 atoms, in which a hole's images lie at least 8.8 Å away. The electron leaves the cell, whose charge a uniform background cancels.

A hole in O1's 1s shell, on a 3×3×1 mesh. The settings with the hole are below, and then the last cycles without it and with it.

(This output is printed above, under “Core-level photoemission of K2AgPb3AuO6, polymorph F3”.)

The transitions use 1392 bands on a 3×3×1 mesh, and are amplified 10000 times. These are VASP's rows round the strongest, with the energy in eV on its own scale and ε₂ along xx, yy and zz, cut of the off-diagonal columns, which aren't used:

```
    517.537900368331      0.008179535374      0.000487945545      0.014249346944
    517.558155621834      0.036866175565      0.002225042134      0.064561014384
    517.578410875336      0.122784256858      0.007527666861      0.216418452107
    517.598666128839      0.304789211947      0.019068351074      0.541305261760
    517.618921382341      0.569373012924      0.036513302784      1.019603691638
    517.639176635843      0.808410090069      0.053310362935      1.459658143818
    517.659431889346      0.882251052663      0.059820277517      1.604943062691
    517.679687142848      0.759143395603      0.052451164122      1.389986751383
    517.699942396351      0.564328423397      0.038297726536      1.040417959967
    517.720197649853      0.456086807840      0.027993866183      0.848823023482
    517.740452903355      0.463541493769      0.024852404154      0.870111817897
    517.760708156858      0.478055542992      0.023644854057      0.901413816562
    517.780963410360      0.401097840723      0.019068132326      0.758059316675
```

In the strongest row the mean of xx, yy and zz is 0.849, so before any further broadening σ = 517.7 eV × (0.849/10000) × 1891 Å³/(ħc = 1973.3 eV Å) = 4.21 Mb, as 1 Å² is 100 Mb. The table's scale differs from the bands' by a constant, and on theirs that row is at 2.96 eV.

With the PAW file's arbitrary constant, the hole changes the energy by (-2552.920) − (-2422.850) = -130.070 eV, and the lowest empty level is at 2.933 eV. So on the scale with that constant, which isn't the photon's energy, the transitions begin at -127.137 eV. This site stands for O1.

A hole in O2's 1s shell, on a 3×3×1 mesh. The settings with the hole are below, and then the last cycles without it and with it.

(This output is printed above, under “Core-level photoemission of K2AgPb3AuO6, polymorph F3”.)

The transitions use 1392 bands on a 3×3×1 mesh, and are amplified 10000 times. These are VASP's rows round the strongest, with the energy in eV on its own scale and ε₂ along xx, yy and zz, cut of the off-diagonal columns, which aren't used:

```
    517.572922212101      0.009353577053      0.008663750207      0.003587594392
    517.593243587001      0.042764371913      0.039935871982      0.016353234037
    517.613564961901      0.143209488618      0.134995562351      0.054539664486
    517.633886336802      0.353313723068      0.336697807375      0.133754426585
    517.654207711702      0.648745072031      0.626614080080      0.243202360695
    517.674529086603      0.905662101770      0.891288438200      0.333277099429
    517.694850461503      1.006320104044      1.019423129695      0.356666719675
    517.715171836404      0.963946107688      1.018466339017      0.319170324428
    517.735493211304      0.858390936333      0.949005405841      0.259892900982
    517.755814586204      0.702992303943      0.802675002094      0.197231582136
    517.776135961105      0.485021726548      0.562900803994      0.130098178292
    517.796457336005      0.260035436102      0.303832015011      0.068230550291
    517.816778710906      0.103683436380      0.121444934251      0.026914833663
```

In the strongest row the mean of xx, yy and zz is 0.794, so before any further broadening σ = 517.7 eV × (0.794/10000) × 1891 Å³/(ħc = 1973.3 eV Å) = 3.94 Mb, as 1 Å² is 100 Mb. The table's scale differs from the bands' by a constant, and on theirs that row is at 2.99 eV.

With the PAW file's arbitrary constant, the hole changes the energy by (-2552.669) − (-2422.852) = -129.817 eV, and the lowest empty level is at 2.968 eV. So on the scale with that constant, which isn't the photon's energy, the transitions begin at -126.850 eV. This site stands for O2.

A hole in O3's 1s shell, on a 3×3×1 mesh. The settings with the hole are below, and then the last cycles without it and with it.

(This output is printed above, under “Core-level photoemission of K2AgPb3AuO6, polymorph F3”.)

The transitions use 1392 bands on a 3×3×1 mesh, and are amplified 10000 times. These are VASP's rows round the strongest, with the energy in eV on its own scale and ε₂ along xx, yy and zz, cut of the off-diagonal columns, which aren't used:

```
    517.656909301116      0.010805333130      0.002021920539      0.001956414998
    517.677239276302      0.053998233441      0.010080550442      0.009782116226
    517.697569251488      0.196531342809      0.036590610917      0.035573068670
    517.717899226674      0.522202619073      0.096856055876      0.094272934357
    517.738229201860      1.017610172096      0.187259644837      0.182764022658
    517.758559177046      1.472217703277      0.264887038294      0.261909819617
    517.778889152232      1.640385363849      0.274877250684      0.286421967770
    517.799219127417      1.548408952807      0.210686506472      0.260683198942
    517.819549102603      1.437341331594      0.121791523409      0.229623281071
    517.839879077789      1.371185601491      0.056346005159      0.210042855881
    517.860209052975      1.177830967710      0.023580863142      0.176962509792
    517.880539028161      0.797382516902      0.009971398317      0.118993344680
    517.900869003347      0.400029525238      0.004045007366      0.059553918695
```

In the strongest row the mean of xx, yy and zz is 0.734, so before any further broadening σ = 517.8 eV × (0.734/10000) × 1891 Å³/(ħc = 1973.3 eV Å) = 3.64 Mb, as 1 Å² is 100 Mb. The table's scale differs from the bands' by a constant, and on theirs that row is at 3.07 eV.

With the PAW file's arbitrary constant, the hole changes the energy by (-2552.801) − (-2422.849) = -129.952 eV, and the lowest empty level is at 3.057 eV. So on the scale with that constant, which isn't the photon's energy, the transitions begin at -126.894 eV. This site stands for O3.

A hole in K1's 1s shell, on a 3×3×1 mesh. The settings with the hole are below, and then the last cycles without it and with it.

```
ENCUT = 450
LREAL = Auto
NBANDS = 353
ISMEAR = 0
SIGMA = 0.03
NELECT = 674.0
METAGGA = R2SCAN
ICORELEVEL = 2
CLNT = 2
CLN = 1
CLL = 0
CLZ = 1

       N       E                     dE             d eps       ncg     rms          rms(c)
DAV:   7    -0.242541941024E+04   -0.23088E-03   -0.45368E-03  3672   0.131E-01    0.134E-01
DAV:   8    -0.242541939791E+04    0.12333E-04   -0.38879E-04  2688   0.618E-02
   1 F= -.24254194E+04 E0= -.24254194E+04  d E =-.708175E-30
the core state eigenenergies are
  49-  1s  -3552.1143  2s   -356.6407  2p   -283.5924

       N       E                     dE             d eps       ncg     rms          rms(c)
DAV:  20    -0.244392291628E+04   -0.19543E-03   -0.22139E-03  4632   0.996E-02    0.258E-01
DAV:  21    -0.244392287127E+04    0.45001E-04   -0.85868E-05  2064   0.228E-02
   1 F= -.24439229E+04 E0= -.24439229E+04  d E =-.487879E-17
```

The transitions use 1392 bands on a 3×3×1 mesh, and are amplified 500000 times. These are VASP's rows round the strongest, with the energy in eV on its own scale and ε₂ along xx, yy and zz, cut of the off-diagonal columns, which aren't used:

```
   3533.640792803611      0.298447576454      0.151581086569      0.044673840162
   3533.665321734777      0.388245680463      0.188338320948      0.051789465949
   3533.689850665944      0.381886637487      0.205460857620      0.054088591631
   3533.714379597111      0.318007209452      0.195435269076      0.060580640454
   3533.738908528277      0.343195709510      0.171194482178      0.073622393752
   3533.763437459444      0.492105113468      0.145985857303      0.082952370268
   3533.787966390611      0.617453353878      0.123444846004      0.076752264080
   3533.812495321777      0.596733701682      0.106083877076      0.057089422091
   3533.837024252944      0.474068688745      0.095583816563      0.036063972379
   3533.861553184110      0.351688979686      0.099834385117      0.024119684005
   3533.886082115277      0.271809881287      0.133034847617      0.025327602561
   3533.910611046444      0.220510518863      0.184452301755      0.034913688785
   3533.935139977610      0.192752852868      0.206250891964      0.041030169909
```

In the strongest row the mean of xx, yy and zz is 0.273, so before any further broadening σ = 3533.8 eV × (0.273/500000) × 1891 Å³/(ħc = 1973.3 eV Å) = 0.185 Mb, as 1 Å² is 100 Mb. The table's scale differs from the bands' by a constant, and on theirs that row is at 9.58 eV.

With the PAW file's arbitrary constant, the hole changes the energy by (-2443.923) − (-2425.419) = -18.503 eV, and the lowest empty level is at 3.605 eV. So on the scale with that constant, which isn't the photon's energy, the transitions begin at -14.898 eV. This site stands for K1.

A hole in K2's 1s shell, on a 3×3×1 mesh. The settings with the hole are below, and then the last cycles without it and with it.

```
ENCUT = 450
LREAL = Auto
NBANDS = 353
ISMEAR = 0
SIGMA = 0.03
NELECT = 674.0
METAGGA = R2SCAN
ICORELEVEL = 2
CLNT = 2
CLN = 1
CLL = 0
CLZ = 1

       N       E                     dE             d eps       ncg     rms          rms(c)
DAV:   7    -0.242544925113E+04   -0.13856E-03   -0.39468E-03  3668   0.129E-01    0.118E-01
DAV:   8    -0.242544927793E+04   -0.26799E-04   -0.61744E-04  3760   0.675E-02
   1 F= -.24254493E+04 E0= -.24254493E+04  d E =-.911380E-30
the core state eigenenergies are
  49-  1s  -3551.9090  2s   -356.4474  2p   -283.3977

       N       E                     dE             d eps       ncg     rms          rms(c)
DAV:  18    -0.244430351689E+04    0.55094E-03   -0.99400E-04  4296   0.138E-01    0.646E-01
DAV:  19    -0.244430354132E+04   -0.24432E-04   -0.10133E-03  3472   0.508E-02
   1 F= -.24443035E+04 E0= -.24443035E+04  d E =-.357843E-11
```

The transitions use 1392 bands on a 3×3×1 mesh, and are amplified 500000 times. These are VASP's rows round the strongest, with the energy in eV on its own scale and ε₂ along xx, yy and zz, cut of the off-diagonal columns, which aren't used:

```
   3537.318177354535      0.124815814857      0.306471842494      0.206018830249
   3537.342688061779      0.127575415845      0.259789650776      0.165245240229
   3537.367198769022      0.116080128696      0.208166189565      0.191943083087
   3537.391709476265      0.105688687793      0.195076840237      0.275967925150
   3537.416220183508      0.105826659199      0.220278204729      0.399857267802
   3537.440730890752      0.110795518893      0.243975556319      0.554974727563
   3537.465241597995      0.117662167177      0.250168530668      0.652992374897
   3537.489752305239      0.122109801313      0.262071227727      0.570597961425
   3537.514263012482      0.119775951058      0.294128213375      0.353725976410
   3537.538773719726      0.127525429351      0.316259127569      0.176256855687
   3537.563284426969      0.167521608870      0.305309537156      0.126830138136
   3537.587795134212      0.219756011180      0.290173514223      0.171718260043
   3537.612305841456      0.231548818558      0.284469610535      0.228098903507
```

In the strongest row the mean of xx, yy and zz is 0.34, so before any further broadening σ = 3537.5 eV × (0.34/500000) × 1891 Å³/(ħc = 1973.3 eV Å) = 0.231 Mb, as 1 Å² is 100 Mb. The table's scale differs from the bands' by a constant, and on theirs that row is at 13.25 eV.

With the PAW file's arbitrary constant, the hole changes the energy by (-2444.304) − (-2425.449) = -18.854 eV, and the lowest empty level is at 3.614 eV. So on the scale with that constant, which isn't the photon's energy, the transitions begin at -15.241 eV. This site stands for K2.

A hole in Ag1's 1s shell, on a 3×3×1 mesh. The settings with the hole are below, and then the last cycles without it and with it.

```
ENCUT = 450
LREAL = Auto
NBANDS = 356
ISMEAR = 0
SIGMA = 0.03
NELECT = 680.0
METAGGA = R2SCAN
ICORELEVEL = 2
CLNT = 3
CLN = 1
CLL = 0
CLZ = 1

       N       E                     dE             d eps       ncg     rms          rms(c)
DAV:  10    -0.242074228739E+04    0.14155E-03   -0.14412E-03  4224   0.883E-02    0.937E-02
DAV:  11    -0.242074223942E+04    0.47969E-04   -0.27017E-04  2416   0.511E-02
   1 F= -.24207422E+04 E0= -.24207422E+04  d E =-.910524E-46
the core state eigenenergies are
  65-  1s -25428.7511  2s  -3762.2661  2p  -3379.9287  3s   -695.0491  3p   -568.2175
       3d   -368.1553

       N       E                     dE             d eps       ncg     rms          rms(c)
DAV:  24    -0.240894655524E+04    0.17793E-03   -0.51863E-04  3320   0.541E-02    0.193E-01
DAV:  25    -0.240894650152E+04    0.53719E-04   -0.13572E-04  1984   0.313E-02
   1 F= -.24089465E+04 E0= -.24089465E+04  d E =-.445569E-13
```

The transitions use 1408 bands on a 3×3×1 mesh, and are amplified 2e+07 times. These are VASP's rows round the strongest, with the energy in eV on its own scale and ε₂ along xx, yy and zz, cut of the off-diagonal columns, which aren't used:

```
  25326.486754961785      0.017715514454      0.117516812137      0.202704958809
  25326.512297008994      0.015244598170      0.120752085254      0.250720703286
  25326.537839056207      0.015854197683      0.134627031661      0.293157561042
  25326.563381103417      0.020725070684      0.166340962559      0.322568975545
  25326.588923150630      0.029499168562      0.206077381289      0.302733044744
  25326.614465197839      0.046778832870      0.260680153788      0.273472723074
  25326.640007245052      0.074001581542      0.308639793704      0.277240768071
  25326.665549292265      0.098414267790      0.291418786453      0.267772071690
  25326.691091339475      0.109638860378      0.222208856318      0.214474254487
  25326.716633386688      0.108568804222      0.176159872243      0.177623075341
  25326.742175433898      0.091416727301      0.160332060672      0.202608470176
  25326.767717481111      0.060865456880      0.135769382701      0.232663566913
  25326.793259528320      0.036039004098      0.098790884816      0.198694761796
```

In the strongest row the mean of xx, yy and zz is 0.22, so before any further broadening σ = 25326.6 eV × (0.22/2e+07) × 1891 Å³/(ħc = 1973.3 eV Å) = 0.0267 Mb, as 1 Å² is 100 Mb. The table's scale differs from the bands' by a constant, and on theirs that row is at 4.92 eV.

With the PAW file's arbitrary constant, the hole changes the energy by (-2408.947) − (-2420.742) = 11.796 eV, and the lowest empty level is at 3.364 eV. So on the scale with that constant, which isn't the photon's energy, the transitions begin at 15.160 eV. This site stands for Ag1.

### K2Pb3O7, a competing phase

Within 0.02 Å its space group is Pnma, and its cell of 48 atoms has these vectors in Å, which fix x, y and z: a₁ = (0.0000, 3.3058, 0.0000); a₂ = (0.0000, 0.0000, 12.8748); a₃ = (17.4507, 0.0000, 0.0000). Each atom's number in VASP's tables for this cell (a supercell has its own), its site and its fractional coordinates are:

(This output is printed above, under “NMR shieldings of K2AgPb3AuO6, polymorph F3”.)

(This table is printed above, under “NMR shieldings of K2AgPb3AuO6, polymorph F3”.)

Its holes are made in a supercell of 144 atoms, in which a hole's images lie at least 9.9 Å away. The electron leaves the cell, whose charge a uniform background cancels.

With this electronic permittivity, from r²SCAN for independent particles, the images' energy is 0.291 eV.

(This output is printed above, under “Core-level photoemission of K2AgPb3AuO6, polymorph F3”.)

A hole in O1's 1s shell, on a 2×2×2 mesh. The settings with the hole are below, and then the last cycles without it and with it.

(This output is printed above, under “Core-level photoemission of K2AgPb3AuO6, polymorph F3”.)

The transitions use 1680 bands on a 3×2×2 mesh, and are amplified 10000 times. These are VASP's rows round the strongest, with the energy in eV on its own scale and ε₂ along xx, yy and zz, cut of the off-diagonal columns, which aren't used:

```
    517.030141259696      0.009634403966      0.007234138935      0.028451399617
    517.050395994460      0.018503092055      0.030786271206      0.044783892726
    517.070650729223      0.033779933920      0.113696516052      0.089007320890
    517.090905463986      0.054329476152      0.340865634614      0.173450050291
    517.111160198750      0.077949086937      0.794934617564      0.297153028361
    517.131414933513      0.097558297469      1.412665264210      0.416152597512
    517.151669668276      0.102048178943      1.900457210763      0.460061363366
    517.171924403039      0.087286476062      1.948244187462      0.400482402380
    517.192179137803      0.062575597891      1.560713762505      0.283254148165
    517.212433872566      0.040625510592      1.024304894721      0.175242960532
    517.232688607329      0.025689941861      0.579701525205      0.102995100181
    517.252943342093      0.015510704167      0.287396858582      0.057763243035
    517.273198076856      0.008947724851      0.127088347435      0.030716987492
```

In the strongest row the mean of xx, yy and zz is 0.821, so before any further broadening σ = 517.2 eV × (0.821/10000) × 2228 Å³/(ħc = 1973.3 eV Å) = 4.79 Mb, as 1 Å² is 100 Mb. The table's scale differs from the bands' by a constant, and on theirs that row is at 2.45 eV.

With the PAW file's arbitrary constant, the hole changes the energy by (-2987.688) − (-2857.929) = -129.759 eV, and the lowest empty level is at 1.438 eV. So on the scale with that constant, which isn't the photon's energy, the transitions begin at -128.321 eV. This site stands for O1, O3, O6.

A hole in O2's 1s shell, on a 2×2×2 mesh. The settings with the hole are below, and then the last cycles without it and with it.

(This output is printed above, under “Core-level photoemission of K2AgPb3AuO6, polymorph F3”.)

The transitions use 1680 bands on a 3×2×2 mesh, and are amplified 10000 times. These are VASP's rows round the strongest, with the energy in eV on its own scale and ε₂ along xx, yy and zz, cut of the off-diagonal columns, which aren't used:

```
    517.448063215924      0.407230516420      0.208355005206      0.059625678902
    517.468398736361      0.360009412344      0.155202618924      0.040714444965
    517.488734256799      0.391232500590      0.229123264865      0.034310557983
    517.509069777237      0.501791702586      0.490192086926      0.040236276332
    517.529405297675      0.646416737688      0.910922342142      0.051790055912
    517.549740818113      0.790082822307      1.286033163116      0.063554700742
    517.570076338551      0.886145297727      1.336886037592      0.070633022289
    517.590411858989      0.880224788247      1.011507055182      0.068173918691
    517.610747379427      0.781518629315      0.554695871023      0.056414576432
    517.631082899865      0.653537600127      0.221306793704      0.040909477193
    517.651418420303      0.533618340394      0.066563050564      0.026788648486
    517.671753940741      0.421316702735      0.020164509201      0.016544431062
    517.692089461179      0.315806009512      0.018204630469      0.011464498554
```

In the strongest row the mean of xx, yy and zz is 0.765, so before any further broadening σ = 517.6 eV × (0.765/10000) × 2228 Å³/(ħc = 1973.3 eV Å) = 4.47 Mb, as 1 Å² is 100 Mb. The table's scale differs from the bands' by a constant, and on theirs that row is at 2.87 eV.

With the PAW file's arbitrary constant, the hole changes the energy by (-2987.317) − (-2857.928) = -129.389 eV, and the lowest empty level is at 1.478 eV. So on the scale with that constant, which isn't the photon's energy, the transitions begin at -127.911 eV. This site stands for O2, O4, O5, O7.

A hole in K1's 1s shell, on a 2×2×2 mesh. The settings with the hole are below, and then the last cycles without it and with it.

```
ENCUT = 450
LREAL = Auto
NBANDS = 431
ISMEAR = 0
SIGMA = 0.03
NELECT = 818.0
METAGGA = R2SCAN
ICORELEVEL = 2
CLNT = 2
CLN = 1
CLL = 0
CLZ = 1

       N       E                     dE             d eps       ncg     rms          rms(c)
DAV:   7    -0.286046682087E+04    0.11295E-03   -0.14411E-03  7815   0.805E-02    0.601E-02
DAV:   8    -0.286046690814E+04   -0.87270E-04   -0.28898E-04  4545   0.363E-02
   1 F= -.28604669E+04 E0= -.28604669E+04  d E =-.205169E-15
the core state eigenenergies are
  85-  1s  -3552.3059  2s   -356.8212  2p   -283.7740

       N       E                     dE             d eps       ncg     rms          rms(c)
DAV:  18    -0.287873852037E+04    0.47297E-03   -0.33871E-03  9000   0.169E-01    0.153E-01
DAV:  19    -0.287873860270E+04   -0.82331E-04   -0.10890E-03  7305   0.536E-02
   1 F= -.28787386E+04 E0= -.28787386E+04  d E =-.446342E-21
```

The transitions use 1680 bands on a 3×2×2 mesh, and are amplified 500000 times. These are VASP's rows round the strongest, with the energy in eV on its own scale and ε₂ along xx, yy and zz, cut of the off-diagonal columns, which aren't used:

```
   3531.686804420493      0.032331611343      0.456386208858      0.072795770426
   3531.711332247398      0.030469653394      0.384100328806      0.049727510757
   3531.735860074304      0.027506794056      0.359328945751      0.035870868007
   3531.760387901209      0.024400817962      0.510483052162      0.030354774501
   3531.784915728115      0.020774198592      0.878253334208      0.025738409233
   3531.809443555021      0.016159652642      1.258156451281      0.018225212162
   3531.833971381926      0.012586719601      1.316371502147      0.011641660687
   3531.858499208832      0.015889288211      0.988987907533      0.013229570197
   3531.883027035738      0.031740043724      0.543519040291      0.026884328208
   3531.907554862643      0.060818728250      0.233324338021      0.044634553024
   3531.932082689549      0.100999905513      0.102307338767      0.049758257160
   3531.956610516455      0.145821858325      0.073668487769      0.040663778517
   3531.981138343360      0.174525834207      0.080825071112      0.034372944257
```

In the strongest row the mean of xx, yy and zz is 0.447, so before any further broadening σ = 3531.8 eV × (0.447/500000) × 2228 Å³/(ħc = 1973.3 eV Å) = 0.356 Mb, as 1 Å² is 100 Mb. The table's scale differs from the bands' by a constant, and on theirs that row is at 7.62 eV.

With the PAW file's arbitrary constant, the hole changes the energy by (-2878.739) − (-2860.467) = -18.272 eV, and the lowest empty level is at 1.643 eV. So on the scale with that constant, which isn't the photon's energy, the transitions begin at -16.629 eV. This site stands for K1.

A hole in K2's 1s shell, on a 2×2×2 mesh. The settings with the hole are below, and then the last cycles without it and with it.

```
ENCUT = 450
LREAL = Auto
NBANDS = 431
ISMEAR = 0
SIGMA = 0.03
NELECT = 818.0
METAGGA = R2SCAN
ICORELEVEL = 2
CLNT = 2
CLN = 1
CLL = 0
CLZ = 1

       N       E                     dE             d eps       ncg     rms          rms(c)
DAV:   7    -0.286049524637E+04    0.10043E-03   -0.15431E-03  7635   0.843E-02    0.654E-02
DAV:   8    -0.286049533455E+04   -0.88183E-04   -0.29521E-04  4665   0.384E-02
   1 F= -.28604953E+04 E0= -.28604953E+04  d E =-.197058E-21
the core state eigenenergies are
  85-  1s  -3551.6251  2s   -356.1522  2p   -283.1038

       N       E                     dE             d eps       ncg     rms          rms(c)
DAV:  18    -0.287954100029E+04    0.81044E-04   -0.26292E-03  7680   0.102E-01    0.143E-01
DAV:  19    -0.287954096538E+04    0.34916E-04   -0.76289E-04  6840   0.489E-02
   1 F= -.28795410E+04 E0= -.28795410E+04  d E =-.382894E-22
```

The transitions use 1680 bands on a 3×2×2 mesh, and are amplified 500000 times. These are VASP's rows round the strongest, with the energy in eV on its own scale and ε₂ along xx, yy and zz, cut of the off-diagonal columns, which aren't used:

```
   3537.569258126951      0.284345241426      0.139392890002      0.207837338809
   3537.593734790354      0.285678045808      0.115915216009      0.184285449286
   3537.618211453757      0.280762205337      0.087005312414      0.168890031346
   3537.642688117160      0.274512951891      0.078555010622      0.181669663185
   3537.667164780562      0.273247618806      0.098640741749      0.234195044429
   3537.691641443966      0.277259403025      0.131408053723      0.303559552162
   3537.716118107368      0.273825413826      0.149714125459      0.333681263076
   3537.740594770771      0.257405922754      0.135648331169      0.298941918545
   3537.765071434174      0.244568003792      0.099736408612      0.239022700024
   3537.789548097577      0.250152907594      0.067080735480      0.203067458088
   3537.814024760980      0.262836666709      0.050192206918      0.204259488885
   3537.838501424383      0.268050899849      0.047565540657      0.231487518875
   3537.862978087786      0.278563270192      0.052365717065      0.263421100996
```

In the strongest row the mean of xx, yy and zz is 0.252, so before any further broadening σ = 3537.7 eV × (0.252/500000) × 2228 Å³/(ħc = 1973.3 eV Å) = 0.202 Mb, as 1 Å² is 100 Mb. The table's scale differs from the bands' by a constant, and on theirs that row is at 13.51 eV.

With the PAW file's arbitrary constant, the hole changes the energy by (-2879.541) − (-2860.495) = -19.046 eV, and the lowest empty level is at 1.623 eV. So on the scale with that constant, which isn't the photon's energy, the transitions begin at -17.423 eV. This site stands for K2.

### KPbO2, a competing phase

Within 0.02 Å its space group is P-1, and its cell of 16 atoms has these vectors in Å, which fix x, y and z: a₁ = (6.3519, -0.0532, -0.0078); a₂ = (-1.8141, 6.7316, -0.0092); a₃ = (-0.5312, -3.6891, 6.4498). Each atom's number in VASP's tables for this cell (a supercell has its own), its site and its fractional coordinates are:

(This output is printed above, under “NMR shieldings of K2AgPb3AuO6, polymorph F3”.)

(This table is printed above, under “NMR shieldings of K2AgPb3AuO6, polymorph F3”.)

Its holes are made in a supercell of 64 atoms, in which a hole's images lie at least 10.1 Å away. The electron leaves the cell, whose charge a uniform background cancels.

With this electronic permittivity, from r²SCAN for independent particles, the images' energy is 0.409 eV.

(This output is printed above, under “Core-level photoemission of K2AgPb3AuO6, polymorph F3”.)

A hole in O2's 1s shell, on a 3×3×2 mesh. The settings with the hole are below, and then the last cycles without it and with it.

(This output is printed above, under “Core-level photoemission of K2AgPb3AuO6, polymorph F3”.)

The transitions use 800 bands on a 3×3×3 mesh, and are amplified 10000 times. These are VASP's rows round the strongest, with the energy in eV on its own scale and ε₂ along xx, yy and zz, cut of the off-diagonal columns, which aren't used:

```
    516.722792577405      0.009610320794      0.003255092326      0.050100460996
    516.742871116012      0.038748569987      0.013266162077      0.201748702365
    516.762949654619      0.118080501871      0.041028469696      0.613277981541
    516.783028193226      0.274530080313      0.097230304439      1.420330848953
    516.803106731832      0.493232638811      0.178826038280      2.538838609165
    516.823185270439      0.698801159449      0.260267970755      3.577559907287
    516.843263809046      0.808317581787      0.309622044282      4.124051154223
    516.863342347653      0.805141494302      0.315993979685      4.115305618271
    516.883420886260      0.727719395097      0.289925276438      3.749281096052
    516.903499424867      0.600015869102      0.240290616033      3.121653173643
    516.923577963474      0.427717320675      0.171342681334      2.240183979834
    516.943656502081      0.246177657810      0.098585585654      1.292810329579
    516.963735040688      0.108977785438      0.043657235582      0.572260809101
```

In the strongest row the mean of xx, yy and zz is 1.75, so before any further broadening σ = 516.8 eV × (1.75/10000) × 1099 Å³/(ħc = 1973.3 eV Å) = 5.03 Mb, as 1 Å² is 100 Mb. The table's scale differs from the bands' by a constant, and on theirs that row is at 2.14 eV.

With the PAW file's arbitrary constant, the hole changes the energy by (-1406.444) − (-1276.969) = -129.475 eV, and the lowest empty level is at 2.105 eV. So on the scale with that constant, which isn't the photon's energy, the transitions begin at -127.370 eV. This site stands for O2.

A hole in O3's 1s shell, on a 3×3×2 mesh. The settings with the hole are below, and then the last cycles without it and with it.

(This output is printed above, under “Core-level photoemission of K2AgPb3AuO6, polymorph F3”.)

The transitions use 800 bands on a 3×3×3 mesh, and are amplified 10000 times. These are VASP's rows round the strongest, with the energy in eV on its own scale and ε₂ along xx, yy and zz, cut of the off-diagonal columns, which aren't used:

```
    517.156612455227      0.526963183645      0.204233473323      0.002609429231
    517.176680578311      0.261837800079      0.352139663423      0.002025292931
    517.196748701395      0.176829566053      0.867988109534      0.003388646467
    517.216816824479      0.242106388329      1.850566151834      0.007198099649
    517.236884947564      0.381443376588      3.096200348458      0.012580131508
    517.256953070648      0.504739717991      4.091824369650      0.016859536949
    517.277021193732      0.544584106357      4.372225024553      0.017324741420
    517.297089316816      0.486622901188      3.864294775072      0.013845726726
    517.317157439900      0.363314427306      2.858145081871      0.008819118893
    517.337225562984      0.225104084946      1.760573293512      0.004623256758
    517.357293686068      0.113674657578      0.887384364999      0.002048606847
    517.377361809152      0.045795200027      0.357864853820      0.000769028340
    517.397429932236      0.014433541850      0.113047469852      0.000241229862
```

In the strongest row the mean of xx, yy and zz is 1.64, so before any further broadening σ = 517.3 eV × (1.64/10000) × 1099 Å³/(ħc = 1973.3 eV Å) = 4.74 Mb, as 1 Å² is 100 Mb. The table's scale differs from the bands' by a constant, and on theirs that row is at 2.57 eV.

With the PAW file's arbitrary constant, the hole changes the energy by (-1406.339) − (-1276.967) = -129.372 eV, and the lowest empty level is at 2.276 eV. So on the scale with that constant, which isn't the photon's energy, the transitions begin at -127.096 eV. This site stands for O3.

A hole in O4's 1s shell, on a 3×3×2 mesh. The settings with the hole are below, and then the last cycles without it and with it.

(This output is printed above, under “Core-level photoemission of K2AgPb3AuO6, polymorph F3”.)

The transitions use 800 bands on a 3×3×3 mesh, and are amplified 10000 times. These are VASP's rows round the strongest, with the energy in eV on its own scale and ε₂ along xx, yy and zz, cut of the off-diagonal columns, which aren't used:

```
    516.769618707153      0.032043928469      0.000496050487      0.105818216725
    516.789692217832      0.111034487322      0.001672303985      0.365550276730
    516.809765728510      0.289373320615      0.004220003604      0.949278698398
    516.829839239188      0.574333130888      0.008049919380      1.875030748427
    516.849912749866      0.886404300437      0.011754079932      2.869939101225
    516.869986260544      1.104774836704      0.013343890237      3.515291263168
    516.890059771223      1.184882259449      0.012010916322      3.638244552860
    516.910133281901      1.176322826844      0.008800139266      3.412100344663
    516.930206792579      1.104278399763      0.005448798556      3.011205125985
    516.950280303257      0.924009029566      0.002983437842      2.406958456235
    516.970353813935      0.634570537865      0.001483147839      1.610686889800
    516.990427324614      0.337799518139      0.000653774896      0.846611884258
    517.010500835292      0.135303465225      0.000240606247      0.337186991181
```

In the strongest row the mean of xx, yy and zz is 1.61, so before any further broadening σ = 516.9 eV × (1.61/10000) × 1099 Å³/(ħc = 1973.3 eV Å) = 4.64 Mb, as 1 Å² is 100 Mb. The table's scale differs from the bands' by a constant, and on theirs that row is at 2.19 eV.

With the PAW file's arbitrary constant, the hole changes the energy by (-1406.582) − (-1276.970) = -129.612 eV, and the lowest empty level is at 2.144 eV. So on the scale with that constant, which isn't the photon's energy, the transitions begin at -127.468 eV. This site stands for O1, O4.

A hole in K1's 1s shell, on a 3×3×2 mesh. The settings with the hole are below, and then the last cycles without it and with it.

```
ENCUT = 450
LREAL = Auto
NBANDS = 195
ISMEAR = 0
SIGMA = 0.03
NELECT = 370.0
METAGGA = R2SCAN
ICORELEVEL = 2
CLNT = 2
CLN = 1
CLL = 0
CLZ = 1

       N       E                     dE             d eps       ncg     rms          rms(c)
DAV:   7    -0.127954431449E+04    0.13908E-03   -0.17778E-03  4316   0.118E-01    0.201E-01
DAV:   8    -0.127954430282E+04    0.11668E-04   -0.24936E-04  3216   0.611E-02
   1 F= -.12795443E+04 E0= -.12795443E+04  d E =-.645717E-15
the core state eigenenergies are
  33-  1s  -3552.5565  2s   -357.0857  2p   -284.0371

       N       E                     dE             d eps       ncg     rms          rms(c)
DAV:  15    -0.129785055214E+04   -0.12309E-03   -0.13416E-03  4408   0.929E-02    0.149E-01
DAV:  16    -0.129785051159E+04    0.40549E-04   -0.13463E-04  2704   0.495E-02
   1 F= -.12978505E+04 E0= -.12978505E+04  d E =-.723649E-19
```

The transitions use 816 bands on a 3×3×3 mesh, and are amplified 500000 times. These are VASP's rows round the strongest, with the energy in eV on its own scale and ε₂ along xx, yy and zz, cut of the off-diagonal columns, which aren't used:

```
   3537.994192622859      0.306102330955      0.187442279360      0.761614562818
   3538.018664969316      0.306743487929      0.158496569880      0.775273952846
   3538.043137315774      0.290137813387      0.131840588673      0.701331913549
   3538.067609662231      0.280173935751      0.115876978842      0.659768759863
   3538.092082008689      0.292889423900      0.109559773545      0.728402919010
   3538.116554355146      0.314557378783      0.109547191917      0.869072722091
   3538.141026701604      0.324420385019      0.112546581034      0.955228131962
   3538.165499048061      0.314421904133      0.116241649016      0.871557794945
   3538.189971394519      0.298876460877      0.127022790601      0.695739986916
   3538.214443740976      0.287623243601      0.146467317024      0.583782453193
   3538.238916087433      0.271221829889      0.160902714576      0.542498428832
   3538.263388433891      0.257732286425      0.161334354511      0.537260392515
   3538.287860780348      0.263442111212      0.151686313196      0.575532081508
```

In the strongest row the mean of xx, yy and zz is 0.464, so before any further broadening σ = 3538.1 eV × (0.464/500000) × 1099 Å³/(ħc = 1973.3 eV Å) = 0.183 Mb, as 1 Å² is 100 Mb. The table's scale differs from the bands' by a constant, and on theirs that row is at 13.93 eV.

With the PAW file's arbitrary constant, the hole changes the energy by (-1297.851) − (-1279.544) = -18.306 eV, and the lowest empty level is at 2.667 eV. So on the scale with that constant, which isn't the photon's energy, the transitions begin at -15.639 eV. This site stands for K1.

A hole in K2's 1s shell, on a 3×3×2 mesh. The settings with the hole are below, and then the last cycles without it and with it.

```
ENCUT = 450
LREAL = Auto
NBANDS = 195
ISMEAR = 0
SIGMA = 0.03
NELECT = 370.0
METAGGA = R2SCAN
ICORELEVEL = 2
CLNT = 2
CLN = 1
CLL = 0
CLZ = 1

       N       E                     dE             d eps       ncg     rms          rms(c)
DAV:   7    -0.127953648018E+04    0.79023E-04   -0.19844E-03  4696   0.117E-01    0.211E-01
DAV:   8    -0.127953646308E+04    0.17099E-04   -0.18348E-04  2744   0.541E-02
   1 F= -.12795365E+04 E0= -.12795365E+04  d E =-.449446E-28
the core state eigenenergies are
  33-  1s  -3552.8739  2s   -357.3974  2p   -284.3493

       N       E                     dE             d eps       ncg     rms          rms(c)
DAV:  14    -0.129755439507E+04    0.16329E-03   -0.40283E-03  5424   0.180E-01    0.309E-01
DAV:  15    -0.129755438773E+04    0.73403E-05   -0.27957E-04  3532   0.456E-02
   1 F= -.12975544E+04 E0= -.12975544E+04  d E =-.193335E-29
```

The transitions use 816 bands on a 3×3×3 mesh, and are amplified 500000 times. These are VASP's rows round the strongest, with the energy in eV on its own scale and ε₂ along xx, yy and zz, cut of the off-diagonal columns, which aren't used:

```
   3538.921797382324      0.279261143775      0.258931355279      0.536867248798
   3538.946284262678      0.290919088067      0.275673922686      0.482824227468
   3538.970771143032      0.318099820713      0.295818675536      0.427626764871
   3538.995258023386      0.375385782121      0.309650742653      0.400970499408
   3539.019744903740      0.446915896121      0.328982197345      0.415556543228
   3539.044231784094      0.520657460531      0.373973539272      0.460042247117
   3539.068718664448      0.563872656162      0.411996097754      0.490425123043
   3539.093205544802      0.527616685718      0.389654870620      0.457491207637
   3539.117692425156      0.438886732075      0.318774772222      0.382934974350
   3539.142179305510      0.378198984053      0.255538190935      0.349233793799
   3539.166666185864      0.381852642678      0.229642527470      0.385707748697
   3539.191153066218      0.430285994079      0.232351655519      0.431246765965
   3539.215639946573      0.461193213583      0.231866308377      0.414013370017
```

In the strongest row the mean of xx, yy and zz is 0.489, so before any further broadening σ = 3539.1 eV × (0.489/500000) × 1099 Å³/(ħc = 1973.3 eV Å) = 0.193 Mb, as 1 Å² is 100 Mb. The table's scale differs from the bands' by a constant, and on theirs that row is at 14.86 eV.

With the PAW file's arbitrary constant, the hole changes the energy by (-1297.554) − (-1279.536) = -18.018 eV, and the lowest empty level is at 2.673 eV. So on the scale with that constant, which isn't the photon's energy, the transitions begin at -15.345 eV. This site stands for K2.

### AgAu, a competing phase

Within 0.02 Å its space group is P4/mmm, and its cell of 2 atoms has these vectors in Å, which fix x, y and z: a₁ = (2.8978, 0.0000, 0.0000); a₂ = (0.0000, 2.8978, 0.0000); a₃ = (0.0000, 0.0000, 4.0718). Each atom's number in VASP's tables for this cell (a supercell has its own), its site and its fractional coordinates are:

```
  1 Ag1   0.50000 0.50000 0.50000
  2 Au1   0.00000 0.00000 0.00000
```

(This table is printed above, under “Field gradients at the nuclei of K2AgPb3AuO6, polymorph F3”.)

Its holes are made in a supercell of 34 atoms, in which a hole's images lie at least 8.6 Å away. It has no gap, so the electron stays in the cell, at the Fermi level.

A hole in Ag1's 1s shell, on a 4×4×4 mesh. The settings with the hole are below, and then the last cycles without it and with it.

```
ENCUT = 450
LREAL = Auto
NBANDS = 207
ISMEAR = 0
SIGMA = 0.1
NELECT = 383.0
METAGGA = R2SCAN
ICORELEVEL = 2
CLNT = 1
CLN = 1
CLL = 0
CLZ = 1

       N       E                     dE             d eps       ncg     rms          rms(c)
DAV:   7    -0.122369610346E+04   -0.68958E-04   -0.69658E-04 15660   0.615E-02    0.385E-02
DAV:   8    -0.122369610201E+04    0.14435E-05   -0.42985E-05  9170   0.110E-01
   1 F= -.12236961E+04 E0= -.12236745E+04  d E =-.432886E-01
the core state eigenenergies are
   1-  1s -25423.4739  2s  -3756.9996  2p  -3374.6618  3s   -689.7770  3p   -562.9454
       3d   -362.8846

       N       E                     dE             d eps       ncg     rms          rms(c)
DAV:  10    -0.120906522060E+04    0.48898E-04   -0.21292E-04 16470   0.496E-02    0.322E-02
DAV:  11    -0.120906524033E+04   -0.19727E-04   -0.22167E-05  8740   0.246E-02
   1 F= -.12090652E+04 E0= -.12090408E+04  d E =-.489431E-01
```

The transitions use 540 bands on a 5×5×5 mesh, and are amplified 2e+07 times. These are VASP's rows round the strongest, with the energy in eV on its own scale and ε₂ along xx, yy and zz, cut of the off-diagonal columns, which aren't used:

```
  25341.420001759841      0.352385439900      0.420860865655      0.354360794374
  25341.445562138699      0.413854849039      0.416733602877      0.288051019497
  25341.471122517560      0.465030340956      0.449281919071      0.311823433207
  25341.496682896417      0.465939037769      0.485785173394      0.416847223039
  25341.522243275274      0.465684409340      0.503262409639      0.546581249078
  25341.547803654132      0.489382937181      0.500015721440      0.634900329357
  25341.573364032989      0.489943367938      0.477718674095      0.667211716825
  25341.598924411846      0.439121190115      0.439923359530      0.654218034852
  25341.624484790704      0.372002623026      0.388576681328      0.595590270096
  25341.650045169565      0.339974409932      0.322009689963      0.545100782559
  25341.675605548422      0.351974738813      0.270111295426      0.576705708861
  25341.701165927279      0.364345181695      0.283080229861      0.646883007129
  25341.726726306137      0.348458655981      0.366579593527      0.650641265499
```

In the strongest row the mean of xx, yy and zz is 0.545, so before any further broadening σ = 25341.6 eV × (0.545/2e+07) × 581 Å³/(ħc = 1973.3 eV Å) = 0.0203 Mb, as 1 Å² is 100 Mb. The table's scale differs from the bands' by a constant, and on theirs that row is at 19.85 eV.

With the PAW file's arbitrary constant, the hole changes the energy by (-1209.041) − (-1223.674) = 14.634 eV, and the lowest empty level is at 8.860 eV, with the Fermi level at 8.864. So on the scale with that constant, which isn't the photon's energy, the transitions begin at 14.630 eV. This site stands for Ag1.

### PbO, a competing phase

It has no runs with a core hole.

### The spectra

Each is the mean over directions and sites, broadened by a Gaussian of 0.7 eV and a Lorentzian of 0.4 eV. Energies are counted from where the reference's curve first reaches half its greatest height. Two crystals' maxima need not be the same features. So the reference's whole curve is moved, in steps of 0.01 eV up to 4 either way, and scaled, until it fits the other best by least squares, leaving out the last 4 eV. The misfit is the root mean square of what is left, as a share of the curve's own, and the shift is given only where that is under 15%. Transitions are kept up to 20 eV above the lowest empty level, or until bands run out, so an edge with weak low states ends soon after its main peak. A charged cell's images would raise a tightly bound final state by their energy and lower a free one by as much, so they aren't corrected for. The error bar is the largest of the difference between two crystals' image energies, the fit's own uncertainty, taken as half the range of shifts whose misfit is within a tenth of the best, and the spectra's step of 0.05 eV. Au's edge in K2AgPb3AuO6 wasn't calculated. Pb's edge in K2AgPb3AuO6 wasn't calculated. O's edge in PbO has no result. In F3-20 these sites' edges stand in for their element's other sites: O5, O8, O13 and O20 (of 24 sites); K2 and K3 (of 8 sites); Ag1 and Ag2 (of 4 sites).

#### O

The curves' zero, the half height of K2Pb3O7's, lies at -127.43 eV on the scale with the file's constant. The cross-sections are in Mb per atom.

| Energy (eV) | K2AgPb3AuO6 (F3) | K2Pb3O7 | KPbO2 |
| --- | --- | --- | --- |
| -3.90 | 0.0032 | 0.00573 | 0.00372 |
| -3.65 | 0.00392 | 0.00655 | 0.00442 |
| -3.40 | 0.00475 | 0.00749 | 0.00542 |
| -3.15 | 0.00577 | 0.00861 | 0.00641 |
| -2.90 | 0.00688 | 0.01 | 0.00767 |
| -2.65 | 0.00814 | 0.0118 | 0.00919 |
| -2.40 | 0.00964 | 0.0141 | 0.0111 |
| -2.15 | 0.0115 | 0.0174 | 0.0136 |
| -1.90 | 0.0138 | 0.0221 | 0.017 |
| -1.65 | 0.0168 | 0.0297 | 0.0219 |
| -1.40 | 0.0209 | 0.0437 | 0.0294 |
| -1.15 | 0.0267 | 0.0711 | 0.0427 |
| -0.90 | 0.0361 | 0.122 | 0.0706 |
| -0.65 | 0.0533 | 0.202 | 0.136 |
| -0.40 | 0.0903 | 0.314 | 0.269 |
| -0.15 | 0.171 | 0.463 | 0.446 |
| +0.10 | 0.31 | 0.633 | 0.557 |
| +0.35 | 0.465 | 0.782 | 0.546 |
| +0.60 | 0.544 | 0.875 | 0.473 |
| +0.85 | 0.53 | 0.874 | 0.395 |
| +1.10 | 0.511 | 0.759 | 0.336 |
| +1.35 | 0.548 | 0.581 | 0.316 |
| +1.60 | 0.613 | 0.419 | 0.347 |
| +1.85 | 0.662 | 0.303 | 0.415 |
| +2.10 | 0.69 | 0.221 | 0.486 |
| +2.35 | 0.71 | 0.158 | 0.529 |
| +2.60 | 0.715 | 0.111 | 0.532 |
| +2.85 | 0.691 | 0.0828 | 0.516 |
| +3.10 | 0.645 | 0.0702 | 0.505 |
| +3.35 | 0.602 | 0.0712 | 0.503 |
| +3.60 | 0.575 | 0.087 | 0.509 |
| +3.85 | 0.564 | 0.123 | 0.519 |
| +4.10 | 0.562 | 0.183 | 0.526 |
| +4.35 | 0.563 | 0.274 | 0.533 |
| +4.60 | 0.561 | 0.397 | 0.539 |
| +4.85 | 0.547 | 0.543 | 0.55 |
| +5.10 | 0.523 | 0.681 | 0.578 |
| +5.35 | 0.502 | 0.778 | 0.626 |
| +5.60 | 0.497 | 0.84 | 0.681 |
| +5.85 | 0.513 | 0.911 | 0.726 |
| +6.10 | 0.549 | 1.01 | 0.745 |
| +6.35 | 0.592 | 1.09 | 0.73 |
| +6.60 | 0.624 | 1.09 | 0.689 |
| +6.85 | 0.636 | 1.01 | 0.642 |
| +7.10 | 0.64 | 0.903 | 0.61 |
| +7.35 | 0.663 | 0.818 | 0.6 |
| +7.60 | 0.721 | 0.787 | 0.61 |
| +7.85 | 0.804 | 0.82 | 0.641 |
| +8.10 | 0.881 | 0.891 | 0.689 |
| +8.35 | 0.919 | 0.948 | 0.74 |
| +8.60 | 0.903 | 0.964 | 0.778 |
| +8.85 | 0.843 | 0.945 | 0.794 |
| +9.10 | 0.761 | 0.896 | 0.79 |
| +9.35 | 0.675 | 0.816 | 0.77 |
| +9.60 | 0.59 | 0.717 | 0.738 |
| +9.85 | 0.512 | 0.615 | 0.699 |
| +10.10 | 0.445 | 0.529 | 0.654 |
| +10.35 | 0.4 | 0.465 | 0.599 |
| +10.60 | 0.384 | 0.416 | 0.537 |
| +10.85 | 0.39 | 0.377 | 0.474 |
| +11.10 | 0.398 | 0.346 | 0.416 |
| +11.35 | 0.395 | 0.323 | 0.366 |
| +11.60 | 0.38 | 0.309 | 0.331 |
| +11.85 | 0.358 | 0.303 | 0.311 |
| +12.10 | 0.333 | 0.3 | 0.303 |
| +12.35 | 0.304 | 0.294 | 0.302 |
| +12.60 | 0.275 | 0.286 | 0.304 |
| +12.85 | 0.251 | 0.279 | 0.31 |
| +13.10 | 0.24 | 0.275 | 0.32 |
| +13.35 | 0.24 | 0.271 | 0.332 |
| +13.60 | 0.251 | 0.266 | 0.343 |
| +13.85 | 0.269 | 0.256 | 0.348 |
| +14.10 | 0.286 | 0.244 | 0.344 |
| +14.35 | 0.297 | 0.232 | 0.333 |
| +14.60 | 0.306 | 0.221 | 0.319 |
| +14.85 | 0.318 | 0.211 | 0.306 |
| +15.10 | 0.334 | 0.207 | 0.296 |
| +15.35 | 0.349 | 0.208 | 0.288 |
| +15.60 | 0.355 | 0.208 | 0.283 |
| +15.85 | 0.35 | 0.206 | 0.286 |
| +16.10 | 0.342 | 0.207 | 0.296 |
| +16.35 | 0.338 | 0.216 | 0.31 |
| +16.60 | 0.341 | 0.232 | 0.32 |
| +16.85 | 0.349 | 0.252 | 0.318 |
| +17.10 | 0.359 | 0.274 | 0.308 |
| +17.35 | 0.368 | 0.293 | 0.3 |
| +17.60 | 0.378 | 0.303 | 0.299 |
| +17.85 | 0.393 | 0.305 | 0.306 |
| +18.10 | 0.416 |  | 0.317 |
| +18.35 | 0.439 |  | 0.331 |
| +18.60 | 0.457 |  | 0.35 |
| +18.85 | 0.471 |  |  |
| +19.10 | 0.481 |  |  |

#### K

The curves' zero, the half height of K2Pb3O7's, lies at -10.87 eV on the scale with the file's constant. The cross-sections are in Mb per atom.

| Energy (eV) | K2AgPb3AuO6 (F3) | K2Pb3O7 | KPbO2 |
| --- | --- | --- | --- |
| -9.55 | 0 | 0 | 0 |
| -9.30 | 0 | 0 | 0 |
| -9.05 | 0 | 0 | 0 |
| -8.80 | 0 | 0 | 0 |
| -8.55 | 0 | 0 | 0 |
| -8.30 | 0 | 0 | 0 |
| -8.05 | 0 | 0 | 0 |
| -7.80 | 0 | 0 | 0 |
| -7.55 | 0.000114 | 0 | 0.00013 |
| -7.30 | 0.000137 | 0 | 0.000166 |
| -7.05 | 0.000164 | 0.000168 | 0.000203 |
| -6.80 | 0.000195 | 0.000244 | 0.000243 |
| -6.55 | 0.000233 | 0.00038 | 0.000294 |
| -6.30 | 0.00028 | 0.000606 | 0.000363 |
| -6.05 | 0.000339 | 0.000934 | 0.000443 |
| -5.80 | 0.000416 | 0.00139 | 0.000541 |
| -5.55 | 0.000521 | 0.00201 | 0.000683 |
| -5.30 | 0.000672 | 0.00273 | 0.000915 |
| -5.05 | 0.000914 | 0.00347 | 0.00134 |
| -4.80 | 0.00135 | 0.00414 | 0.00209 |
| -4.55 | 0.00216 | 0.00462 | 0.00318 |
| -4.30 | 0.00351 | 0.00477 | 0.00436 |
| -4.05 | 0.00546 | 0.00461 | 0.00532 |
| -3.80 | 0.00774 | 0.00431 | 0.00604 |
| -3.55 | 0.00999 | 0.00395 | 0.00686 |
| -3.30 | 0.0124 | 0.00366 | 0.0084 |
| -3.05 | 0.0155 | 0.00365 | 0.0117 |
| -2.80 | 0.0188 | 0.00423 | 0.0171 |
| -2.55 | 0.021 | 0.00576 | 0.0238 |
| -2.30 | 0.0214 | 0.00817 | 0.0305 |
| -2.05 | 0.0208 | 0.0107 | 0.0358 |
| -1.80 | 0.0205 | 0.0127 | 0.0385 |
| -1.55 | 0.0206 | 0.0148 | 0.0383 |
| -1.30 | 0.0213 | 0.018 | 0.0368 |
| -1.05 | 0.0223 | 0.0234 | 0.0362 |
| -0.80 | 0.0242 | 0.0311 | 0.0381 |
| -0.55 | 0.0269 | 0.0416 | 0.0411 |
| -0.30 | 0.0305 | 0.0542 | 0.0424 |
| -0.05 | 0.0354 | 0.0662 | 0.0421 |
| +0.20 | 0.0421 | 0.0728 | 0.0434 |
| +0.45 | 0.0507 | 0.0718 | 0.0475 |
| +0.70 | 0.0612 | 0.0673 | 0.0528 |
| +0.95 | 0.0723 | 0.0644 | 0.0572 |
| +1.20 | 0.081 | 0.0641 | 0.0597 |
| +1.45 | 0.085 | 0.0646 | 0.0606 |
| +1.70 | 0.0853 | 0.0639 | 0.0596 |
| +1.95 | 0.0835 | 0.0614 | 0.0572 |
| +2.20 | 0.0809 | 0.058 | 0.0549 |
| +2.45 | 0.079 | 0.0563 | 0.0543 |
| +2.70 | 0.078 | 0.0573 | 0.0555 |
| +2.95 | 0.0762 | 0.0601 | 0.0582 |
| +3.20 | 0.0731 | 0.0637 | 0.0615 |
| +3.45 | 0.0706 | 0.0684 | 0.0635 |
| +3.70 | 0.0709 | 0.0755 | 0.0631 |
| +3.95 | 0.0747 | 0.0857 | 0.0611 |
| +4.20 | 0.0827 | 0.098 | 0.0594 |
| +4.45 | 0.094 | 0.11 | 0.0589 |
| +4.70 | 0.105 | 0.121 | 0.06 |
| +4.95 | 0.111 | 0.129 | 0.063 |
| +5.20 | 0.111 | 0.135 | 0.0689 |
| +5.45 | 0.106 | 0.135 | 0.078 |
| +5.70 | 0.098 | 0.127 | 0.0889 |
| +5.95 | 0.0915 | 0.115 | 0.0998 |
| +6.20 | 0.0876 | 0.103 | 0.108 |
| +6.45 | 0.0855 | 0.0922 | 0.112 |
| +6.70 | 0.0832 | 0.0827 | 0.111 |
| +6.95 | 0.08 | 0.0743 | 0.107 |
| +7.20 | 0.076 | 0.067 | 0.104 |
| +7.45 | 0.0718 | 0.0618 | 0.104 |
| +7.70 | 0.0685 | 0.0591 | 0.105 |
| +7.95 | 0.0661 | 0.0579 | 0.105 |
| +8.20 | 0.0635 | 0.0575 | 0.103 |
| +8.45 | 0.0608 | 0.058 | 0.102 |
| +8.70 | 0.0578 | 0.0601 | 0.0993 |
| +8.95 | 0.0551 | 0.0639 | 0.0968 |
| +9.20 | 0.0538 | 0.0682 | 0.0927 |
| +9.45 | 0.0541 | 0.0707 | 0.0857 |
| +9.70 | 0.0551 | 0.0701 | 0.0771 |
| +9.95 | 0.0566 | 0.0674 | 0.0699 |
| +10.20 | 0.0584 | 0.0642 | 0.0648 |
| +10.45 | 0.0599 | 0.0618 | 0.0609 |
| +10.70 | 0.061 | 0.0609 | 0.0576 |
| +10.95 | 0.0624 | 0.0611 | 0.0554 |
| +11.20 | 0.0646 | 0.0609 | 0.0549 |
| +11.45 | 0.0671 | 0.0594 | 0.0555 |
| +11.70 | 0.0693 | 0.0572 | 0.0563 |
| +11.95 | 0.0707 | 0.0555 | 0.0565 |
| +12.20 | 0.0717 | 0.0539 | 0.056 |
| +12.45 | 0.0731 |  | 0.0547 |
| +12.70 | 0.074 |  | 0.0526 |
| +12.95 | 0.0731 |  | 0.0503 |
| +13.20 | 0.0704 |  | 0.0486 |
| +13.45 | 0.0667 |  | 0.0482 |
| +13.70 | 0.0627 |  | 0.0485 |
| +13.95 | 0.0593 |  | 0.0487 |
| +14.20 | 0.0568 |  |  |
| +14.45 | 0.0548 |  |  |

#### Ag

The curves' zero, the half height of AgAu's, lies at 21.94 eV on the scale with the file's constant. The cross-sections are in Mb per atom.

| Energy (eV) | K2AgPb3AuO6 (F3) | AgAu |
| --- | --- | --- |
| -10.30 | 0.0000642 | 0.0000525 |
| -10.05 | 0.0000749 | 0.0000622 |
| -9.80 | 0.0000888 | 0.0000737 |
| -9.55 | 0.000105 | 0.0000888 |
| -9.30 | 0.000124 | 0.000108 |
| -9.05 | 0.000147 | 0.000134 |
| -8.80 | 0.000176 | 0.00017 |
| -8.55 | 0.000215 | 0.000228 |
| -8.30 | 0.000268 | 0.000332 |
| -8.05 | 0.000348 | 0.000551 |
| -7.80 | 0.000485 | 0.00101 |
| -7.55 | 0.000753 | 0.00177 |
| -7.30 | 0.00131 | 0.00266 |
| -7.05 | 0.0023 | 0.00336 |
| -6.80 | 0.00358 | 0.00377 |
| -6.55 | 0.00471 | 0.00405 |
| -6.30 | 0.00557 | 0.00428 |
| -6.05 | 0.00647 | 0.00443 |
| -5.80 | 0.00767 | 0.00446 |
| -5.55 | 0.0092 | 0.00441 |
| -5.30 | 0.0105 | 0.00437 |
| -5.05 | 0.0106 | 0.00436 |
| -4.80 | 0.00931 | 0.00432 |
| -4.55 | 0.00796 | 0.00423 |
| -4.30 | 0.00732 | 0.00416 |
| -4.05 | 0.00722 | 0.00416 |
| -3.80 | 0.00716 | 0.00423 |
| -3.55 | 0.00687 | 0.00432 |
| -3.30 | 0.00654 | 0.00447 |
| -3.05 | 0.00638 | 0.00466 |
| -2.80 | 0.00637 | 0.00487 |
| -2.55 | 0.0064 | 0.00505 |
| -2.30 | 0.00637 | 0.00526 |
| -2.05 | 0.00626 | 0.00554 |
| -1.80 | 0.00607 | 0.00587 |
| -1.55 | 0.00597 | 0.0061 |
| -1.30 | 0.00617 | 0.00615 |
| -1.05 | 0.00668 | 0.00615 |
| -0.80 | 0.00737 | 0.00624 |
| -0.55 | 0.00799 | 0.00645 |
| -0.30 | 0.00858 | 0.00679 |
| -0.05 | 0.00943 | 0.00737 |
| +0.20 | 0.0105 | 0.00816 |
| +0.45 | 0.0114 | 0.00892 |
| +0.70 | 0.0118 | 0.00938 |
| +0.95 | 0.0119 | 0.00951 |
| +1.20 | 0.0119 | 0.00956 |
| +1.45 | 0.0119 | 0.00972 |
| +1.70 | 0.0117 | 0.0101 |
| +1.95 | 0.0113 | 0.0108 |
| +2.20 | 0.0106 | 0.0117 |
| +2.45 | 0.0102 | 0.0126 |
| +2.70 | 0.00996 | 0.0133 |
| +2.95 | 0.00993 | 0.0139 |
| +3.20 | 0.00993 | 0.0143 |
| +3.45 | 0.00971 | 0.0147 |
| +3.70 | 0.0091 | 0.015 |
| +3.95 | 0.00835 | 0.0149 |
| +4.20 | 0.00788 | 0.0144 |
| +4.45 | 0.00776 | 0.0137 |
| +4.70 | 0.0078 | 0.0131 |
| +4.95 | 0.00786 | 0.0126 |
| +5.20 | 0.00796 | 0.0122 |
| +5.45 | 0.00811 | 0.0117 |
| +5.70 | 0.00835 | 0.0113 |
| +5.95 | 0.00873 | 0.011 |
| +6.20 | 0.00922 | 0.0107 |
| +6.45 | 0.0098 | 0.0102 |
| +6.70 | 0.0104 | 0.00979 |
| +6.95 | 0.0112 | 0.00954 |
| +7.20 | 0.012 | 0.00931 |
| +7.45 | 0.0129 | 0.00896 |
| +7.70 | 0.0135 | 0.00844 |
| +7.95 | 0.0136 | 0.00783 |
| +8.20 | 0.0132 | 0.00735 |
| +8.45 | 0.0127 | 0.00711 |
| +8.70 | 0.0122 | 0.00715 |
| +8.95 | 0.0118 | 0.00737 |
| +9.20 | 0.0117 | 0.00768 |
| +9.45 | 0.0116 | 0.00817 |
| +9.70 | 0.0112 | 0.0091 |
| +9.95 | 0.0107 | 0.0104 |
| +10.20 | 0.0104 | 0.0117 |
| +10.45 | 0.0107 | 0.0125 |
| +10.70 | 0.0108 | 0.0127 |
| +10.95 | 0.0107 | 0.0123 |
| +11.20 | 0.01 | 0.0117 |
| +11.45 | 0.00915 | 0.0112 |
| +11.70 | 0.00818 |  |

| Element | Phase | Reference | Up to five most prominent maxima, in eV (height in Mb) | Misfit to the reference (%) | Shift that aligns them (eV) |
| --- | --- | --- | --- | --- | --- |
| O | K2AgPb3AuO6 (F3) | K2Pb3O7 | +0.6 (0.547), +2.5 (0.716), +8.4 (0.92) | 43.6 | shapes differ |
| O | K2Pb3O7 | K2Pb3O7 | +0.7 (0.888), +6.5 (1.1), +8.6 (0.964) | the reference |  |
| O | KPbO2 | K2Pb3O7 | +0.2 (0.566), +2.5 (0.535), +6.1 (0.745), +8.9 (0.795), +13.8 (0.348) | 37.8 | shapes differ |
| K | K2AgPb3AuO6 (F3) | K2Pb3O7 | +1.6 (0.0855), +5.0 (0.112), +12.7 (0.074) | 21.7 | shapes differ |
| K | K2Pb3O7 | K2Pb3O7 | +0.3 (0.0732), +5.3 (0.136), +9.5 (0.0708) | the reference |  |
| K | KPbO2 | K2Pb3O7 | +1.4 (0.0606), +3.5 (0.0636), +6.5 (0.112) | 26.6 | shapes differ |
| Ag | K2AgPb3AuO6 (F3) | AgAu | -5.1 (0.0107), +1.0 (0.0119), +7.8 (0.0136) | 29.9 | shapes differ |
| Ag | AgAu | AgAu | +3.7 (0.015), +10.6 (0.0127) | the reference |  |

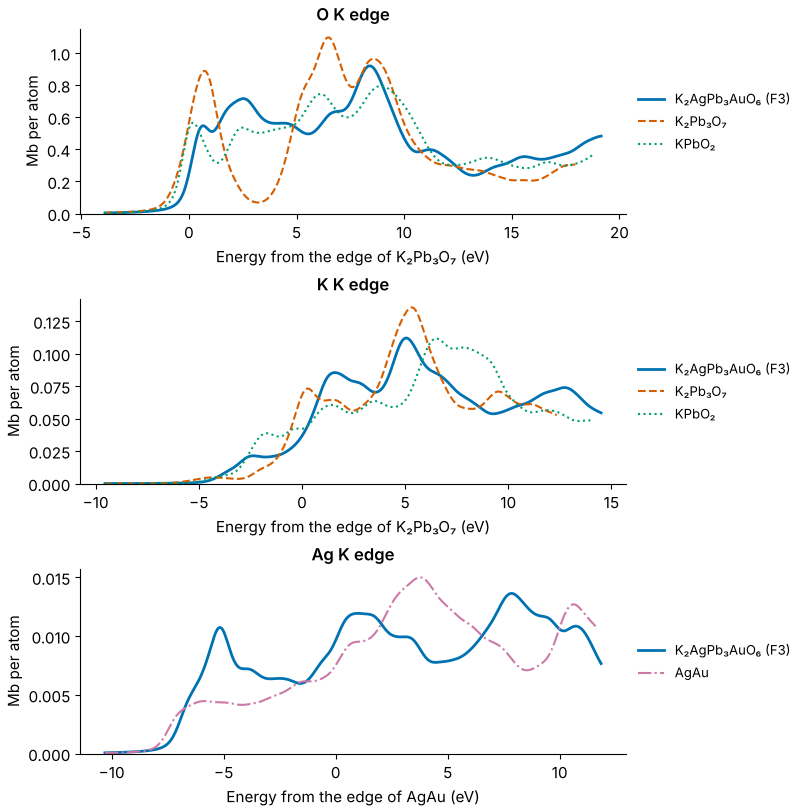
The K edges of a powder of K2AgPb3AuO6 (F3) and of its competing phases, with a whole core hole, in r²SCAN. Lines are broadened by a Gaussian of 0.7 eV and a Lorentzian of 0.4 eV. The hole's lifetime isn't included, and would blur a heavy element's edge much more.

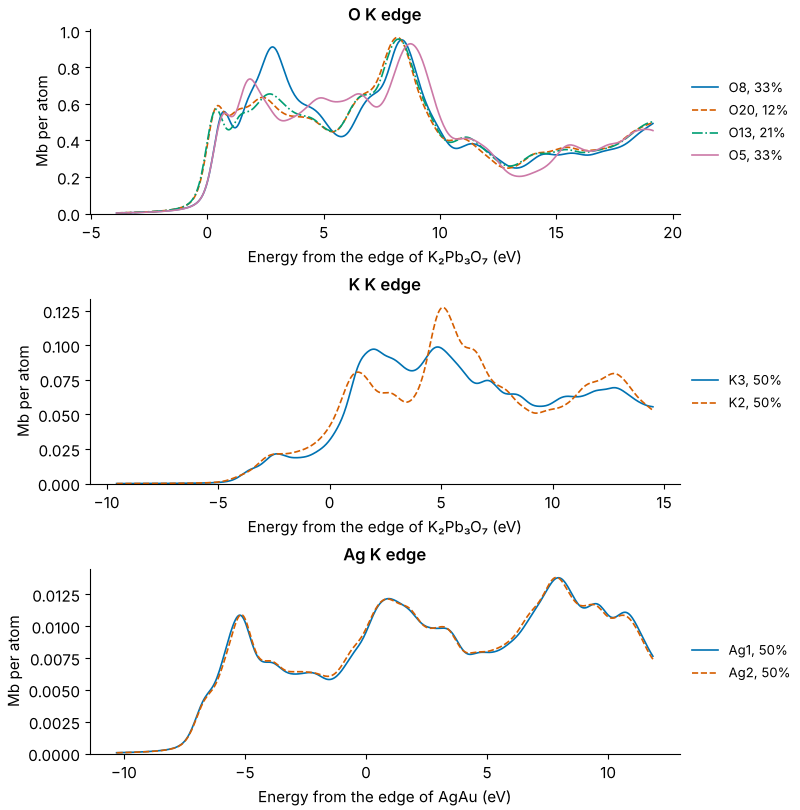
The K edges of single sites of K2AgPb3AuO6 (F3-20), each with the share of the element's atoms that it stands for.

### Wall times

Each is the whole time from the start to the converged result. Like runs can differ several times over from one machine to another.

```
VASP, r²SCAN, ground state, a hole in O5's 1s and its K edge, K2AgPb3AuO6 (F3-20), 104 atoms, 450 eV, 3×3×1 k-points, then 1392 bands on 3×3×1: 35.1 min on 16 virtual CPU cores (Intel(R) Xeon(R) Processor)
VASP, r²SCAN, ground state, a hole in O8's 1s and its K edge, K2AgPb3AuO6 (F3-20), 104 atoms, 450 eV, 3×3×1 k-points, then 1392 bands on 3×3×1: 60.8 min on 16 virtual CPU cores (AMD EPYC)
VASP, r²SCAN, ground state, a hole in O13's 1s and its K edge, K2AgPb3AuO6 (F3-20), 104 atoms, 450 eV, 3×3×1 k-points, then 1392 bands on 3×3×1: 21.4 min on 16 virtual CPU cores (AMD EPYC)
VASP, r²SCAN, ground state, a hole in O20's 1s and its K edge, K2AgPb3AuO6 (F3-20), 104 atoms, 450 eV, 3×3×1 k-points, then 1392 bands on 3×3×1: 46.1 min on 16 virtual CPU cores (Intel(R) Xeon(R) Processor)
VASP, r²SCAN, ground state, a hole in K2's 1s and its K edge, K2AgPb3AuO6 (F3-20), 104 atoms, 450 eV, 3×3×1 k-points, then 1392 bands on 3×3×1: 49.0 min on 16 virtual CPU cores (AMD EPYC)
VASP, r²SCAN, ground state, a hole in K3's 1s and its K edge, K2AgPb3AuO6 (F3-20), 104 atoms, 450 eV, 3×3×1 k-points, then 1392 bands on 3×3×1: 57.6 min on 16 virtual CPU cores (AMD EPYC)
VASP, r²SCAN, ground state, a hole in Ag1's 1s and its K edge, K2AgPb3AuO6 (F3-20), 104 atoms, 450 eV, 3×3×1 k-points, then 1408 bands on 3×3×1: 90.4 min on 16 virtual CPU cores (AMD EPYC)
VASP, r²SCAN, ground state, a hole in Ag2's 1s and its K edge, K2AgPb3AuO6 (F3-20), 104 atoms, 450 eV, 3×3×1 k-points, then 1408 bands on 3×3×1: 65.1 min on 16 virtual CPU cores (AMD EPYC)
VASP, r²SCAN, ground state, a hole in O1's 1s and its K edge, K2AgPb3AuO6 (F3-1), 104 atoms, 450 eV, 3×3×1 k-points, then 1392 bands on 3×3×1: 88.0 min on 16 virtual CPU cores (AMD EPYC)
VASP, r²SCAN, ground state, a hole in O2's 1s and its K edge, K2AgPb3AuO6 (F3-1), 104 atoms, 450 eV, 3×3×1 k-points, then 1392 bands on 3×3×1: 46.1 min on 16 virtual CPU cores (AMD EPYC)
VASP, r²SCAN, ground state, a hole in O3's 1s and its K edge, K2AgPb3AuO6 (F3-1), 104 atoms, 450 eV, 3×3×1 k-points, then 1392 bands on 3×3×1: 70.2 min on 16 virtual CPU cores (Intel(R) Xeon(R) Processor)
VASP, r²SCAN, ground state, a hole in K1's 1s and its K edge, K2AgPb3AuO6 (F3-1), 104 atoms, 450 eV, 3×3×1 k-points, then 1392 bands on 3×3×1: 50.1 min on 16 virtual CPU cores (AMD EPYC)
VASP, r²SCAN, ground state, a hole in K2's 1s and its K edge, K2AgPb3AuO6 (F3-1), 104 atoms, 450 eV, 3×3×1 k-points, then 1392 bands on 3×3×1: 26.2 min on 16 virtual CPU cores (AMD EPYC)
VASP, r²SCAN, ground state, a hole in Ag1's 1s and its K edge, K2AgPb3AuO6 (F3-1), 104 atoms, 450 eV, 3×3×1 k-points, then 1408 bands on 3×3×1: 51.0 min on 16 virtual CPU cores (Intel(R) Xeon(R) Processor)
VASP, r²SCAN, ground state, a hole in O1's 1s and its K edge, K2Pb3O7, 144 atoms, 450 eV, 2×2×2 k-points, then 1680 bands on 3×2×2: 27.7 min on 60 virtual CPU cores (AMD EPYC)
VASP, r²SCAN, ground state, a hole in O2's 1s and its K edge, K2Pb3O7, 144 atoms, 450 eV, 2×2×2 k-points, then 1680 bands on 3×2×2: 67.3 min on 60 virtual CPU cores (AMD EPYC)
VASP, r²SCAN, ground state, a hole in K1's 1s and its K edge, K2Pb3O7, 144 atoms, 450 eV, 2×2×2 k-points, then 1680 bands on 3×2×2: 28.0 min on 60 virtual CPU cores (AMD EPYC)
VASP, r²SCAN, ground state, a hole in K2's 1s and its K edge, K2Pb3O7, 144 atoms, 450 eV, 2×2×2 k-points, then 1680 bands on 3×2×2: 51.3 min on 60 virtual CPU cores (Intel(R) Xeon(R) Processor)
VASP, r²SCAN, ground state, a hole in O2's 1s and its K edge, KPbO2, 64 atoms, 450 eV, 3×3×2 k-points, then 800 bands on 3×3×3: 21.7 min on 16 virtual CPU cores (Intel(R) Xeon(R) Processor)
VASP, r²SCAN, ground state, a hole in O3's 1s and its K edge, KPbO2, 64 atoms, 450 eV, 3×3×2 k-points, then 800 bands on 3×3×3: 27.3 min on 16 virtual CPU cores (AMD EPYC)
VASP, r²SCAN, ground state, a hole in O4's 1s and its K edge, KPbO2, 64 atoms, 450 eV, 3×3×2 k-points, then 800 bands on 3×3×3: 31.9 min on 16 virtual CPU cores (AMD EPYC)
VASP, r²SCAN, ground state, a hole in K1's 1s and its K edge, KPbO2, 64 atoms, 450 eV, 3×3×2 k-points, then 816 bands on 3×3×3: 30.5 min on 16 virtual CPU cores (AMD EPYC)
VASP, r²SCAN, ground state, a hole in K2's 1s and its K edge, KPbO2, 64 atoms, 450 eV, 3×3×2 k-points, then 816 bands on 3×3×3: 34.7 min on 16 virtual CPU cores (AMD EPYC)
VASP, r²SCAN, ground state, a hole in Ag1's 1s and its K edge, AgAu, 34 atoms, 450 eV, 4×4×4 k-points, then 540 bands on 5×5×5: 17.7 min on 60 virtual CPU cores (AMD EPYC)
```
